# Simulated properties of SiMo3H22, polymorph S38

The nominal charges in SiMo3H22 are Si +4, Mo +6 and H -1. A structure search gave the polymorphs and their orderings their names. “The learned potential” is the interatomic potential of that search. PET-MAD and PET-OMat are open learned potentials, and are named wherever they're used. Our DFT code, like VASP, is a plane-wave DFT code. These logs supplement a report on the compound, whose other calculations supply the inputs that aren't derived here.

S38, an ordered state, as relaxed in r²SCAN+rVV10 with no U, in fractional coordinates:
P1; a 3.114, b 5.049, c 37.887, α 88.1, β 87.7, γ 72.0
Si 0.725 0.146 0.412
Si 0.138 0.215 0.520
Mo 0.230 0.971 0.582
Mo 0.558 0.419 0.475
Mo 0.515 0.420 0.562
Mo 0.011 0.572 0.412
Mo 0.846 0.801 0.519
Mo 0.292 0.966 0.459
H 0.031 0.376 0.667
H 0.334 0.938 0.326
H 0.467 0.402 0.726
H 0.688 0.456 0.306
H 0.897 0.366 0.903
H 0.364 0.373 0.144
H 0.392 0.627 0.603
H 0.342 0.084 0.327
H 0.240 0.820 0.850
H 0.455 0.915 0.186
H 0.305 0.508 0.968
H 0.722 0.960 0.610
H 0.539 0.502 0.290
H 0.839 0.759 0.767
H 0.124 0.448 0.215
H 0.209 0.930 0.863
H 0.614 0.834 0.173
H 0.712 0.849 0.782
H 0.297 0.358 0.227
H 0.992 0.446 0.889
H 0.257 0.482 0.131
H 0.465 0.429 0.982
H 0.036 0.349 0.592
H 0.488 0.642 0.389
H 0.894 0.504 0.657
H 0.867 0.890 0.382
H 0.624 0.991 0.942
H 0.787 0.484 0.064
H 0.530 0.295 0.740
H 0.923 0.695 0.468
H 0.579 0.299 0.824
H 0.003 0.938 0.092
H 0.122 0.946 0.007
H 0.852 0.740 0.568
H 0.086 0.463 0.370
H 0.185 0.863 0.687
H 0.946 0.986 0.264
H 0.413 0.385 0.811
H 0.094 0.012 0.105
H 0.280 0.926 0.701
H 0.900 0.889 0.251
H 0.697 0.884 0.928
H 0.842 0.573 0.049
H 0.102 0.050 0.021
Si has 0 or 1 H at 1.68 Å; Mo has 2 to 6 H at 1.70–2.20 Å (uncounted ones from 2.21); H–H contacts of 0.74 Å; Si–Mo contacts of 2.46–2.52 Å; Mo–Mo contacts of 2.68–2.92 Å.
By those neighbours, no two Si share an anion; the Mo polyhedra share corners, edges and faces with one another and form chains and sheets. All the bonds between cations and anions together form isolated groups, chains and sheets.

A calculation below may use another cell or other axes, or relax the structure again.

## Charges and bonding of SiMo3H22 in polymorph S38

It is one ordered structure, in space group P1.

Bader's analysis divides space at the surfaces across which the electron density has no gradient, so that each nucleus has a basin. The basins were found in the density of all electrons, rebuilt from the projector-augmented waves, with the weights of Yu and Trinkle in critic2. The smooth valence density was then added up in them, since a grid can't resolve the cusps at the nuclei.

The cell has 52 atoms, and these vectors in Å, which fix the axes x, y and z and all fractional coordinates: a₁ = (3.1139, -0.0001, 0.0005); a₂ = (-1.5569, 4.8034, -0.0051); a₃ = (-1.5072, -0.8178, 37.8481). The density is that of r²SCAN+rVV10 in VASP at 600 eV, on an 11×7×1 mesh of k-points, and is tabulated on a grid of 48×80×576 points.

```
       N       E                     dE             d eps       ncg     rms          rms(c)
DAV:   1    -0.328652990624E+03   -0.32865E+03   -0.93025E+00 12592   0.177E+01    0.774E+00
DAV:   2    -0.331046397878E+03   -0.23934E+01   -0.22263E+01 14984   0.200E+01    0.125E+01
DAV:   3    -0.326466787358E+03    0.45796E+01   -0.10782E+01 14536   0.136E+01    0.217E+00
DAV:   4    -0.326876796973E+03   -0.41001E+00   -0.12155E+00 12992   0.404E+00    0.163E+00
DAV:   5    -0.326874520591E+03    0.22764E-02   -0.21325E-01 14520   0.225E+00    0.109E+00
DAV:   6    -0.326868635336E+03    0.58853E-02   -0.76824E-02 14560   0.153E+00    0.609E-01
DAV:   7    -0.326868444499E+03    0.19084E-03   -0.48577E-02 15008   0.144E+00    0.439E-01
DAV:   8    -0.326862450392E+03    0.59941E-02   -0.15063E-02 14400   0.800E-01    0.134E-01
DAV:   9    -0.326862177050E+03    0.27334E-03   -0.27723E-03 14248   0.327E-01    0.127E-01
DAV:  10    -0.326861268293E+03    0.90876E-03   -0.69325E-04 15504   0.215E-01    0.989E-02
DAV:  11    -0.326859940834E+03    0.13275E-02   -0.37352E-04 15184   0.136E-01    0.744E-02
DAV:  12    -0.326858599150E+03    0.13417E-02   -0.35679E-04 12360   0.139E-01    0.566E-02
DAV:  13    -0.326857787990E+03    0.81116E-03   -0.40768E-04 12104   0.152E-01    0.551E-02
DAV:  14    -0.326855993319E+03    0.17947E-02   -0.58711E-04 13736   0.226E-01    0.389E-02
DAV:  15    -0.326854926472E+03    0.10668E-02   -0.71031E-04 12104   0.175E-01    0.266E-02
DAV:  16    -0.326854268326E+03    0.65815E-03   -0.59260E-04 11904   0.156E-01    0.197E-02
DAV:  17    -0.326853918711E+03    0.34961E-03   -0.64549E-04  9424   0.104E-01    0.190E-02
DAV:  18    -0.326853538206E+03    0.38051E-03   -0.15337E-04 10992   0.964E-02    0.142E-02
DAV:  19    -0.326853200099E+03    0.33811E-03   -0.14700E-04 10896   0.111E-01    0.153E-02
DAV:  20    -0.326853135782E+03    0.64317E-04   -0.49284E-04  8856   0.721E-02    0.117E-02
DAV:  21    -0.326853095613E+03    0.40169E-04   -0.18717E-04  9608   0.495E-02    0.911E-03
DAV:  22    -0.326853072801E+03    0.22812E-04   -0.92382E-05  8944   0.380E-02    0.669E-03
DAV:  23    -0.326853076065E+03   -0.32642E-05   -0.11230E-04  8952   0.268E-02
   1 F= -.32685308E+03 E0= -.32684084E+03  d E =-.244626E-01
```

This is critic2's table, with the atoms in order of atomic number. Volumes are in bohr³, each of 0.14818 Å³. The last column has the valence electrons in each basin, and the columns cp, ncp and mult, which label the sites, aren't used. Nor are Pop and Lap, the sums of the whole density and its Laplacian, which the cusps spoil.

```
* Integrated atomic properties
# Integrable properties 1 to 4
# Id   cp   ncp   Name  Z   mult     Volume            Pop             Lap          electrons
  1    1    1      H    1   --   6.98957310E+01  9.92188473E-01 -1.31826190E-02  9.92207541E-01
  2    2    2      H    1   --   6.39949519E+01  9.91659532E-01  1.80807928E-03  9.91580967E-01
  3    3    3      H    1   --   7.11668296E+01  9.91428636E-01  2.38984515E-02  9.91380389E-01
  4    4    4      H    1   --   6.77109554E+01  1.00446318E+00 -1.58084822E-02  1.00438871E+00
  5    5    5      H    1   --   7.48894504E+01  9.95056207E-01  6.05829226E-03  9.95203796E-01
  6    6    6      H    1   --   7.82173960E+01  9.94055269E-01 -4.39159833E-03  9.93996098E-01
  7    7    7      H    1   --   4.99878605E+01  1.33416584E+00 -5.60721277E-03  1.33416731E+00
  8    8    8      H    1   --   6.25744174E+01  1.01290563E+00 -2.49646389E-03  1.01288629E+00
  9    9    9      H    1   --   7.74647286E+01  1.00895242E+00 -1.81975470E-02  1.00905299E+00
  10   10   10     H    1   --   7.89013636E+01  9.96079374E-01 -1.09434810E-01  9.96197748E-01
  11   11   11     H    1   --   7.52791882E+01  9.99335884E-01  5.75734531E-04  9.99335779E-01
  12   12   12     H    1   --   6.67307709E+01  1.37838898E+00  9.37172060E-02  1.37839012E+00
  13   13   13     H    1   --   7.12665728E+01  9.95825704E-01  1.52739059E-02  9.95766555E-01
  14   14   14     H    1   --   7.80688966E+01  1.00546700E+00  1.56625747E-02  1.00539301E+00
  15   15   15     H    1   --   7.65424286E+01  1.00647659E+00  7.43129098E-03  1.00667942E+00
  16   16   16     H    1   --   7.49332476E+01  9.91260917E-01 -3.59143105E-02  9.91293647E-01
  17   17   17     H    1   --   7.71368091E+01  1.00349514E+00 -6.39561752E-02  1.00365662E+00
  18   18   18     H    1   --   8.15708496E+01  9.94294019E-01  1.26754087E-02  9.94116883E-01
  19   19   19     H    1   --   7.39763723E+01  9.93743325E-01 -2.73162167E-03  9.93859075E-01
  20   20   20     H    1   --   7.54941190E+01  1.00482593E+00  2.26916396E-02  1.00498544E+00
  21   21   21     H    1   --   7.70466018E+01  1.00608998E+00 -5.93011442E-03  1.00607629E+00
  22   22   22     H    1   --   7.64821193E+01  1.00055588E+00  6.11787647E-04  1.00060280E+00
  23   23   23     H    1   --   3.95241140E+01  1.36616403E+00 -1.37622876E-01  1.36616827E+00
  24   24   24     H    1   --   3.72759264E+01  1.26740201E+00  1.75623649E-02  1.26741056E+00
  25   25   25     H    1   --   6.33410574E+01  1.01484134E+00 -1.43288706E-02  1.01494765E+00
  26   26   26     H    1   --   5.41047302E+01  1.49801755E+00  4.84911737E-02  1.49606646E+00
  27   27   27     H    1   --   7.58972303E+01  1.01340451E+00  3.43652478E-03  1.01363695E+00
  28   28   28     H    1   --   8.17599510E+01  1.00256372E+00  1.08052261E-02  1.00235410E+00
  29   29   29     H    1   --   7.93215207E+01  1.00875925E+00 -9.71123455E-03  1.00876979E+00
  30   30   30     H    1   --   2.37918211E+01  1.43844062E+00  1.65334824E-01  1.43843716E+00
  31   31   31     H    1   --   7.79419873E+01  1.00606025E+00 -1.65854668E-02  1.00602913E+00
  32   32   32     H    1   --   7.90826829E+01  1.01765196E+00 -1.46855066E-02  1.01751223E+00
  33   33   33     H    1   --   7.52839995E+01  9.87174173E-01 -1.26179808E-02  9.86955156E-01
  34   34   34     H    1   --   2.49852386E+01  1.39759455E+00  7.40233739E-01  1.39759085E+00
  35   35   35     H    1   --   6.47900580E+01  1.24387920E+00  1.44324568E-02  1.24391739E+00
  36   36   36     H    1   --   7.17508496E+01  1.00453752E+00 -3.63137648E-03  1.00463053E+00
  37   37   37     H    1   --   6.93827463E+01  9.88423791E-01 -5.10359954E-05  9.88389068E-01
  38   38   38     H    1   --   7.70130550E+01  9.94028879E-01  8.62987030E-03  9.93921846E-01
  39   39   39     H    1   --   7.64999690E+01  9.82619212E-01  1.26984202E-02  9.82354704E-01
  40   40   40     H    1   --   7.42522940E+01  9.97363434E-01 -1.38806907E-02  9.97424583E-01
  41   41   41     H    1   --   7.41477839E+01  1.01187826E+00  1.48163216E-01  1.01197696E+00
  42   42   42     H    1   --   7.46866121E+01  9.86701496E-01  2.39596691E-02  9.86734625E-01
  43   43   43     H    1   --   7.79725083E+01  9.97020600E-01  4.12573019E-02  9.96751214E-01
  44   44   44     H    1   --   8.03759296E+01  1.01304074E+00 -1.29802966E-02  1.01298113E+00
  45   45   45     Si   14  --   9.84949342E+01  1.37982481E+01 -1.87979957E-01  3.74975791E+00
  46   46   46     Si   14  --   8.58446713E+01  1.43354135E+01  8.51687561E-01  4.45407863E+00
  47   47   47     Mo   42  --   1.01537807E+02  4.06782564E+01 -2.21211687E-01  1.31369306E+01
  48   48   48     Mo   42  --   9.73493704E+01  4.02903308E+01 -4.04595698E-01  1.37139233E+01
  49   49   49     Mo   42  --   9.43732764E+01  4.05900421E+01 -1.53302459E-02  1.34217560E+01
  50   50   50     Mo   42  --   9.54137999E+01  3.99238375E+01 -1.02301670E-01  1.32898768E+01
  51   51   51     Mo   42  --   9.65041383E+01  5.38680258E+01 -1.00338477E+00  1.35667914E+01
  52   52   52     Mo   42  --   9.81992571E+01  4.01478037E+01  1.61453599E-01  1.37307076E+01
------------------------------------------------------------------------------------------------
  Sum                            3.82023098E+03  3.30570239E+02 -1.07231724E-11  1.36000000E+02
```

critic2 took 6.7 s, reading the grids included, with 16 threads (AMD EPYC).

The basins hold 136.000 of the cell's 136 valence electrons, and fill 566.10 of its 566.10 Å³. An atom's charge is the valence count that the calculation gives it, less the electrons N in its basin. Its radius is that of a sphere of the basin's volume.

| Site | Atoms | Fractional position | Valence | N | Charge (e) | Volume (Å³) | Radius (Å) |
| --- | --- | --- | --- | --- | --- | --- | --- |
| Si1 | 1 | 0.129 0.854 0.412 | 4 | 3.750 | +0.250 | 14.60 | 1.52 |
| Si2 | 1 | 0.647 0.785 0.520 | 4 | 4.454 | -0.454 | 12.72 | 1.45 |
| Mo1 | 1 | 0.799 0.029 0.582 | 14 | 13.137 | +0.863 | 15.05 | 1.53 |
| Mo2 | 1 | 0.023 0.581 0.475 | 14 | 13.714 | +0.286 | 14.43 | 1.51 |
| Mo3 | 1 | 0.065 0.580 0.562 | 14 | 13.422 | +0.578 | 13.98 | 1.49 |
| Mo4 | 1 | 0.416 0.428 0.412 | 14 | 13.290 | +0.710 | 14.14 | 1.50 |
| Mo5 | 1 | 0.353 0.199 0.519 | 14 | 13.567 | +0.433 | 14.30 | 1.51 |
| Mo6 | 1 | 0.742 0.034 0.459 | 14 | 13.731 | +0.269 | 14.55 | 1.51 |
| H1 | 1 | 0.593 0.624 0.667 | 1 | 0.992 | +0.008 | 10.36 | 1.35 |
| H2 | 1 | 0.728 0.062 0.326 | 1 | 0.992 | +0.008 | 9.48 | 1.31 |
| H3 | 1 | 0.131 0.598 0.726 | 1 | 0.991 | +0.009 | 10.55 | 1.36 |
| H4 | 1 | 0.857 0.544 0.306 | 1 | 1.004 | -0.004 | 10.03 | 1.34 |
| H5 | 1 | 0.736 0.634 0.903 | 1 | 0.995 | +0.005 | 11.10 | 1.38 |
| H6 | 1 | 0.263 0.627 0.144 | 1 | 0.994 | +0.006 | 11.59 | 1.40 |
| H7 | 1 | 0.981 0.373 0.603 | 1 | 1.334 | -0.334 | 7.41 | 1.21 |
| H8 | 1 | 0.574 0.916 0.327 | 1 | 1.013 | -0.013 | 9.27 | 1.30 |
| H9 | 1 | 0.940 0.180 0.850 | 1 | 1.009 | -0.009 | 11.48 | 1.40 |
| H10 | 1 | 0.629 0.085 0.186 | 1 | 0.996 | +0.004 | 11.69 | 1.41 |
| H11 | 1 | 0.187 0.492 0.968 | 1 | 0.999 | +0.001 | 11.16 | 1.39 |
| H12 | 1 | 0.318 0.040 0.610 | 1 | 1.378 | -0.378 | 9.89 | 1.33 |
| H13 | 1 | 0.959 0.498 0.290 | 1 | 0.996 | +0.004 | 10.56 | 1.36 |
| H14 | 1 | 0.402 0.241 0.767 | 1 | 1.005 | -0.005 | 11.57 | 1.40 |
| H15 | 1 | 0.428 0.552 0.215 | 1 | 1.007 | -0.007 | 11.34 | 1.39 |
| H16 | 1 | 0.861 0.070 0.863 | 1 | 0.991 | +0.009 | 11.10 | 1.38 |
| H17 | 1 | 0.552 0.166 0.173 | 1 | 1.004 | -0.004 | 11.43 | 1.40 |
| H18 | 1 | 0.439 0.151 0.782 | 1 | 0.994 | +0.006 | 12.09 | 1.42 |
| H19 | 1 | 0.345 0.642 0.227 | 1 | 0.994 | +0.006 | 10.96 | 1.38 |
| H20 | 1 | 0.563 0.554 0.889 | 1 | 1.005 | -0.005 | 11.19 | 1.39 |
| H21 | 1 | 0.261 0.518 0.131 | 1 | 1.006 | -0.006 | 11.42 | 1.40 |
| H22 | 1 | 0.107 0.571 0.982 | 1 | 1.001 | -0.001 | 11.33 | 1.39 |
| H23 | 1 | 0.615 0.651 0.592 | 1 | 1.366 | -0.366 | 5.86 | 1.12 |
| H24 | 1 | 0.870 0.358 0.389 | 1 | 1.267 | -0.267 | 5.52 | 1.10 |
| H25 | 1 | 0.602 0.496 0.657 | 1 | 1.015 | -0.015 | 9.39 | 1.31 |
| H26 | 1 | 0.243 0.110 0.382 | 1 | 1.496 | -0.496 | 8.02 | 1.24 |
| H27 | 1 | 0.385 0.009 0.942 | 1 | 1.014 | -0.014 | 11.25 | 1.39 |
| H28 | 1 | 0.730 0.516 0.064 | 1 | 1.002 | -0.002 | 12.12 | 1.42 |
| H29 | 1 | 0.175 0.705 0.740 | 1 | 1.009 | -0.009 | 11.75 | 1.41 |
| H30 | 1 | 0.382 0.305 0.468 | 1 | 1.438 | -0.438 | 3.53 | 0.94 |
| H31 | 1 | 0.122 0.701 0.824 | 1 | 1.006 | -0.006 | 11.55 | 1.40 |
| H32 | 1 | 0.059 0.062 0.092 | 1 | 1.018 | -0.018 | 11.72 | 1.41 |
| H33 | 1 | 0.932 0.054 0.007 | 1 | 0.987 | +0.013 | 11.16 | 1.39 |
| H34 | 1 | 0.407 0.260 0.568 | 1 | 1.398 | -0.398 | 3.70 | 0.96 |
| H35 | 1 | 0.450 0.537 0.370 | 1 | 1.244 | -0.244 | 9.60 | 1.32 |
| H36 | 1 | 0.952 0.137 0.687 | 1 | 1.005 | -0.005 | 10.63 | 1.36 |
| H37 | 1 | 0.068 0.014 0.264 | 1 | 0.988 | +0.012 | 10.28 | 1.35 |
| H38 | 1 | 0.202 0.615 0.811 | 1 | 0.994 | +0.006 | 11.41 | 1.40 |
| H39 | 1 | 0.894 0.988 0.105 | 1 | 0.982 | +0.018 | 11.34 | 1.39 |
| H40 | 1 | 0.794 0.074 0.701 | 1 | 0.997 | +0.003 | 11.00 | 1.38 |
| H41 | 1 | 0.211 0.111 0.251 | 1 | 1.012 | -0.012 | 10.99 | 1.38 |
| H42 | 1 | 0.418 0.116 0.928 | 1 | 0.987 | +0.013 | 11.07 | 1.38 |
| H43 | 1 | 0.585 0.427 0.049 | 1 | 0.997 | +0.003 | 11.55 | 1.40 |
| H44 | 1 | 0.848 0.950 0.021 | 1 | 1.013 | -0.013 | 11.91 | 1.42 |

For an error bar the charges were found again in r²SCAN with lighter settings: 500 eV, an 8×5×1 mesh, a grid of 40×60×450 points and no rVV10.

```
* Integrated atomic properties
# Integrable properties 1 to 4
# Id   cp   ncp   Name  Z   mult     Volume            Pop             Lap          electrons
  1    1    1      H    1   --   7.08456003E+01  1.01051711E+00  2.45347648E-02  1.01074982E+00
  2    2    2      H    1   --   6.37184313E+01  9.86474829E-01 -1.15532284E-01  9.86314729E-01
  3    3    3      H    1   --   7.08710082E+01  9.87950808E-01 -5.58981933E-02  9.87618977E-01
  4    4    4      H    1   --   6.91771126E+01  1.02769394E+00  2.24387256E-01  1.02789014E+00
  5    5    5      H    1   --   7.46983975E+01  9.91323301E-01  1.09057946E-02  9.91601984E-01
  6    6    6      H    1   --   7.88687670E+01  1.00582689E+00 -3.16152913E-03  1.00563731E+00
  7    7    7      H    1   --   4.97669526E+01  1.32926103E+00 -2.02151570E-01  1.32933307E+00
  8    8    8      H    1   --   6.28295578E+01  1.01797166E+00 -1.31628665E-02  1.01781804E+00
  9    9    9      H    1   --   7.71357116E+01  1.00366388E+00  2.21067229E-02  1.00397367E+00
  10   10   10     H    1   --   7.98710071E+01  1.01350473E+00 -1.64354913E-02  1.01372444E+00
  11   11   11     H    1   --   7.55454184E+01  1.00307756E+00 -6.60490153E-03  1.00340463E+00
  12   12   12     H    1   --   6.64074838E+01  1.37906616E+00 -6.31377951E-02  1.37917029E+00
  13   13   13     H    1   --   7.00693755E+01  9.73157593E-01 -6.94907969E-02  9.72990251E-01
  14   14   14     H    1   --   7.83456352E+01  1.00484498E+00  9.82465993E-03  1.00451865E+00
  15   15   15     H    1   --   7.64099664E+01  1.00523359E+00 -1.09480163E-03  1.00540695E+00
  16   16   16     H    1   --   7.52193689E+01  9.96313825E-01  1.63661997E-02  9.96635761E-01
  17   17   17     H    1   --   7.62988312E+01  9.86212918E-01  4.83492600E-03  9.86023638E-01
  18   18   18     H    1   --   8.15182137E+01  9.95114373E-01 -5.74623469E-03  9.94963245E-01
  19   19   19     H    1   --   7.40631504E+01  9.95043294E-01  6.05856391E-02  9.95398417E-01
  20   20   20     H    1   --   7.57349748E+01  1.00861225E+00  7.18279464E-03  1.00916987E+00
  21   21   21     H    1   --   7.62952103E+01  9.94257340E-01 -8.50223094E-02  9.93900938E-01
  22   22   22     H    1   --   7.62154505E+01  9.96848427E-01  9.03760097E-03  9.96756488E-01
  23   23   23     H    1   --   3.92266810E+01  1.36309035E+00 -5.55675917E-01  1.36313234E+00
  24   24   24     H    1   --   3.76514454E+01  1.27079324E+00 -7.25421814E-03  1.27077293E+00
  25   25   25     H    1   --   6.24610790E+01  9.96071888E-01  6.02811668E-02  9.96110096E-01
  26   26   26     H    1   --   5.36628066E+01  1.49042757E+00  4.64485686E-02  1.48841591E+00
  27   27   27     H    1   --   7.42431134E+01  9.84156825E-01 -4.37628228E-03  9.84253085E-01
  28   28   28     H    1   --   8.13846658E+01  9.98440385E-01  8.75376057E-02  9.97842208E-01
  29   29   29     H    1   --   7.94642880E+01  1.01203162E+00 -4.07008598E-03  1.01190993E+00
  30   30   30     H    1   --   2.38303399E+01  1.43886600E+00 -7.75452642E+00  1.43886294E+00
  31   31   31     H    1   --   7.85888874E+01  1.01562072E+00 -1.58356091E-02  1.01582999E+00
  32   32   32     H    1   --   7.77808913E+01  9.98490106E-01 -3.57588802E-03  9.98104808E-01
  33   33   33     H    1   --   7.67636353E+01  1.01439470E+00  3.84866810E-03  1.01447743E+00
  34   34   34     H    1   --   2.50087237E+01  1.39593942E+00  1.14500048E+00  1.39597836E+00
  35   35   35     H    1   --   6.45083898E+01  1.24263784E+00 -2.08380572E-01  1.24256511E+00
  36   36   36     H    1   --   7.34108815E+01  1.03035676E+00 -3.79696778E-02  1.03043274E+00
  37   37   37     H    1   --   6.95881377E+01  9.91480847E-01  4.66336912E-02  9.91730347E-01
  38   38   38     H    1   --   7.63717861E+01  9.84586138E-01  8.33214374E-03  9.84364618E-01
  39   39   39     H    1   --   7.76995881E+01  1.00177349E+00 -7.51242137E-03  1.00129568E+00
  40   40   40     H    1   --   7.28253747E+01  9.72024073E-01 -2.15239813E-02  9.71939598E-01
  41   41   41     H    1   --   7.38648829E+01  1.00850910E+00  1.41131692E-02  1.00871198E+00
  42   42   42     H    1   --   7.63571399E+01  1.01584690E+00 -1.37123458E-02  1.01639818E+00
  43   43   43     H    1   --   7.85178489E+01  1.00134998E+00 -9.99754252E-03  1.00111855E+00
  44   44   44     H    1   --   7.87591451E+01  9.85654032E-01  4.06093170E-03  9.85181810E-01
  45   45   45     Si   14  --   9.79948266E+01  1.37011948E+01  1.47616045E-01  3.73262646E+00
  46   46   46     Si   14  --   8.50590014E+01  1.61866728E+01 -1.72321620E+00  4.42237021E+00
  47   47   47     Mo   42  --   1.01796926E+02  4.01276953E+01  3.65672413E-01  1.31400592E+01
  48   48   48     Mo   42  --   9.75160959E+01  4.95137924E+01  1.00025524E+01  1.37215345E+01
  49   49   49     Mo   42  --   9.48146876E+01  4.06610853E+01 -8.72961910E-01  1.34366170E+01
  50   50   50     Mo   42  --   9.58849453E+01  3.93627704E+01  1.28557081E-01  1.33044099E+01
  51   51   51     Mo   42  --   9.68491463E+01  3.99634971E+01  8.76111763E-01  1.35814236E+01
  52   52   52     Mo   42  --   9.84399951E+01  4.02509902E+01 -1.44850465E+00  1.37385290E+01
------------------------------------------------------------------------------------------------
  Sum                            3.82023098E+03  3.26692211E+02 -6.44373443E-13  1.36000000E+02
```

critic2 took 3.1 s, reading the grids included, with 16 threads (AMD EPYC).

The error bar is the size of the change in each element's mean. It covers the settings, but neither the functional nor the choice of how to divide space.

| Element | First run (e) | Lighter settings (e) | ± |
| --- | --- | --- | --- |
| Si | -0.102 | -0.077 | 0.024 |
| Mo | +0.523 | +0.513 | 0.010 |
| H | -0.067 | -0.066 | 0.000 |

Hirshfeld's rule divides space otherwise. It shares the density at each point among the atoms in proportion to their free, neutral densities, and usually gives smaller charges. Here it was applied to the smooth valence density of the first run.

```
* Integrated atomic properties
# Integrable properties 1 to 4
# Id   cp   ncp   Name  Z   mult     Volume            Pop             Lap          electrons
  1    1    1      H    1   --   6.94522471E+01  1.00199366E+00 -1.57976047E-03  1.00204213E+00
  2    2    2      H    1   --   6.45535738E+01  1.00085187E+00 -7.40406815E-05  1.00076893E+00
  3    3    3      H    1   --   7.31144121E+01  1.00086946E+00  3.87003032E-03  1.00086225E+00
  4    4    4      H    1   --   6.78476911E+01  1.00095893E+00 -9.49403426E-03  1.00089003E+00
  5    5    5      H    1   --   7.51454588E+01  9.99500160E-01 -4.81455197E-04  9.99658052E-01
  6    6    6      H    1   --   7.86785259E+01  9.99975061E-01  1.18826509E-03  9.99951883E-01
  7    7    7      H    1   --   3.63003881E+01  1.08540464E+00  2.27822255E-01  1.08192039E+00
  8    8    8      H    1   --   6.26782978E+01  1.00618950E+00 -9.54190815E-03  1.00610184E+00
  9    9    9      H    1   --   7.66444160E+01  1.00067305E+00 -5.95501370E-04  1.00072522E+00
  10   10   10     H    1   --   7.82161797E+01  9.99564381E-01 -1.61429627E-03  9.99700447E-01
  11   11   11     H    1   --   7.54194126E+01  9.99287606E-01 -8.55388472E-04  9.99301238E-01
  12   12   12     H    1   --   4.33317062E+01  1.10146152E+00  1.62232959E-01  1.09845924E+00
  13   13   13     H    1   --   7.07844910E+01  9.96691296E-01 -2.40947178E-03  9.96642459E-01
  14   14   14     H    1   --   7.84116419E+01  9.99347512E-01  2.00674993E-03  9.99239506E-01
  15   15   15     H    1   --   7.58425152E+01  9.99881640E-01 -7.74459275E-04  1.00003603E+00
  16   16   16     H    1   --   7.58223954E+01  1.00031521E+00  1.83149282E-03  1.00038732E+00
  17   17   17     H    1   --   7.73407745E+01  9.99217789E-01 -3.49432771E-04  9.99346351E-01
  18   18   18     H    1   --   8.07205411E+01  9.99990294E-01 -2.98046049E-03  9.99864985E-01
  19   19   19     H    1   --   7.44454626E+01  1.00034953E+00  6.13511166E-04  1.00049325E+00
  20   20   20     H    1   --   7.51496422E+01  9.99556890E-01 -9.94659121E-04  9.99687033E-01
  21   21   21     H    1   --   7.69817918E+01  1.00075353E+00 -2.18019752E-04  1.00071134E+00
  22   22   22     H    1   --   7.62652233E+01  9.99484387E-01 -1.24756798E-03  9.99513033E-01
  23   23   23     H    1   --   2.87596337E+01  1.09461629E+00  3.34566902E-01  1.09028479E+00
  24   24   24     H    1   --   3.03593860E+01  1.08267250E+00  3.31454358E-01  1.07818586E+00
  25   25   25     H    1   --   6.45333007E+01  1.00725435E+00 -9.32522391E-03  1.00729661E+00
  26   26   26     H    1   --   3.61126608E+01  1.04713444E+00  1.31456763E-01  1.03699914E+00
  27   27   27     H    1   --   7.52859436E+01  1.00073634E+00  1.21396334E-03  1.00087737E+00
  28   28   28     H    1   --   8.05039560E+01  9.99607447E-01 -2.23828910E-03  9.99390171E-01
  29   29   29     H    1   --   7.78598089E+01  1.00075420E+00 -3.16574336E-04  1.00072580E+00
  30   30   30     H    1   --   1.74211199E+01  1.12577801E+00  5.12377882E-01  1.12031695E+00
  31   31   31     H    1   --   7.74366030E+01  9.99833052E-01  9.32822914E-04  9.99773392E-01
  32   32   32     H    1   --   7.78479389E+01  1.00035280E+00 -7.81146148E-04  1.00014078E+00
  33   33   33     H    1   --   7.66765483E+01  1.00063482E+00  1.32668176E-03  1.00049984E+00
  34   34   34     H    1   --   1.90253008E+01  1.11134543E+00  4.78254807E-01  1.10627927E+00
  35   35   35     H    1   --   4.67349181E+01  1.07990906E+00  1.71765993E-01  1.07638868E+00
  36   36   36     H    1   --   7.20410690E+01  1.00214104E+00 -6.41766767E-03  1.00221551E+00
  37   37   37     H    1   --   7.09472815E+01  1.00033695E+00  4.85492119E-03  1.00035698E+00
  38   38   38     H    1   --   7.74794292E+01  9.99936184E-01 -1.23184089E-03  9.99864943E-01
  39   39   39     H    1   --   7.78168667E+01  1.00016277E+00  1.86053784E-03  9.99990020E-01
  40   40   40     H    1   --   7.39956489E+01  9.98007461E-01 -3.21295620E-03  9.98068075E-01
  41   41   41     H    1   --   7.28295921E+01  1.00105104E+00 -9.51320009E-04  1.00109247E+00
  42   42   42     H    1   --   7.54653841E+01  1.00045384E+00  9.51899682E-04  1.00056395E+00
  43   43   43     H    1   --   7.88085155E+01  9.99197288E-01  4.00185734E-04  9.98956063E-01
  44   44   44     H    1   --   7.93265623E+01  1.00048892E+00  3.84567112E-04  1.00035238E+00
  45   45   45     Si   14  --   1.10759689E+02  1.40546438E+01  7.70776416E-01  4.05036831E+00
  46   46   46     Si   14  --   7.88585397E+01  1.41024262E+01  1.18377059E+00  4.28186028E+00
  47   47   47     Mo   42  --   1.35220042E+02  4.12907501E+01 -7.68187562E-01  1.37516542E+01
  48   48   48     Mo   42  --   1.02264577E+02  4.04756218E+01 -5.46030822E-01  1.38817103E+01
  49   49   49     Mo   42  --   1.12559884E+02  4.09731380E+01 -7.30244584E-01  1.37943029E+01
  50   50   50     Mo   42  --   1.23316243E+02  4.04365043E+01 -1.08234887E+00  1.37939775E+01
  51   51   51     Mo   42  --   1.03031934E+02  5.41590458E+01 -5.55151054E-01  1.38433047E+01
  52   52   52     Mo   42  --   1.03805815E+02  4.03333869E+01 -5.86266195E-01  1.38978998E+01
------------------------------------------------------------------------------------------------
  Sum                            3.82023098E+03  3.30570239E+02  2.02473704E-10  1.36000000E+02
```

critic2 took 14.6 s, reading the grids included, with 16 threads (AMD EPYC).

| Element | Valence | Mean N | Hirshfeld charge (e) | Bader charge (e) |
| --- | --- | --- | --- | --- |
| Si | 4 | 4.166 | -0.166 | -0.102 |
| Mo | 14 | 13.827 | +0.173 | +0.523 |
| H | 1 | 1.016 | -0.016 | -0.067 |

The nominal charges are oxidation states that were assumed with the composition, and not calculated, so they need not be this structure's. Against them the mean Bader charges are Si -0.10 for +4 (the opposite sign), Mo +0.52 for +6 (9%) and H -0.07 for -1 (7%).

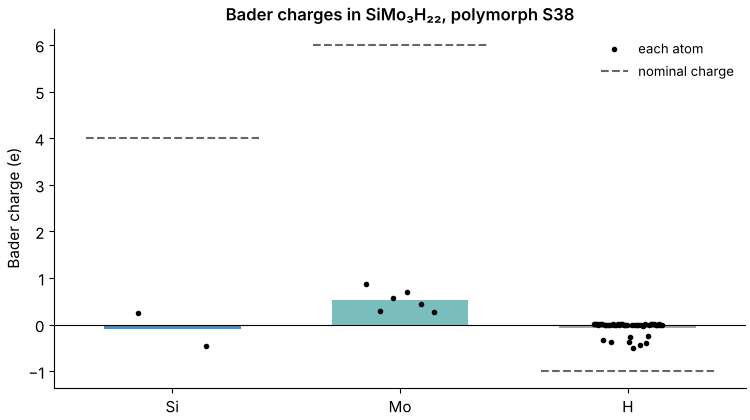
The Bader charge of each atom (dots) and each element's mean (bars), with the assumed nominal charges (dashed).

Neighbours are pairs with no third atom in the sphere that they span, and within 1.2 times either atom's nearest distance, with each distance scaled by the two covalent radii. A contact with under a fifth of the density of the densest one between the same elements is left out, as is one whose line dips twice. Along each pair's straight line the density of all electrons was interpolated, and its least value found. That lies close to the bond critical point of an unbent bond. It is low where closed shells touch, and higher where electrons are shared. Its place divides the distance into two radii.

| Pair | Distance (Å) | In the cell | Least density (e/Å³) | First radius (Å) | Second radius (Å) |
| --- | --- | --- | --- | --- | --- |
| H16–H9 | 0.743 | 1 | 1.850 | 0.37 | 0.37 |
| H21–H6 | 0.743 | 1 | 1.851 | 0.37 | 0.37 |
| H27–H42 | 0.743 | 1 | 1.850 | 0.37 | 0.37 |
| H32–H39 | 0.743 | 1 | 1.850 | 0.37 | 0.37 |
| H33–H44 | 0.743 | 1 | 1.851 | 0.37 | 0.37 |
| H10–H17 | 0.744 | 1 | 1.848 | 0.37 | 0.37 |
| H11–H22 | 0.744 | 1 | 1.849 | 0.37 | 0.37 |
| H13–H4 | 0.744 | 1 | 1.844 | 0.37 | 0.37 |
| H14–H18 | 0.744 | 1 | 1.848 | 0.37 | 0.37 |
| H15–H19 | 0.744 | 1 | 1.849 | 0.37 | 0.37 |
| H20–H5 | 0.744 | 1 | 1.849 | 0.37 | 0.37 |
| H28–H43 | 0.744 | 1 | 1.849 | 0.37 | 0.37 |
| H29–H3 | 0.744 | 1 | 1.849 | 0.37 | 0.37 |
| H31–H38 | 0.744 | 1 | 1.849 | 0.37 | 0.37 |
| H36–H40 | 0.744 | 1 | 1.844 | 0.37 | 0.37 |
| H37–H41 | 0.744 | 1 | 1.849 | 0.37 | 0.37 |
| H1–H25 | 0.745 | 1 | 1.841 | 0.37 | 0.37 |
| H2–H8 | 0.745 | 1 | 1.843 | 0.37 | 0.37 |
| Si1–H26 | 1.677 | 1 | 0.579 | 0.80 | 0.87 |
| Mo4–H35 | 1.696 | 1 | 0.858 | 1.12 | 0.58 |
| Mo4–H24 | 1.827 | 2 | 0.582 | 1.19 | 0.64 |
| Mo1–H7 | 1.830 | 1 | 0.595 | 1.15 | 0.68 |
| Mo3–H7 | 1.865 | 1 | 0.569 | 1.17 | 0.69 |
| Mo5–H34 | 1.866 | 1 | 0.518 | 1.18 | 0.69 |
| Mo1–H23 | 1.869 | 1 | 0.552 | 1.18 | 0.69 |
| Mo4–H26 | 1.880 | 1 | 0.503 | 1.18 | 0.70 |
| Mo1–H12 | 1.901 | 2 | 0.507 | 1.20 | 0.70 |
| Mo3–H23 | 1.948 | 2 | 0.473 | 1.23 | 0.72 |
| Mo1–H34 | 1.989 | 1 | 0.422 | 1.25 | 0.74 |
| Mo1–H34 | 1.990 | 1 | 0.422 | 1.25 | 0.74 |
| Mo5–H30 | 1.990 | 1 | 0.418 | 1.23 | 0.76 |
| Mo6–H30 | 2.053 | 2 | 0.377 | 1.27 | 0.78 |
| Mo2–H30 | 2.056 | 1 | 0.375 | 1.27 | 0.78 |
| Mo2–H30 | 2.057 | 1 | 0.374 | 1.28 | 0.78 |
| Mo3–H34 | 2.203 | 2 | 0.310 | 1.34 | 0.86 |
| Mo4–H30 | 2.208 | 1 | 0.279 | 1.32 | 0.88 |
| Si2–Mo3 | 2.456 | 1 | 0.474 | 1.08 | 1.38 |
| Si2–Mo3 | 2.457 | 1 | 0.474 | 1.08 | 1.38 |
| Si2–Mo2 | 2.487 | 2 | 0.434 | 1.14 | 1.34 |
| Si1–Mo6 | 2.516 | 1 | 0.434 | 1.16 | 1.36 |
| Si1–Mo6 | 2.517 | 1 | 0.433 | 1.16 | 1.36 |
| Si2–Mo5 | 2.528 | 2 | 0.412 | 1.16 | 1.37 |
| Si1–Mo4 | 2.574 | 2 | 0.421 | 1.21 | 1.36 |
| Si2–Mo1 | 2.587 | 1 | 0.400 | 1.24 | 1.35 |
| Si2–Mo6 | 2.616 | 1 | 0.367 | 1.31 | 1.31 |
| Si1–Mo2 | 2.763 | 1 | 0.298 | 1.41 | 1.35 |
| Si2–Mo5 | 2.813 | 1 | 0.297 | 1.43 | 1.38 |
| Mo2–Mo6 | 2.679 | 1 | 0.452 | 1.34 | 1.34 |
| Mo2–Mo6 | 2.756 | 2 | 0.388 | 1.38 | 1.38 |
| Mo5–Mo6 | 2.837 | 2 | 0.336 | 1.42 | 1.42 |
| Mo2–Mo4 | 2.921 | 2 | 0.302 | 1.46 | 1.46 |
| Mo5–Mo5 | 3.114 | 1 | 0.237 | 1.56 | 1.56 |
| Mo2–Mo3 | 3.299 | 1 | 0.238 | 1.62 | 1.68 |
| Mo2–Mo5 | 3.365 | 1 | 0.221 | 1.68 | 1.68 |
| Mo4–Mo6 | 3.377 | 1 | 0.207 | 1.65 | 1.72 |

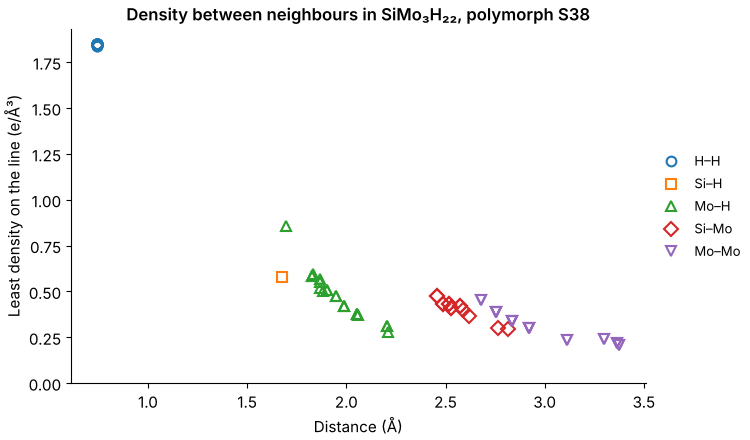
The least electron density on the straight line between each pair of neighbours, against their distance.

This is the density in e/Å³ along the densest contact of each pair of elements, against the share of the way from the first atom to the second.

| Share | H–H, 0.74 Å | Si–H, 1.68 Å | Mo–H, 1.70 Å | Si–Mo, 2.46 Å | Mo–Mo, 2.68 Å |
| --- | --- | --- | --- | --- | --- |
| 0.15 | 2.39 | 32.5 | 80.7 | 8.71 | 11 |
| 0.20 | 2.23 | 12.8 | 21.1 | 2.16 | 5.96 |
| 0.25 | 2.1 | 4.84 | 9.4 | 0.8 | 3.29 |
| 0.30 | 2 | 1.94 | 6.5 | 0.552 | 1.69 |
| 0.35 | 1.93 | 0.968 | 4.61 | 0.503 | 0.932 |
| 0.40 | 1.89 | 0.666 | 3.12 | 0.481 | 0.606 |
| 0.45 | 1.86 | 0.588 | 2.1 | 0.474 | 0.483 |
| 0.50 | 1.85 | 0.58 | 1.47 | 0.496 | 0.452 |
| 0.55 | 1.86 | 0.596 | 1.11 | 0.582 | 0.486 |
| 0.60 | 1.89 | 0.626 | 0.927 | 0.814 | 0.614 |
| 0.65 | 1.93 | 0.677 | 0.861 | 1.34 | 0.947 |
| 0.70 | 2 | 0.757 | 0.878 | 2.45 | 1.71 |
| 0.75 | 2.1 | 0.876 | 0.963 | 4.45 | 3.32 |
| 0.80 | 2.23 | 1.04 | 1.11 | 7.29 | 6.01 |
| 0.85 | 2.39 | 1.27 | 1.32 | 14.9 | 11 |

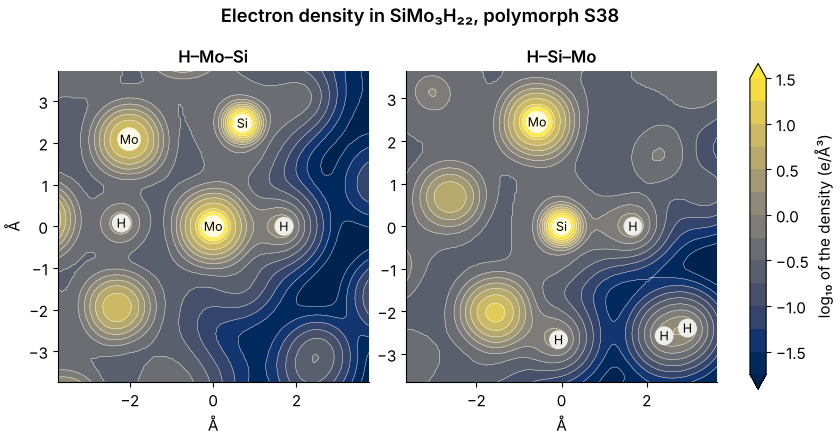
The density of all electrons in planes through H–Mo–Si and H–Si–Mo, with contours a quarter of a decade apart. Atoms within 0.35 Å of a plane are labelled.

The electron localisation function, ELF, is near 1 where electrons pair, 0.5 in a uniform gas, and near 0 between closed shells. It was found from the smooth valence orbitals on a grid of 20×30×240 points, so it is only qualitative near a nucleus, and means nothing inside the cores. These are its values along the same lines.

| Share | H–H | Si–H | Mo–H | Si–Mo | Mo–Mo |
| --- | --- | --- | --- | --- | --- |
| 0.25 | 1.00 | 0.35 | 0.76 | 0.49 | 0.73 |
| 0.30 | 1.00 | 0.53 | 0.78 | 0.61 | 0.57 |
| 0.35 | 1.00 | 0.69 | 0.76 | 0.65 | 0.39 |
| 0.40 | 1.00 | 0.81 | 0.69 | 0.63 | 0.33 |
| 0.45 | 1.00 | 0.87 | 0.59 | 0.53 | 0.36 |
| 0.50 | 1.00 | 0.91 | 0.49 | 0.40 | 0.40 |
| 0.55 | 1.00 | 0.93 | 0.44 | 0.33 | 0.37 |
| 0.60 | 1.00 | 0.95 | 0.49 | 0.36 | 0.34 |
| 0.65 | 1.00 | 0.96 | 0.63 | 0.53 | 0.41 |
| 0.70 | 1.00 | 0.97 | 0.79 | 0.71 | 0.59 |
| 0.75 | 1.00 | 0.98 | 0.91 | 0.80 | 0.74 |

| Pair | Mean ELF where the density is least |
| --- | --- |
| H–H | 1.00 |
| Si–H | 0.90 |
| Mo–H | 0.33 |
| Si–Mo | 0.44 |
| Mo–Mo | 0.35 |

Only the outer shell of Si counts in this ELF, which raises it beside that element even where a bond is ionic. A high value there doesn't show covalent bonding.

Its maxima above 0.6 that lie over 0.45 Å from every nucleus mark bonding pairs, lone pairs, or the closed outer shell of an anion or a cation. One this close to a heavy atom can lie inside its core. In a void with almost no density the function is unreliable. Those over 0.5 Å beyond the nearest atom's covalent radius aren't listed. This is the highest beside each site.

| Nearest site | ELF | Fractional position | Distance (Å) | Next nearest | Its distance (Å) |
| --- | --- | --- | --- | --- | --- |
| H5 | 1.00 | 0.600 0.700 0.896 | 0.66 | H20 | 0.75 |
| H10 | 1.00 | 0.650 0.067 0.171 | 0.60 | H17 | 0.67 |
| H43 | 1.00 | 0.650 0.333 0.054 | 0.60 | H28 | 0.94 |
| H17 | 1.00 | 0.650 0.200 0.183 | 0.49 | H10 | 0.58 |
| H28 | 1.00 | 0.650 0.400 0.062 | 0.56 | H43 | 0.57 |
| H14 | 1.00 | 0.600 0.233 0.771 | 0.64 | H18 | 0.70 |
| H42 | 1.00 | 0.600 0.100 0.929 | 0.59 | H27 | 0.87 |
| H20 | 1.00 | 0.700 0.533 0.888 | 0.48 | H5 | 0.75 |
| H18 | 1.00 | 0.500 0.133 0.771 | 0.48 | H14 | 0.71 |
| H27 | 1.00 | 0.500 0.100 0.942 | 0.49 | H42 | 0.57 |
| H25 | 1.00 | 0.500 0.533 0.662 | 0.46 | H1 | 0.48 |
| H1 | 1.00 | 0.500 0.533 0.667 | 0.46 | H25 | 0.55 |

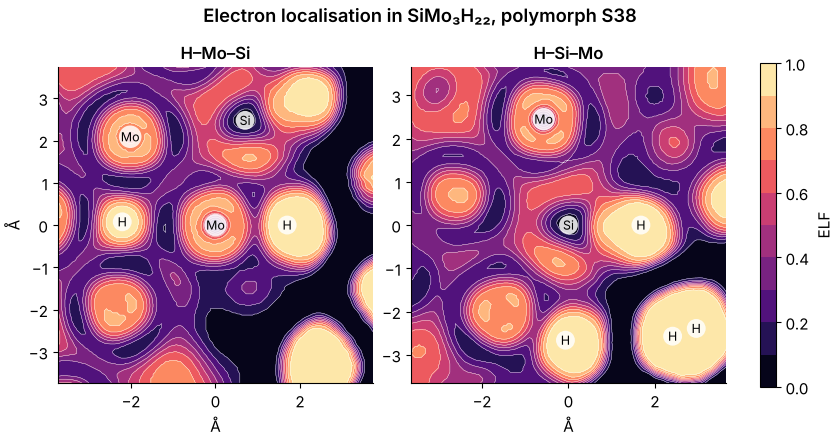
The electron localisation function of the valence electrons in planes through H–Mo–Si and H–Si–Mo. Atoms within 0.35 Å of a plane are labelled, and values inside their cores mean nothing. Any specks or ragged edges where the density is low are numerical noise.

VASP averages an electron's electrostatic energy in the smooth density over a small sphere round each nucleus. Between atoms of one element, a lower energy tends to bind the core electrons more tightly. It isn't a core level, which also feels exchange and correlation, and the true shape of the atom's own shells inside its sphere. So calculated core levels can split by more or less. These are VASP's values in eV, with the atoms in order of atomic number.

```
 average (electrostatic) potential at core
       1 -36.1544       2 -36.3465       3 -36.1016       4 -36.3473       5 -36.1844
       6 -36.2262       7 -36.4549       8 -36.3592       9 -36.1629      10 -36.2582
      11 -36.2066      12 -36.1362      13 -36.3380      14 -36.1410      15 -36.2655
      16 -36.1621      17 -36.2566      18 -36.1438      19 -36.2663      20 -36.1849
      21 -36.2286      22 -36.2061      23 -37.1939      24 -37.0094      25 -36.1645
      26 -37.1362      27 -36.1661      28 -36.2267      29 -36.1008      30 -38.1523
      31 -36.1626      32 -36.2281      33 -36.1928      34 -38.0404      35 -35.7100
      36 -36.1859      37 -36.2314      38 -36.1647      39 -36.2258      40 -36.1808
      41 -36.2344      42 -36.1657      43 -36.2255      44 -36.1914      45 -92.8029
      46 -92.3524      47-113.4792      48-113.3527      49-113.4779      50-113.4246
      51-113.5620      52-113.2039
```

| Site | Energy at the core (eV) | Below the element's mean (eV) | Madelung potential of the Bader charges (V) | Of the nominal charges (V) |
| --- | --- | --- | --- | --- |
| Si1 | -92.803 | +0.23 | +4.86 | +993.24 |
| Si2 | -92.352 | -0.23 | +15.78 | +1272.63 |
| Mo1 | -113.479 | +0.06 | -4.27 | +940.17 |
| Mo2 | -113.353 | -0.06 | +9.18 | +1259.36 |
| Mo3 | -113.478 | +0.06 | +0.98 | +1066.53 |
| Mo4 | -113.425 | +0.01 | -0.15 | +972.92 |
| Mo5 | -113.562 | +0.15 | +6.88 | +1247.32 |
| Mo6 | -113.204 | -0.21 | +9.12 | +1219.39 |
| H1 | -36.154 | -0.20 | -3.01 | +322.73 |
| H2 | -36.346 | 0.00 | -2.85 | +342.05 |
| H3 | -36.102 | -0.25 | -3.03 | -77.20 |
| H4 | -36.347 | 0.00 | -2.55 | +192.91 |
| H5 | -36.184 | -0.17 | -2.92 | -808.01 |
| H6 | -36.226 | -0.12 | -2.92 | -650.60 |
| H7 | -36.455 | +0.10 | +4.60 | +845.16 |
| H8 | -36.359 | +0.01 | -2.27 | +348.80 |
| H9 | -36.163 | -0.19 | -2.67 | -664.05 |
| H10 | -36.258 | -0.09 | -2.84 | -488.16 |
| H11 | -36.207 | -0.14 | – | -895.77 |
| H12 | -36.136 | -0.21 | +5.37 | +794.58 |
| H13 | -36.338 | -0.01 | -2.75 | +85.58 |
| H14 | -36.141 | -0.21 | -2.75 | -312.13 |
| H15 | -36.266 | -0.08 | -2.62 | -355.69 |
| H16 | -36.162 | -0.19 | -3.01 | -706.36 |
| H17 | -36.257 | -0.09 | -2.71 | -545.19 |
| H18 | -36.144 | -0.21 | -2.98 | -384.91 |
| H19 | -36.266 | -0.08 | -2.85 | -295.87 |
| H20 | -36.185 | -0.17 | -2.73 | -777.74 |
| H21 | -36.229 | -0.12 | -2.71 | -693.77 |
| H22 | -36.206 | -0.14 | – | -901.51 |
| H23 | -37.194 | +0.84 | +7.48 | +939.43 |
| H24 | -37.009 | +0.66 | +6.25 | +870.64 |
| H25 | -36.164 | -0.19 | -2.65 | +393.36 |
| H26 | -37.136 | +0.79 | +7.07 | +818.82 |
| H27 | -36.166 | -0.18 | -2.56 | -872.95 |
| H28 | -36.227 | -0.12 | -2.84 | -847.82 |
| H29 | -36.101 | -0.25 | -2.69 | -163.03 |
| H30 | -38.152 | +1.80 | +17.35 | +1324.34 |
| H31 | -36.163 | -0.19 | -2.74 | -568.89 |
| H32 | -36.228 | -0.12 | -2.53 | -793.96 |
| H33 | -36.193 | -0.16 | -3.13 | -901.13 |
| H34 | -38.040 | +1.69 | +11.74 | +1112.74 |
| H35 | -35.710 | -0.64 | +3.57 | +718.78 |
| H36 | -36.186 | -0.16 | -2.79 | +180.31 |
| H37 | -36.231 | -0.12 | -2.92 | -85.86 |
| H38 | -36.165 | -0.19 | -2.98 | -517.11 |
| H39 | -36.226 | -0.12 | -3.20 | -763.39 |
| H40 | -36.181 | -0.17 | -2.93 | +83.55 |
| H41 | -36.234 | -0.12 | -2.47 | -161.32 |
| H42 | -36.166 | -0.18 | -3.08 | -854.30 |
| H43 | -36.225 | -0.12 | -2.95 | -868.13 |
| H44 | -36.191 | -0.16 | -2.63 | -894.55 |

The Madelung potentials are Ewald sums over point charges at the other nuclei. A higher one binds electrons more tightly, but it leaves out the atom's own charge and the shapes of its neighbours, so it need not follow small shifts. Their energy, E = ½ Σ qV, is -0.25 eV per atom with the Bader charges and 545.90 with the nominal ones.

## Elastic constants of SiMo3H22, polymorph S38

The elastic tensor says how hard the crystal is to deform in each way, and so whether it is mechanically stable, how stiff a polycrystal or a film of it would be, and how fast sound travels in it. It is found here by straining the cell a little, relaxing the atoms and reading the stress.

### The set-up

The calculations are in VASP, with the projector augmented-wave method, plane waves up to 600 eV and r²SCAN+rVV10. The cell has 52 atoms, and its k-mesh is 14×9×1, centred on Γ. Since it is treated as a metal, as this cell has no gap at rest in this functional without spin polarisation, the levels are filled by linear tetrahedra, without Blöchl's correction and ignoring SIGMA, and the strains are twice the usual ones. Both lessen the swing of the shear constants with the mesh. There is no spin polarisation or spin–orbit coupling. Every distorted cell keeps that mesh and the same Fourier grids, of which the finer is 48×80×576, so that the errors of the grids cancel between cells. VASP calculates one fixed geometry at a time, which is called a point, and a quasi-Newton optimiser outside it moves the atoms between points, with a first guess at the curvatures that it corrects as it goes. The first point of a run starts from rough orbitals in PBE.

These settings move the minimum a little, so the cell was relaxed again, from where an earlier relaxation had ended, and then the atoms alone. The points' volumes were 566.10, 558.28, 565.47, 565.24, 566.08, 565.91, 565.91, 565.91, 565.91, 565.91, 565.91, 565.91, 565.91, 565.91, 565.91, 565.91, 565.91, 565.91, 565.91 and 565.91 Å³. A soft crystal's stress depends strongly on where its atoms sit, so the limit on forces is 3 meV/Å, or 6 after eight points. VASP's input for the last of these points was:

```
ENCUT = 600
PREC = Normal
LASPH = True
GGA_COMPAT = False
LMAXMIX = 6
LREAL = False
ISIF = 2
ALGO = Normal
EDIFF = 2.6e-06
NELM = 100
NELMIN = 14
NBANDS = 115
ISMEAR = -4
SIGMA = 0.03
NGXF = 48
NGYF = 80
NGZF = 576
NGX = 20
NGY = 32
NGZ = 240
AMIX = 0.4
AMIX_MAG = 0.6
BMIX_MAG = 0.3
AMIN = 0.1
METAGGA = R2SCAN
LUSE_VDW = True
IVDW_NL = 2
BPARAM = 11.95
CPARAM = 0.0093
```

At the first point the electrons settled in these cycles, whose columns are the step, the energy in eV, its change, the change of the band energy, the number of evaluations, and the residuals of the orbitals and of the density:

```
DAV:   1    -0.327764256251E+03   -0.32776E+03   -0.74272E+00 19500   0.125E+01    0.584E+00
DAV:   2    -0.336254205544E+03   -0.84899E+01   -0.10242E+02 26100   0.231E+01    0.165E+01
DAV:   3    -0.326569733965E+03    0.96845E+01   -0.10665E+02 27885   0.169E+01    0.456E+00
DAV:   4    -0.326754792787E+03   -0.18506E+00   -0.58810E+00 25425   0.643E+00    0.175E+00
DAV:   5    -0.326827048387E+03   -0.72256E-01   -0.31437E-01 22860   0.220E+00    0.130E+00
DAV:   6    -0.326837289465E+03   -0.10241E-01   -0.14760E-01 25785   0.188E+00    0.987E-01
DAV:   7    -0.326827135029E+03    0.10154E-01   -0.16501E-01 25920   0.196E+00    0.530E-01
DAV:   8    -0.326824803432E+03    0.23316E-02   -0.53211E-02 25815   0.101E+00    0.297E-01
DAV:   9    -0.326823339982E+03    0.14634E-02   -0.10293E-02 25845   0.540E-01    0.941E-02
DAV:  10    -0.326823541923E+03   -0.20194E-03   -0.10135E-03 24150   0.141E-01    0.426E-02
DAV:  11    -0.326823549842E+03   -0.79186E-05   -0.28027E-04 26715   0.852E-02    0.324E-02
DAV:  12    -0.326823543477E+03    0.63651E-05   -0.15575E-04 25845   0.660E-02    0.198E-02
DAV:  13    -0.326823539975E+03    0.35016E-05   -0.32469E-05 20745   0.324E-02    0.748E-03
DAV:  14    -0.326823537558E+03    0.24170E-05   -0.67463E-06 17280   0.159E-02
```

For each point the next listing has VASP's last cycle, its energy in eV and its stress, and then the largest force. The stress is in kbar, in the order xx, yy, zz, xy, yz, zx, and is positive in compression. Below, stresses are multiplied by −0.1, to be in GPa and positive in tension, and are put in the order xx, yy, zz, yz, xz, xy.

```
point 1
DAV:  14    -0.326823537558E+03    0.24170E-05   -0.67463E-06 17280   0.159E-02
   1 F= -.32682354E+03 E0= -.32682354E+03  d E =0.000000E+00
  in kB      -5.02912    -4.60386    -4.75757    -0.00996     0.29691     0.02165
  largest force 43.4 meV/Å
point 2
DAV:  12    -0.326821216727E+03    0.42984E-06   -0.21018E-05 22950   0.208E-02
   1 F= -.32682122E+03 E0= -.32682122E+03  d E =0.000000E+00
  in kB      -2.79120    -2.29512    -3.20759    -0.01638     0.27737     0.03045
  largest force 51.2 meV/Å
point 3
DAV:  13    -0.326823725099E+03    0.24333E-06   -0.75681E-06 17550   0.145E-02
   1 F= -.32682373E+03 E0= -.32682373E+03  d E =0.000000E+00
  in kB      -5.20532    -4.50989    -4.55301    -0.01025     0.36004     0.00699
  largest force 80.3 meV/Å
point 4
DAV:  10    -0.326824133628E+03   -0.16366E-05   -0.81123E-06 13785   0.165E-02
   1 F= -.32682413E+03 E0= -.32682413E+03  d E =0.000000E+00
  in kB      -4.82739    -4.61442    -4.73091     0.00039     0.01083    -0.01711
  largest force 52.4 meV/Å
point 5
DAV:   9    -0.326824311086E+03    0.14503E-05   -0.79306E-06 12990   0.177E-02
   1 F= -.32682431E+03 E0= -.32682431E+03  d E =0.000000E+00
  in kB      -4.77251    -4.82797    -4.83200     0.00938     0.03965    -0.00358
  largest force 15.1 meV/Å
point 6
DAV:   9    -0.326824464697E+03    0.54070E-06   -0.44949E-06 10590   0.144E-02
   1 F= -.32682446E+03 E0= -.32682446E+03  d E =0.000000E+00
  in kB      -4.88384    -4.83590    -4.86006    -0.00179     0.01002    -0.00428
  largest force 10.7 meV/Å
point 7
DAV:   5    -0.326824465716E+03    0.41280E-07   -0.19110E-06 10560   0.946E-03
   1 F= -.32682447E+03 E0= -.32682447E+03  d E =0.000000E+00
  in kB      -4.83535    -4.79670    -4.83800    -0.00136     0.00173    -0.00439
  largest force 10.5 meV/Å
point 8
DAV:   8    -0.326824413291E+03   -0.88903E-06   -0.54739E-06 11880   0.119E-02
   1 F= -.32682441E+03 E0= -.32682441E+03  d E =0.000000E+00
  in kB      -4.70353    -4.77390    -4.80252     0.00904    -0.05835    -0.01050
  largest force 30.5 meV/Å
point 9
DAV:   8    -0.326824505721E+03    0.16683E-05   -0.13768E-05 12675   0.220E-02
   1 F= -.32682451E+03 E0= -.32682451E+03  d E =0.000000E+00
  in kB      -4.75780    -4.70431    -4.68557     0.01500     0.04827    -0.00979
  largest force 14.6 meV/Å
point 10
DAV:   8    -0.326824578572E+03    0.16229E-07   -0.18030E-05 17085   0.225E-02
   1 F= -.32682458E+03 E0= -.32682458E+03  d E =0.000000E+00
  in kB      -4.80687    -4.71979    -4.73378     0.00458     0.01747    -0.01240
  largest force 13.0 meV/Å
point 11
DAV:  14    -0.326824711485E+03    0.45710E-06   -0.54161E-07 12690   0.718E-03
   1 F= -.32682471E+03 E0= -.32682471E+03  d E =0.000000E+00
  in kB      -4.86516    -4.80041    -4.84523    -0.00001    -0.06856    -0.02914
  largest force 20.6 meV/Å
point 12
DAV:  14    -0.326824865711E+03    0.19990E-06   -0.38257E-07 11850   0.560E-03
   1 F= -.32682487E+03 E0= -.32682487E+03  d E =0.000000E+00
  in kB      -4.85557    -4.82096    -4.89470     0.00357    -0.12646    -0.00686
  largest force 8.6 meV/Å
point 13
DAV:  14    -0.326824958400E+03    0.12947E-06   -0.25804E-07 10635   0.511E-03
   1 F= -.32682496E+03 E0= -.32682496E+03  d E =0.000000E+00
  in kB      -4.81993    -4.80457    -4.83719     0.02184    -0.08182    -0.01483
  largest force 5.6 meV/Å
point 14
DAV:  14    -0.326825048740E+03    0.79530E-07   -0.37364E-07 10980   0.476E-03
   1 F= -.32682505E+03 E0= -.32682505E+03  d E =0.000000E+00
  in kB      -4.78709    -4.77272    -4.80928     0.02214    -0.04999    -0.02494
  largest force 11.0 meV/Å
point 15
DAV:  14    -0.326825126066E+03    0.14691E-06   -0.87508E-07 11055   0.684E-03
   1 F= -.32682513E+03 E0= -.32682513E+03  d E =0.000000E+00
  in kB      -4.77057    -4.79419    -4.81755     0.03285     0.00440    -0.05125
  largest force 17.6 meV/Å
point 16
DAV:  14    -0.326825174094E+03    0.15010E-06   -0.97700E-07 10965   0.664E-03
   1 F= -.32682517E+03 E0= -.32682517E+03  d E =0.000000E+00
  in kB      -4.79621    -4.80990    -4.85656     0.03027     0.05142    -0.06825
  largest force 15.8 meV/Å
point 17
DAV:  14    -0.326825209648E+03    0.26183E-07   -0.76267E-07 10665   0.518E-03
   1 F= -.32682521E+03 E0= -.32682521E+03  d E =0.000000E+00
  in kB      -4.82958    -4.84367    -4.87855     0.04733     0.08728    -0.06491
  largest force 9.1 meV/Å
point 18
DAV:  14    -0.326825223458E+03    0.16327E-07   -0.82372E-07 10680   0.518E-03
   1 F= -.32682522E+03 E0= -.32682522E+03  d E =0.000000E+00
  in kB      -4.84656    -4.83191    -4.87749     0.03150     0.06858    -0.05123
  largest force 16.6 meV/Å
point 19
DAV:  14    -0.326825235852E+03   -0.22517E-07   -0.44280E-07 10560   0.496E-03
   1 F= -.32682524E+03 E0= -.32682524E+03  d E =0.000000E+00
  in kB      -4.87545    -4.88377    -4.92546     0.05068     0.02953    -0.05418
  largest force 5.5 meV/Å
point 20
DAV:  14    -0.326825235833E+03   -0.98953E-09   -0.39363E-09  8805   0.402E-04
   1 F= -.32682524E+03 E0= -.32682524E+03  d E =0.000000E+00
  in kB      -4.87424    -4.88336    -4.92531     0.05177     0.02990    -0.05324
  largest force 6.0 meV/Å
```

The last point's cell, and its atoms' positions in Å and forces in eV/Å, follow. The atoms are in the order 44 H, 2 Si and 6 Mo.

```
  volume of cell :      565.91
      direct lattice vectors                 reciprocal lattice vectors
    -3.112337164  0.000028430 -0.000263471    -0.321304186 -0.104102004  0.015181149
     1.556352264 -4.803987521 -0.002781650    -0.000002311 -0.208163956  0.004835203
     1.503504594  0.879153869 37.849834834    -0.000002237 -0.000016023  0.026420656

 POSITION                                       TOTAL-FORCE (eV/Angst)
 -----------------------------------------------------------------------------------
      0.21715     -2.42815     25.25381        -0.001078      0.001695     -0.000550
     -1.62503      0.04088     12.35743        -0.000100     -0.000974      0.000368
      1.66559     -2.28817     27.51204         0.000096      0.000899     -0.000907
     -1.34415     -2.30887     11.54935         0.001038      0.000033      0.001110
     -0.00881     -2.33645     34.15484        -0.000381     -0.000320      0.000116
      0.26808     -2.87907      5.37041         0.000100     -0.000735      0.000261
     -1.48777     -1.19706     22.88758         0.000587      0.001458      0.001505
      0.15692     -4.05594     12.41217         0.000949      0.001058      0.000199
     -1.41570     -0.21028     32.16889        -0.000293      0.000014      0.000157
     -1.61549     -0.20854      6.97434         0.000805     -0.000908     -0.001080
      1.57270     -1.59082     36.58657        -0.000086     -0.000162      0.000216
      0.06946      0.40954     23.16204         0.000459      0.002065      0.000559
     -1.75304     -2.06614     10.97686        -0.000189      0.000221     -0.000247
      0.24782     -0.55895     29.08071         0.000479      0.000048     -0.000066
     -0.17783     -2.41456      8.05758        -0.000872      0.000833     -0.000409
     -1.30668      0.32376     32.67425        -0.000079      0.000370     -0.000143
     -1.29488     -0.62594      6.44891        -0.000873      0.000746      0.001220
      0.02724     -0.11317     29.63356        -0.000623      0.000182      0.000413
      0.22274     -2.83553      8.52129         0.000898     -0.000854      0.000946
      0.39980     -1.98074     33.64549         0.000060      0.000542     -0.000663
      0.08878     -2.37283      4.85675        -0.000249      0.000186     -0.000250
      1.97745     -1.95605     37.09219        -0.000352      0.000128     -0.000516
      0.06944     -2.53805     22.45340         0.000732      0.001979     -0.000105
     -1.48619     -1.31447     14.75538         0.000553     -0.000254      0.000543
     -0.09784     -1.82484     24.95118         0.001662     -0.001428      0.000756
      0.06853     -0.13651     14.52231         0.000404     -0.000288      0.000437
      0.13545      0.69377     35.62852         0.000884     -0.003598     -0.004246
     -1.46336     -2.46946      2.31581        -0.000091      0.000031     -0.000273
      1.65274     -2.78671     28.06333         0.000503     -0.000347      0.001035
      0.07032     -1.00001     17.77132         0.000568     -0.000808     -0.000647
      1.90409     -2.73343     31.19956         0.000287      0.000192     -0.000046
     -0.05533     -0.23188      3.40815        -0.000449     -0.000615     -0.000133
     -2.90289     -0.31600      0.18884        -0.000268     -0.000601     -0.000377
      0.06890     -0.67752     21.53456         0.000612      0.001764     -0.000093
      0.06987     -2.19639     14.05581         0.000592      0.000139     -0.000064
     -1.69436     -0.07881     26.03623         0.000419      0.000197     -0.000248
      0.16583      0.21507      9.97725         0.001023      0.000811      0.000957
      1.50749     -2.32937     30.71757        -0.000188      0.000234      0.000077
     -1.20502     -4.66273      3.90348         0.000501      0.000447      0.000169
     -1.27868      0.22635     26.57290         0.000217      0.000162      0.000004
     -0.09665     -0.25879      9.46803        -0.000344     -0.000806     -0.000257
      0.26069      0.17950     35.10642        -0.001348      0.003882      0.003662
     -1.17533     -2.04791      1.77523        -0.000090     -0.000213      0.000713
     -1.17474     -4.60564      0.69428        -0.000372      0.000531      0.000900
      1.62650     -3.68417     15.63023         0.000620      0.000368      0.000828
      0.07018     -3.25448     19.73086         0.000162     -0.001247      0.001342
     -1.48647      0.43791     22.06853        -0.000594     -0.000924     -0.001920
     -1.48595     -2.31752     18.03343        -0.001533     -0.002495     -0.005182
      1.62583     -2.22403     21.32765        -0.001418     -0.004744     -0.000341
      0.06991     -1.63532     15.65719        -0.000642     -0.001414      0.002443
      0.07077     -0.43904     19.67869        -0.000972      0.003462     -0.002563
     -1.48587      0.29656     17.43241        -0.001726     -0.000944      0.000390
 -----------------------------------------------------------------------------------
    total drift:                               -0.000021     -0.000022      0.000078
```

This is the unstrained structure of polymorph S38. Reduced by its symmetry, with the conventional cell in Å and degrees and one atom of each site, it is:

```
P1; a 3.112, b 5.050, c 37.890, α 88.0, β 87.7, γ 72.1
Si 0.744 0.158 0.413
Si 0.157 0.227 0.521
Mo 0.249 0.984 0.583
Mo 0.577 0.430 0.476
Mo 0.533 0.434 0.564
Mo 0.031 0.584 0.414
Mo 0.865 0.813 0.520
Mo 0.311 0.977 0.461
H 0.061 0.372 0.667
H 0.346 0.949 0.326
H 0.489 0.391 0.727
H 0.689 0.464 0.305
H 0.887 0.348 0.902
H 0.330 0.375 0.142
H 0.410 0.640 0.605
H 0.344 0.096 0.328
H 0.234 0.801 0.850
H 0.430 0.923 0.184
H 0.292 0.492 0.967
H 0.740 0.973 0.612
H 0.538 0.517 0.290
H 0.837 0.743 0.768
H 0.111 0.458 0.213
H 0.208 0.909 0.863
H 0.582 0.839 0.170
H 0.714 0.833 0.783
H 0.278 0.369 0.225
H 0.986 0.425 0.889
H 0.225 0.483 0.128
H 0.455 0.413 0.980
H 0.054 0.363 0.593
H 0.507 0.655 0.390
H 0.900 0.499 0.659
H 0.886 0.901 0.384
H 0.603 0.972 0.941
H 0.763 0.475 0.061
H 0.531 0.284 0.741
H 0.943 0.706 0.470
H 0.573 0.280 0.824
H 0.971 0.935 0.090
H 0.098 0.933 0.005
H 0.870 0.755 0.569
H 0.106 0.475 0.371
H 0.194 0.858 0.688
H 0.928 0.997 0.264
H 0.409 0.367 0.812
H 0.058 0.011 0.103
H 0.291 0.919 0.702
H 0.898 0.900 0.250
H 0.702 0.868 0.928
H 0.817 0.565 0.047
H 0.095 0.038 0.018
Si has 0 or 1 H at 1.68 Å; Mo has 2 to 6 H at 1.70–2.20 Å; H–H contacts of 0.74 Å; Si–Mo contacts of 2.46–2.52 Å; Mo–Mo contacts of 2.68–2.92 Å.
```

Tensors and directions refer to the frame that has x along a and y in the plane of a and b. In it the conventional cell's vectors, in Å, are:

```
a = 3.1123 0.0000 0.0003
b = 1.5560 4.8040 0.0030
c = 1.5035 0.8792 37.8498
```

### The strained cells

Hooke's law in Voigt's notation is σ = C ε, where the indices 1 to 6 stand for xx, yy, zz, yz, xz and xy, and a shear is the engineering strain, twice the tensor's entry. The symmetry of this cell leaves 21 independent constants. Each strain gives six stresses, and 6 strains fix them all. Each is taken with both signs, and half the difference of the two stresses is used, which cancels the stress at rest and the term of second order. In each run the first point has the atoms carried along by the strain, and the later ones relax them at a fixed cell. The last geometry is calculated again, from its own orbitals, since the stress settles later than the energy. The forces' change between such repeats is their noise, and can take them a little over the limit.

Strain 1 is ε₄ = 3%.

```
point 1
DAV:  14    -0.326753214164E+03    0.22020E-05   -0.10215E-05 19065   0.191E-02
   1 F= -.32675321E+03 E0= -.32675321E+03  d E =0.000000E+00
  in kB      -3.06569    -4.57847    -6.03442    -0.83213   -13.68651     0.22946
  largest force 409.8 meV/Å
point 2
DAV:  13    -0.326816183267E+03    0.47265E-07   -0.23071E-05 22095   0.276E-02
   1 F= -.32681618E+03 E0= -.32681618E+03  d E =0.000000E+00
  in kB      -4.44779    -4.79860    -3.96526    -0.00278    -0.23409    -0.00994
  largest force 119.7 meV/Å
point 3
DAV:  12    -0.326818575010E+03   -0.70382E-07   -0.45140E-06 10560   0.120E-02
   1 F= -.32681858E+03 E0= -.32681858E+03  d E =0.000000E+00
  in kB      -4.68266    -4.89828    -4.89890     0.06795    -1.24683    -0.07405
  largest force 57.6 meV/Å
point 4
DAV:   8    -0.326819152997E+03   -0.19088E-05   -0.17306E-05 22230   0.195E-02
   1 F= -.32681915E+03 E0= -.32681915E+03  d E =0.000000E+00
  in kB      -4.70287    -4.99797    -4.89344     0.01409    -1.24489    -0.06069
  largest force 52.0 meV/Å
point 5
DAV:  14    -0.326819213972E+03    0.60863E-08   -0.10745E-07 10380   0.183E-03
   1 F= -.32681921E+03 E0= -.32681921E+03  d E =0.000000E+00
  in kB      -4.68694    -4.84348    -4.86967     0.08010    -1.14652    -0.05422
  largest force 56.8 meV/Å
point 6
DAV:  14    -0.326819418197E+03    0.48713E-08   -0.91301E-08 10530   0.193E-03
   1 F= -.32681942E+03 E0= -.32681942E+03  d E =0.000000E+00
  in kB      -4.72533    -5.03654    -4.84157     0.01017    -1.03546    -0.05121
  largest force 46.9 meV/Å
point 7
DAV:  14    -0.326819553216E+03    0.14303E-07   -0.10661E-07 10425   0.205E-03
   1 F= -.32681955E+03 E0= -.32681955E+03  d E =0.000000E+00
  in kB      -4.71814    -4.91522    -4.87416     0.03388    -1.05621    -0.05679
  largest force 21.3 meV/Å
point 8
DAV:  14    -0.326819636588E+03    0.35616E-08   -0.82403E-08 10560   0.204E-03
   1 F= -.32681964E+03 E0= -.32681964E+03  d E =0.000000E+00
  in kB      -4.72045    -4.90756    -4.90920     0.04862    -1.07939    -0.05958
  largest force 7.5 meV/Å
point 9
DAV:  14    -0.326819687396E+03    0.93587E-08   -0.99853E-08 10560   0.213E-03
   1 F= -.32681969E+03 E0= -.32681969E+03  d E =0.000000E+00
  in kB      -4.74068    -4.89982    -4.89825     0.04376    -1.08203    -0.05869
  largest force 8.3 meV/Å
point 10
DAV:  14    -0.326819726243E+03    0.26146E-07   -0.44447E-08 10590   0.164E-03
   1 F= -.32681973E+03 E0= -.32681973E+03  d E =0.000000E+00
  in kB      -4.71017    -4.87202    -4.87010     0.04385    -1.07056    -0.05187
  largest force 5.0 meV/Å
point 11
DAV:  14    -0.326819726232E+03   -0.72760E-10   -0.33823E-10  8790   0.179E-04
   1 F= -.32681973E+03 E0= -.32681973E+03  d E =0.000000E+00
  in kB      -4.71008    -4.87211    -4.87065     0.04381    -1.07048    -0.05195
  largest force 4.9 meV/Å
```

The last point's cell, positions and forces are:

```
  volume of cell :      565.78
      direct lattice vectors                 reciprocal lattice vectors
    -3.112337200  0.000024400 -0.000263100    -0.321304180 -0.104353202  0.016746447
     1.556352300 -4.804029200 -0.074841400    -0.000002306 -0.208283348  0.007959453
     1.503504600  1.446901400 37.863022100    -0.000002237 -0.000412425  0.026426842

 POSITION                                       TOTAL-FORCE (eV/Angst)
 -----------------------------------------------------------------------------------
      0.21248     -2.09687     25.23607        -0.000298      0.000052      0.000042
     -1.64060      0.31808     12.38956        -0.001656     -0.004629      0.000142
      1.68369     -1.91040     27.47914        -0.000011     -0.000098      0.000091
     -1.31002     -2.03974     11.53855        -0.001146      0.000712     -0.001349
     -0.03074     -1.83188     34.10286        -0.000374     -0.000314      0.000324
      0.27075     -2.81617      5.33824        -0.000228      0.000469      0.000062
     -1.48837     -0.97644     22.86094         0.000078     -0.000571      0.000089
      0.20289     -3.79965     12.29148         0.001625      0.004043      0.000027
     -1.43565      0.27604     32.17091         0.000014      0.000484      0.000436
     -1.62873     -0.09664      6.98547         0.000474     -0.000023     -0.000176
      1.54794     -1.04812     36.55180        -0.000342      0.000161     -0.000435
      0.06852      0.62903     23.16099         0.000120     -0.000247     -0.000254
     -1.74039     -1.82217     10.97167         0.001189     -0.001492      0.001205
      0.26751     -0.13096     29.08231        -0.000230      0.000587      0.000628
     -0.15648     -2.24760      8.04785         0.000087     -0.000439      0.000982
     -1.31488      0.81626     32.66700        -0.000225     -0.001006     -0.000609
     -1.32183     -0.51587      6.45338        -0.000005      0.000709      0.000531
      0.02638      0.29884     29.63933         0.000218     -0.000729     -0.000890
      0.25890     -2.66662      8.50016        -0.000032      0.000421     -0.000390
      0.38453     -1.46603     33.60630         0.000153     -0.000163     -0.000296
      0.08969     -2.30788      4.82729        -0.000024      0.000387      0.000089
      1.96057     -1.41978     37.04615         0.000121     -0.000140      0.000544
      0.06831     -2.31167     22.41028        -0.000043     -0.000810     -0.000315
     -1.48722     -0.98279     14.73185         0.000040      0.000198      0.000016
     -0.07140     -1.49541     24.90100         0.000543      0.000510      0.000021
      0.06739      0.19874     14.51564        -0.000035      0.000616     -0.000251
      0.11831      1.22195     35.61604        -0.000034     -0.000538     -0.000413
     -1.46717     -2.45823      2.28286        -0.000436      0.000358      0.000201
      1.67402     -2.40303     28.03576         0.000156      0.000344     -0.000038
      0.06889     -0.71095     17.74993         0.000065      0.000248     -0.000397
      1.90749     -2.26517     31.16655         0.000026      0.000181     -0.000233
     -0.07838     -0.18934      3.41278        -0.000016      0.000426     -0.000008
     -2.92236     -0.33095      0.18262         0.000013      0.000190      0.000135
      0.06827     -0.43617     21.51751         0.000126      0.000102     -0.000616
      0.06909     -1.85937     14.01918         0.000032      0.000465     -0.000068
     -1.67242      0.26096     26.03433         0.000210      0.000588      0.000442
      1.77008     -4.39194      9.89976         0.000067     -0.001165     -0.000913
      1.50143     -1.86284     30.69111        -0.000219     -0.000670      0.000117
     -1.22853     -4.61589      3.83322        -0.000106      0.000309      0.000006
     -1.26752      0.57054     26.57676        -0.000121     -0.000041     -0.000291
     -0.09260     -0.06262      9.49119         0.000038      0.000674      0.001267
      0.23439      0.70322     35.09642        -0.000202      0.000359      0.000497
     -1.16824     -2.03299      1.75124        -0.000036      0.000099     -0.000272
     -1.20324     -4.62149      0.61989        -0.000159     -0.000021     -0.000257
      1.62520     -3.36488     15.56905         0.000048     -0.000301     -0.000217
      0.06869     -2.99116     19.67662         0.000081      0.000809      0.000431
     -1.48755      0.67056     22.06773         0.000106     -0.001308     -0.000623
     -1.48752     -2.03217     17.99239        -0.000067      0.000198      0.001693
      1.62454     -1.98179     21.28778        -0.000139      0.004058      0.000062
      0.06878     -1.31737     15.62798         0.000057     -0.000370      0.000259
      0.06907     -0.17483     19.66424         0.000111     -0.004067      0.000923
     -1.48747      0.59115     17.43113         0.000385      0.000387     -0.001949
 -----------------------------------------------------------------------------------
    total drift:                               -0.000132     -0.000101      0.000265
```

Strain 1 reversed is ε₄ = −3%.

```
point 1
DAV:  14    -0.326753686064E+03    0.14169E-05   -0.59659E-06 17325   0.127E-02
   1 F= -.32675369E+03 E0= -.32675369E+03  d E =0.000000E+00
  in kB      -6.23353    -4.00333    -2.78449     0.93235    13.34669    -0.30007
  largest force 402.4 meV/Å
point 2
DAV:  13    -0.326814657249E+03   -0.15503E-05   -0.67446E-06 13500   0.148E-02
   1 F= -.32681466E+03 E0= -.32681466E+03  d E =0.000000E+00
  in kB      -4.76132    -4.71819    -4.82969     0.05197     0.87866    -0.00781
  largest force 151.3 meV/Å
point 3
DAV:  12    -0.326816308048E+03   -0.87695E-06   -0.74160E-06 13245   0.137E-02
   1 F= -.32681631E+03 E0= -.32681631E+03  d E =0.000000E+00
  in kB      -5.01561    -4.79468    -4.70474    -0.02238     0.84349    -0.04012
  largest force 138.7 meV/Å
point 4
DAV:  11    -0.326819213112E+03    0.11938E-06   -0.61689E-06 11250   0.147E-02
   1 F= -.32681921E+03 E0= -.32681921E+03  d E =0.000000E+00
  in kB      -5.09690    -4.89805    -5.01121     0.05235     1.39437    -0.06622
  largest force 28.7 meV/Å
point 5
DAV:  14    -0.326819301202E+03    0.29549E-07   -0.32720E-07 10560   0.329E-03
   1 F= -.32681930E+03 E0= -.32681930E+03  d E =0.000000E+00
  in kB      -4.94467    -4.93689    -4.81563     0.06965     1.11008    -0.04735
  largest force 38.4 meV/Å
point 6
DAV:  14    -0.326819585454E+03   -0.30695E-07   -0.13599E-07 10560   0.226E-03
   1 F= -.32681959E+03 E0= -.32681959E+03  d E =0.000000E+00
  in kB      -4.92937    -4.76510    -4.79781     0.05390     1.01401    -0.04227
  largest force 10.5 meV/Å
point 7
DAV:  14    -0.326819712942E+03   -0.11845E-07   -0.93072E-08 10290   0.198E-03
   1 F= -.32681971E+03 E0= -.32681971E+03  d E =0.000000E+00
  in kB      -4.97494    -4.80446    -4.82941     0.05187     1.04209    -0.04659
  largest force 13.3 meV/Å
point 8
DAV:  14    -0.326819870041E+03   -0.11936E-07   -0.10096E-07 10560   0.266E-03
   1 F= -.32681987E+03 E0= -.32681987E+03  d E =0.000000E+00
  in kB      -4.97865    -4.78547    -4.84992     0.05443     1.05940    -0.04395
  largest force 10.2 meV/Å
point 9
DAV:  14    -0.326819953150E+03    0.34015E-09   -0.11390E-07 10560   0.195E-03
   1 F= -.32681995E+03 E0= -.32681995E+03  d E =0.000000E+00
  in kB      -4.97317    -4.88786    -4.86164     0.03856     1.02697    -0.05033
  largest force 29.1 meV/Å
point 10
DAV:  14    -0.326819999857E+03   -0.11332E-08   -0.32450E-08 10485   0.124E-03
   1 F= -.32682000E+03 E0= -.32682000E+03  d E =0.000000E+00
  in kB      -4.94837    -4.75067    -4.84540     0.06456     1.03858    -0.04061
  largest force 42.0 meV/Å
point 11
DAV:  14    -0.326820054984E+03    0.37217E-08   -0.53794E-08 10560   0.159E-03
   1 F= -.32682005E+03 E0= -.32682005E+03  d E =0.000000E+00
  in kB      -4.93055    -4.77304    -4.82385     0.04424     0.99911    -0.03610
  largest force 16.5 meV/Å
point 12
DAV:  14    -0.326820112089E+03    0.52769E-08   -0.41767E-08 10560   0.149E-03
   1 F= -.32682011E+03 E0= -.32682011E+03  d E =0.000000E+00
  in kB      -4.92621    -4.84427    -4.81091     0.04420     0.97786    -0.04382
  largest force 13.4 meV/Å
point 13
DAV:  14    -0.326820144294E+03   -0.15496E-07   -0.47461E-08 10560   0.140E-03
   1 F= -.32682014E+03 E0= -.32682014E+03  d E =0.000000E+00
  in kB      -4.92531    -4.81006    -4.81562     0.02111     0.96958    -0.03701
  largest force 14.5 meV/Å
point 14
DAV:  14    -0.326820174414E+03    0.94969E-08   -0.39644E-08 10395   0.128E-03
   1 F= -.32682017E+03 E0= -.32682017E+03  d E =0.000000E+00
  in kB      -4.93315    -4.78809    -4.82103     0.03021     0.98846    -0.04261
  largest force 6.1 meV/Å
point 15
DAV:  14    -0.326820200490E+03    0.16777E-07   -0.46027E-08 10560   0.152E-03
   1 F= -.32682020E+03 E0= -.32682020E+03  d E =0.000000E+00
  in kB      -4.94370    -4.78607    -4.82542     0.03784     1.00559    -0.04325
  largest force 7.8 meV/Å
point 16
DAV:  14    -0.326820210346E+03   -0.67866E-08   -0.38804E-08 10335   0.118E-03
   1 F= -.32682021E+03 E0= -.32682021E+03  d E =0.000000E+00
  in kB      -4.94251    -4.78873    -4.82293     0.03876     1.00575    -0.04635
  largest force 7.1 meV/Å
point 17
DAV:  14    -0.326820218637E+03    0.13622E-07   -0.23156E-08 10290   0.120E-03
   1 F= -.32682022E+03 E0= -.32682022E+03  d E =0.000000E+00
  in kB      -4.94065    -4.79498    -4.81694     0.03665     1.00044    -0.04902
  largest force 3.9 meV/Å
point 18
DAV:  14    -0.326820218635E+03    0.12096E-08   -0.34493E-10  8730   0.166E-04
   1 F= -.32682022E+03 E0= -.32682022E+03  d E =0.000000E+00
  in kB      -4.94044    -4.79503    -4.81659     0.03676     1.00044    -0.04915
  largest force 3.9 meV/Å
```

The last point's cell, positions and forces are:

```
  volume of cell :      565.78
      direct lattice vectors                 reciprocal lattice vectors
    -3.112337200  0.000032400 -0.000263900    -0.321304183 -0.103897665  0.013622685
     1.556352300 -4.803945800  0.069278200    -0.000002312 -0.208138259  0.001713129
     1.503504600  0.311406400 37.836647500    -0.000002237  0.000380373  0.026426361

 POSITION                                       TOTAL-FORCE (eV/Angst)
 -----------------------------------------------------------------------------------
      0.24681     -2.73744     25.27707        -0.001026      0.001946     -0.001049
     -1.57800     -0.24709     12.33683        -0.001142     -0.003495     -0.000307
      1.68274     -2.63020     27.53976        -0.000097     -0.000338      0.000312
     -1.32420     -2.58448     11.60922         0.000014      0.000064      0.000089
     -0.04116     -2.80606     34.17000        -0.000087     -0.000046     -0.000100
      0.27283     -3.00891      5.41193        -0.000041      0.000127     -0.000140
     -1.48344     -1.40967     22.90493        -0.000092      0.000041     -0.000101
      0.15577     -4.33699     12.51963         0.001199      0.003654      0.000214
     -1.44781     -0.64977     32.15223        -0.000155      0.000063     -0.000038
     -1.59387     -0.38191      6.98957         0.000095      0.000071      0.000031
      1.53400     -2.12480     36.60126        -0.000099     -0.000066     -0.000016
      1.62961     -4.60293     23.22346        -0.000074      0.000041     -0.000105
     -1.71314     -2.34248     11.02260        -0.000066      0.000107     -0.000023
      0.27375     -0.93092     29.08344        -0.000072      0.000741      0.000729
     -0.17369     -2.62694      8.10761         0.000032      0.000008      0.000049
     -1.33114     -0.11621     32.65633        -0.000063     -0.000158     -0.000085
     -1.26304     -0.79916      6.47055        -0.000091     -0.000100     -0.000081
      0.01493     -0.49350     29.62632        -0.000063     -0.000681     -0.000764
      0.22247     -3.04788      8.57522         0.000042     -0.000126      0.000056
      0.35988     -2.44936     33.65526        -0.000139     -0.000110     -0.000031
      0.07883     -2.50123      4.90500         0.000009      0.000029      0.000077
      1.92956     -2.48954     37.11451        -0.000135      0.000021     -0.000052
      0.07283     -2.75656     22.48782        -0.000118      0.000062     -0.000003
     -1.48290     -1.64546     14.77407        -0.000108      0.000000     -0.000069
     -0.07618     -2.12780     24.99633         0.000999     -0.001941      0.000917
      0.07262     -0.47077     14.52412        -0.000041     -0.000122     -0.000086
      0.09764      0.19381     35.60796        -0.000086     -0.000139     -0.000031
     -1.49621     -2.51626      2.35853        -0.000039      0.000061      0.000100
      1.71256     -3.12174     28.09671         0.000042      0.000431     -0.000317
      0.07337     -1.28796     17.78519        -0.000098     -0.000041      0.000046
      1.87690     -3.14706     31.22402        -0.000204      0.000093     -0.000177
     -0.05256     -0.33359      3.42489        -0.000017     -0.000011     -0.000116
     -2.93766     -0.31210      0.19088         0.000001      0.000114      0.000031
      0.07301     -0.90945     21.54315        -0.000091      0.000073      0.000001
      0.07340     -2.53228     14.08750        -0.000135      0.000094      0.000041
     -1.65966     -0.38377     26.02769        -0.000029     -0.000118     -0.000103
      0.18713     -0.01812      9.99831         0.000002     -0.000021      0.000009
      1.47293     -2.74873     30.74331        -0.000006     -0.000135      0.000122
     -1.18869     -4.76587      3.98197        -0.000080      0.000255      0.000228
     -1.23429     -0.08852     26.56223         0.000031      0.000145      0.000090
     -0.06002     -0.49308      9.48247         0.000034      0.000020      0.000078
      0.21802     -0.31972     35.08427        -0.000180     -0.000002     -0.000097
     -1.21462     -2.09496      1.81435        -0.000011      0.000133      0.000060
     -1.21985     -4.60459      0.77460        -0.000131     -0.000063      0.000010
      1.62963     -4.00188     15.68550        -0.000103      0.000122      0.000095
      0.07308     -3.51325     19.77808        -0.000092      0.000073     -0.000163
      0.07337     -4.59110     22.12978         0.000261      0.000209     -0.000127
     -1.48314     -2.60101     18.06689         0.000462     -0.000171      0.000511
      1.62901     -2.45972     21.35898         0.000566     -0.000191      0.000475
      0.07310     -1.95211     15.68113         0.000583     -0.000106      0.000063
      0.07342     -0.69829     19.68406         0.000186     -0.000167      0.000295
     -1.48307      0.00401     17.42716         0.000450     -0.000449     -0.000546
 -----------------------------------------------------------------------------------
    total drift:                               -0.000266     -0.000606     -0.000003
```

Strain 2 is ε₅ = 3%.

```
point 1
DAV:  14    -0.326756481513E+03    0.24224E-05   -0.54356E-06 17430   0.138E-02
   1 F= -.32675648E+03 E0= -.32675648E+03  d E =0.000000E+00
  in kB      -5.15874    -5.40237    -5.58211     0.77380     0.12447   -12.97374
  largest force 325.0 meV/Å
point 2
DAV:  14    -0.326819728125E+03   -0.26002E-06   -0.56932E-06 10560   0.142E-02
   1 F= -.32681973E+03 E0= -.32681973E+03  d E =0.000000E+00
  in kB      -4.44593    -4.65396    -4.28682     0.31526    -0.10301    -0.86377
  largest force 67.9 meV/Å
point 3
DAV:  11    -0.326820646106E+03    0.67104E-06   -0.15896E-05 17175   0.215E-02
   1 F= -.32682065E+03 E0= -.32682065E+03  d E =0.000000E+00
  in kB      -4.94944    -4.72244    -4.61406     0.23569    -0.13099    -0.80557
  largest force 67.7 meV/Å
point 4
DAV:  11    -0.326821161223E+03    0.14329E-05   -0.84240E-06 10560   0.163E-02
   1 F= -.32682116E+03 E0= -.32682116E+03  d E =0.000000E+00
  in kB      -5.02357    -5.01745    -5.05924     0.15394     0.10342    -0.83582
  largest force 29.3 meV/Å
point 5
DAV:  14    -0.326821706167E+03    0.13162E-07   -0.17538E-07 10530   0.221E-03
   1 F= -.32682171E+03 E0= -.32682171E+03  d E =0.000000E+00
  in kB      -4.93303    -4.88458    -4.86931     0.17594    -0.01500    -0.70113
  largest force 11.0 meV/Å
point 6
DAV:  14    -0.326821998853E+03    0.47494E-08   -0.11919E-07 10560   0.229E-03
   1 F= -.32682200E+03 E0= -.32682200E+03  d E =0.000000E+00
  in kB      -4.91429    -4.85801    -4.80336     0.17554    -0.03786    -0.59876
  largest force 7.6 meV/Å
point 7
DAV:  14    -0.326822555902E+03   -0.46930E-08   -0.56291E-07 10560   0.566E-03
   1 F= -.32682256E+03 E0= -.32682256E+03  d E =0.000000E+00
  in kB      -4.88744    -4.84431    -4.69183     0.14055    -0.10249    -0.35317
  largest force 21.6 meV/Å
point 8
DAV:  14    -0.326822750829E+03    0.78380E-08   -0.10166E-07 10560   0.196E-03
   1 F= -.32682275E+03 E0= -.32682275E+03  d E =0.000000E+00
  in kB      -4.90872    -4.82750    -4.76832     0.11346    -0.06216    -0.39808
  largest force 18.1 meV/Å
point 9
DAV:  14    -0.326822930691E+03    0.23938E-08   -0.10341E-07 10560   0.228E-03
   1 F= -.32682293E+03 E0= -.32682293E+03  d E =0.000000E+00
  in kB      -4.92568    -4.88188    -4.85766     0.14383    -0.00514    -0.43769
  largest force 21.6 meV/Å
point 10
DAV:  14    -0.326823056403E+03    0.12287E-07   -0.10860E-07 10590   0.258E-03
   1 F= -.32682306E+03 E0= -.32682306E+03  d E =0.000000E+00
  in kB      -4.92408    -4.81460    -4.89765     0.10537    -0.00316    -0.42525
  largest force 33.0 meV/Å
point 11
DAV:  14    -0.326823168124E+03    0.39527E-08   -0.90611E-08 10560   0.210E-03
   1 F= -.32682317E+03 E0= -.32682317E+03  d E =0.000000E+00
  in kB      -4.94045    -4.86326    -4.90222     0.10421     0.02403    -0.41215
  largest force 9.7 meV/Å
point 12
DAV:  14    -0.326823280146E+03    0.33833E-09   -0.12383E-07 10560   0.263E-03
   1 F= -.32682328E+03 E0= -.32682328E+03  d E =0.000000E+00
  in kB      -4.92806    -4.87718    -4.85760     0.10580    -0.01675    -0.36721
  largest force 8.2 meV/Å
point 13
DAV:  14    -0.326823332826E+03    0.17444E-08   -0.28972E-08 10560   0.142E-03
   1 F= -.32682333E+03 E0= -.32682333E+03  d E =0.000000E+00
  in kB      -4.92239    -4.86858    -4.83731     0.09477    -0.01389    -0.34460
  largest force 9.6 meV/Å
point 14
DAV:  14    -0.326823375507E+03    0.68103E-08   -0.43316E-08 10470   0.152E-03
   1 F= -.32682338E+03 E0= -.32682338E+03  d E =0.000000E+00
  in kB      -4.91384    -4.85038    -4.83540     0.08254    -0.04558    -0.33557
  largest force 5.6 meV/Å
point 15
DAV:  14    -0.326823375513E+03    0.11951E-08   -0.22627E-09  9525   0.339E-04
   1 F= -.32682338E+03 E0= -.32682338E+03  d E =0.000000E+00
  in kB      -4.91465    -4.85132    -4.83523     0.08246    -0.04564    -0.33572
  largest force 5.7 meV/Å
```

The last point's cell, positions and forces are:

```
  volume of cell :      565.78
      direct lattice vectors                 reciprocal lattice vectors
    -3.112341200  0.000028400 -0.046948600    -0.321604255 -0.104102005  0.020005213
     1.556310600 -4.803987500  0.020563700    -0.000074854 -0.208163956  0.004836326
     2.071252100  0.879153900 37.872387400    -0.000398637 -0.000016023  0.026426635

 POSITION                                       TOTAL-FORCE (eV/Angst)
 -----------------------------------------------------------------------------------
      0.44079     -2.41943     25.25620        -0.002279      0.004659     -0.002383
     -1.27528      0.03535     12.33804         0.000320      0.000754     -0.000219
      1.91591     -2.27022     27.54374         0.000526     -0.001486      0.001169
     -0.98653     -2.31017     11.54616         0.000290      0.000201     -0.000472
      0.46844     -2.32606     34.14575        -0.000448     -0.000141      0.000380
      0.33699     -2.90269      5.36260         0.000219     -0.000648      0.000736
     -1.27179     -1.20027     22.85802         0.000312     -0.000012      0.000078
      0.51599     -4.06428     12.41333        -0.000243     -0.000698      0.000022
     -0.94850     -0.19234     32.15215        -0.000211     -0.000246     -0.000392
     -1.40066     -0.21543      6.96869         0.000825     -0.000296     -0.000670
      2.05071     -1.58638     36.60262        -0.000200      0.000209     -0.000204
      0.28048      0.40851     23.15628         0.000643     -0.000127     -0.000440
     -1.39103     -2.08087     10.96501         0.000362     -0.000320      0.000444
      0.61475     -0.52890     29.09957        -0.001250      0.000897      0.001174
      0.16107     -2.42051      8.07115        -0.000658      0.000611     -0.000559
     -0.82056      0.34453     32.65003        -0.000359      0.000316      0.000235
     -1.11495     -0.64615      6.43405        -0.000411      0.000208      0.001209
      0.41831     -0.07411     29.65417         0.000798     -0.000905     -0.001446
      0.55048     -2.84984      8.53669         0.000661     -0.000556      0.000745
      0.87862     -1.96439     33.64189         0.000007      0.000254     -0.000401
      0.14189     -2.38812      4.86313         0.000008      0.000560     -0.000389
      2.45062     -1.95520     37.10948         0.000117     -0.000077      0.000250
      0.29048     -2.54092     22.44704         0.000367     -0.000198      0.000173
     -1.15050     -1.32201     14.72831         0.000579      0.000198     -0.000412
      0.14811     -1.81106     24.94135         0.002413     -0.004553      0.002320
      0.40716     -0.14422     14.51827         0.000626     -0.000166      0.000158
      0.61759      0.70340     35.62044        -0.000203      0.000109      0.000027
     -1.47953     -2.48206      2.30341         0.000240     -0.000096      0.000025
      1.88963     -2.77337     28.09049        -0.000083      0.001485     -0.001247
      0.36109     -1.00761     17.76581         0.000077      0.000001      0.000287
      2.39089     -2.71406     31.23275        -0.000351     -0.000054     -0.000222
      0.00741     -0.25314      3.41291         0.000484      0.000051      0.000179
     -2.98422     -0.32120      0.14323        -0.000172      0.000007     -0.000155
      0.30456     -0.67916     21.52862         0.000362     -0.000599      0.000189
      0.41645     -2.20361     14.05170        -0.000351     -0.000052     -0.000003
     -1.43818     -0.06923     26.01217        -0.000609     -0.000290     -0.000644
      0.52664      0.20747      9.98543        -0.000647     -0.001103     -0.001233
      2.00802     -2.30502     30.74391        -0.000183      0.000018      0.000005
     -1.14342     -4.67688      3.88044         0.000049     -0.000069     -0.000171
     -1.03019      0.24438     26.54983         0.000658      0.000420      0.000573
      0.24635     -0.27309      9.49210         0.000470      0.001036      0.001221
      0.72665      0.18667     35.09737        -0.000027      0.000018      0.000042
     -1.20438     -2.05207      1.76281        -0.000162      0.000092     -0.000115
     -1.27485     -4.60653      0.67364        -0.000086      0.000182      0.000096
      1.94911     -3.69153     15.64917         0.000442      0.000917     -0.000829
      0.33170     -3.25975     19.72585        -0.000174     -0.000516      0.000772
     -1.25920      0.43467     22.03924        -0.000576     -0.000894      0.000603
     -1.19925     -2.32478     18.00468         0.000047      0.000816      0.000217
      1.86380     -2.22768     21.34499         0.000877     -0.001157     -0.001453
      0.39213     -1.64277     15.65294        -0.000277     -0.000168      0.000030
      0.33306     -0.44438     19.67228        -0.001113      0.001973      0.000687
     -1.19017      0.28952     17.40418        -0.001707     -0.000560      0.000013
 -----------------------------------------------------------------------------------
    total drift:                                0.000031     -0.000030      0.000259
```

Strain 2 reversed is ε₅ = −3%.

```
point 1
DAV:  13    -0.326757434948E+03    0.24464E-05   -0.22343E-05 19995   0.273E-02
   1 F= -.32675743E+03 E0= -.32675743E+03  d E =0.000000E+00
  in kB      -3.46195    -3.74429    -3.17011    -0.66496    -0.39135    12.88938
  largest force 344.9 meV/Å
point 2
DAV:  14    -0.326821005794E+03   -0.27190E-06   -0.59337E-06 10590   0.146E-02
   1 F= -.32682101E+03 E0= -.32682101E+03  d E =0.000000E+00
  in kB      -4.42405    -4.62002    -4.34448    -0.21106    -0.12829     0.72367
  largest force 58.2 meV/Å
point 3
DAV:  10    -0.326822054191E+03    0.68222E-06   -0.24587E-05 18195   0.254E-02
   1 F= -.32682205E+03 E0= -.32682205E+03  d E =0.000000E+00
  in kB      -4.97750    -4.83517    -4.82062    -0.11415    -0.07945     0.72487
  largest force 45.9 meV/Å
point 4
DAV:  10    -0.326822178938E+03    0.18581E-06   -0.24892E-05 21375   0.237E-02
   1 F= -.32682218E+03 E0= -.32682218E+03  d E =0.000000E+00
  in kB      -4.98955    -4.98070    -5.07867    -0.05325     0.20556     0.71585
  largest force 50.5 meV/Å
point 5
DAV:  14    -0.326822770442E+03   -0.14825E-07   -0.23626E-07 10380   0.230E-03
   1 F= -.32682277E+03 E0= -.32682277E+03  d E =0.000000E+00
  in kB      -4.91448    -4.83860    -4.87546    -0.05910     0.01830     0.59750
  largest force 12.1 meV/Å
point 6
DAV:  14    -0.326823067948E+03    0.22555E-09   -0.10358E-07 10560   0.206E-03
   1 F= -.32682307E+03 E0= -.32682307E+03  d E =0.000000E+00
  in kB      -4.91491    -4.85639    -4.86111    -0.06083    -0.03290     0.51404
  largest force 8.4 meV/Å
point 7
DAV:  14    -0.326823630609E+03   -0.14705E-07   -0.38251E-07 10575   0.486E-03
   1 F= -.32682363E+03 E0= -.32682363E+03  d E =0.000000E+00
  in kB      -4.92598    -4.86265    -4.82755    -0.03351    -0.11487     0.30146
  largest force 19.5 meV/Å
point 8
DAV:  14    -0.326823850942E+03    0.16644E-07   -0.73170E-08 10560   0.183E-03
   1 F= -.32682385E+03 E0= -.32682385E+03  d E =0.000000E+00
  in kB      -4.91927    -4.84442    -4.82207    -0.03632    -0.06760     0.30375
  largest force 24.4 meV/Å
point 9
DAV:  14    -0.326823982705E+03   -0.36252E-08   -0.77698E-08 10560   0.191E-03
   1 F= -.32682398E+03 E0= -.32682398E+03  d E =0.000000E+00
  in kB      -4.94293    -4.87377    -4.94616     0.00748    -0.10179     0.38621
  largest force 65.6 meV/Å
point 10
DAV:  14    -0.326824102547E+03   -0.21992E-08   -0.62094E-08 10560   0.171E-03
   1 F= -.32682410E+03 E0= -.32682410E+03  d E =0.000000E+00
  in kB      -4.90405    -4.77960    -4.84020    -0.04612     0.02807     0.30959
  largest force 22.4 meV/Å
point 11
DAV:  14    -0.326824170406E+03    0.19718E-08   -0.45613E-08 10335   0.125E-03
   1 F= -.32682417E+03 E0= -.32682417E+03  d E =0.000000E+00
  in kB      -4.91609    -4.81097    -4.86014    -0.03225     0.01883     0.29334
  largest force 14.6 meV/Å
point 12
DAV:  14    -0.326824267239E+03    0.31014E-08   -0.48080E-08 10515   0.148E-03
   1 F= -.32682427E+03 E0= -.32682427E+03  d E =0.000000E+00
  in kB      -4.93107    -4.83849    -4.88313    -0.02073    -0.00858     0.29320
  largest force 9.5 meV/Å
point 13
DAV:  14    -0.326824303324E+03   -0.93623E-08   -0.54765E-08 10110   0.134E-03
   1 F= -.32682430E+03 E0= -.32682430E+03  d E =0.000000E+00
  in kB      -4.92808    -4.83736    -4.88597    -0.01407    -0.03957     0.27732
  largest force 11.3 meV/Å
point 14
DAV:  14    -0.326824330248E+03   -0.10352E-07   -0.44715E-08 10380   0.130E-03
   1 F= -.32682433E+03 E0= -.32682433E+03  d E =0.000000E+00
  in kB      -4.93142    -4.83150    -4.88325    -0.01787    -0.03787     0.27393
  largest force 6.4 meV/Å
point 15
DAV:  14    -0.326824349598E+03    0.10205E-08   -0.45292E-08  9885   0.140E-03
   1 F= -.32682435E+03 E0= -.32682435E+03  d E =0.000000E+00
  in kB      -4.92508    -4.82776    -4.87543    -0.01777    -0.05546     0.27112
  largest force 4.4 meV/Å
point 16
DAV:  14    -0.326824349595E+03   -0.13915E-08   -0.47563E-11  8265   0.159E-04
   1 F= -.32682435E+03 E0= -.32682435E+03  d E =0.000000E+00
  in kB      -4.92572    -4.82882    -4.87629    -0.01774    -0.05546     0.27110
  largest force 4.3 meV/Å
```

The last point's cell, positions and forces are:

```
  volume of cell :      565.78
      direct lattice vectors                 reciprocal lattice vectors
    -3.112333200  0.000028400  0.046421600    -0.321148728 -0.104102005  0.010363919
     1.556394000 -4.803987500 -0.026126900     0.000070235 -0.208163956  0.004836256
     0.935757100  0.879153900 37.827282200     0.000394162 -0.000016023  0.026426568

 POSITION                                       TOTAL-FORCE (eV/Angst)
 -----------------------------------------------------------------------------------
      0.01364     -2.41639     25.25067         0.000164     -0.000318      0.000272
     -1.93979      0.03197     12.39559         0.000065      0.000751      0.000120
      1.46023     -2.27318     27.48752        -0.000205      0.000370     -0.000455
     -1.63948     -2.30686     11.60190        -0.000011     -0.000211      0.000460
     -0.55154     -2.33005     34.13266         0.000064      0.000063     -0.000069
      0.18559     -2.89172      5.38032        -0.000301      0.000012      0.000004
     -1.69683     -1.19937     22.90564         0.000005     -0.000126     -0.000006
     -0.14909     -4.06623     12.40513        -0.000351     -0.000813     -0.000148
     -1.94423     -0.19667     32.17577         0.000196      0.000003     -0.000019
     -1.80563     -0.21240      6.99692        -0.000458      0.000415      0.000642
      1.01812     -1.59092     36.54958        -0.000075      0.000013      0.000068
     -0.13541      0.40934     23.15718        -0.000022      0.000021      0.000032
     -2.05508     -2.08755     11.02477        -0.000455      0.000228     -0.000468
     -0.06053     -0.51116     29.08069        -0.001228      0.002612      0.003177
     -0.46319     -2.43388      8.07605         0.000215     -0.000068      0.000126
     -1.83749      0.33378     32.68534         0.000090      0.000047     -0.000012
     -1.46082     -0.62243      6.48119         0.000050     -0.000417     -0.000486
     -0.36228     -0.09861     29.62111         0.001262     -0.002590     -0.003266
     -0.04839     -2.85096      8.53076        -0.000005      0.000212     -0.000190
     -0.14613     -1.96832     33.62493         0.000060      0.000028      0.000031
      0.01524     -2.38601      4.86311        -0.000093     -0.000086      0.000084
      1.42400     -1.95903     37.05220        -0.000207      0.000074     -0.000074
     -0.14596     -2.54004     22.44801         0.000194     -0.000067      0.000093
     -1.81568     -1.32060     14.77582         0.000045     -0.000062     -0.000040
     -0.28922     -1.80686     24.94833        -0.000280      0.000336     -0.000270
     -0.26339     -0.14298     14.51911         0.000097     -0.000016     -0.000096
     -0.40788      0.70179     35.60621        -0.000135      0.000056      0.000026
     -1.49749     -2.48079      2.33451        -0.000164      0.000020     -0.000102
      1.48149     -2.75335     28.05462        -0.000112     -0.000356      0.000409
     -0.21482     -1.00625     17.76680         0.000038      0.000043      0.000017
      1.38748     -2.71434     31.16529         0.000171     -0.000002      0.000090
     -0.14322     -0.24016      3.41315        -0.000234     -0.000200     -0.000127
     -2.88219     -0.32015      0.23010        -0.000077      0.000051      0.000008
     -0.16017     -0.67862     21.52965        -0.000025      0.000174     -0.000113
     -0.26973     -2.20309     14.05270        -0.000096      0.000339     -0.000066
     -1.89167     -0.05861     26.05821         0.000254      0.000172      0.000120
     -0.10570      0.19506      9.99605         0.000232      0.000847      0.000593
      0.96452     -2.32655     30.69242         0.000148      0.000055     -0.000145
     -1.28269     -4.67074      3.92316        -0.000404      0.000103      0.000149
     -1.47536      0.24476     26.59541        -0.000061     -0.000009     -0.000077
     -0.39011     -0.26497      9.48592        -0.000305     -0.000822     -0.000695
     -0.29703      0.18187     35.08666        -0.000048      0.000026     -0.000018
     -1.19254     -2.06552      1.79836        -0.000230     -0.000114      0.000047
     -1.17074     -4.61294      0.72069        -0.000120     -0.000007     -0.000011
      1.30980     -3.69018     15.60319         0.000065     -0.000313      0.000099
     -0.18611     -3.25866     19.72672         0.000025      0.000212     -0.000100
     -1.70784      0.43559     22.08694        -0.000095     -0.000671     -0.000505
     -1.76745     -2.32343     18.05229         0.000729     -0.000316     -0.000043
      1.39330     -2.22673     21.29910         0.000405     -0.000687      0.000532
     -0.24621     -1.64158     15.65376         0.000311      0.000322      0.000145
     -0.18649     -0.44309     19.67328         0.000553      0.000024      0.000060
     -1.77618      0.29078     17.45167         0.000362      0.000640      0.000194
 -----------------------------------------------------------------------------------
    total drift:                               -0.000277      0.000224      0.000122
```

Strain 3 is ε₆ = 3%.

```
point 1
DAV:  13    -0.326760009157E+03    0.74636E-06   -0.22627E-05 21810   0.266E-02
   1 F= -.32676001E+03 E0= -.32676001E+03  d E =0.000000E+00
  in kB      -4.17576    -4.15582    -4.43285   -12.32537    -0.89933     0.66469
  largest force 274.8 meV/Å
point 2
DAV:  11    -0.326771913449E+03    0.13767E-05   -0.12858E-05 15270   0.224E-02
   1 F= -.32677191E+03 E0= -.32677191E+03  d E =0.000000E+00
  in kB      -4.44056    -4.35545    -4.85084    -9.91254    -0.07009     0.18480
  largest force 65.9 meV/Å
point 3
DAV:  10    -0.326772145707E+03    0.34233E-06   -0.13254E-05 12375   0.196E-02
   1 F= -.32677215E+03 E0= -.32677215E+03  d E =0.000000E+00
  in kB      -4.42099    -4.45497    -4.96067    -9.94948     0.06653     0.13191
  largest force 57.1 meV/Å
point 4
DAV:  11    -0.326772394590E+03    0.67975E-06   -0.10995E-05 11790   0.192E-02
   1 F= -.32677239E+03 E0= -.32677239E+03  d E =0.000000E+00
  in kB      -4.60019    -4.36797    -4.89290   -10.01563    -0.10406     0.00642
  largest force 58.3 meV/Å
point 5
DAV:  14    -0.326772833492E+03    0.27285E-10   -0.16995E-07 10515   0.257E-03
   1 F= -.32677283E+03 E0= -.32677283E+03  d E =0.000000E+00
  in kB      -4.50035    -4.42225    -4.91094    -9.95727    -0.06693     0.05968
  largest force 11.8 meV/Å
point 6
DAV:  14    -0.326773000841E+03    0.12526E-07   -0.13801E-07 10500   0.240E-03
   1 F= -.32677300E+03 E0= -.32677300E+03  d E =0.000000E+00
  in kB      -4.48235    -4.38715    -4.88240    -9.92012    -0.05834     0.07514
  largest force 2.9 meV/Å
point 7
DAV:  14    -0.326773229006E+03    0.31441E-07   -0.12284E-07 10560   0.272E-03
   1 F= -.32677323E+03 E0= -.32677323E+03  d E =0.000000E+00
  in kB      -4.50380    -4.38861    -4.90191    -9.85372    -0.03207     0.04284
  largest force 7.1 meV/Å
point 8
DAV:  14    -0.326773367719E+03    0.58004E-07   -0.15768E-07 10740   0.349E-03
   1 F= -.32677337E+03 E0= -.32677337E+03  d E =0.000000E+00
  in kB      -4.50068    -4.38586    -4.86566    -9.80943    -0.02571     0.04599
  largest force 4.3 meV/Å
point 9
DAV:  14    -0.326773430818E+03   -0.61173E-08   -0.16219E-07 10470   0.227E-03
   1 F= -.32677343E+03 E0= -.32677343E+03  d E =0.000000E+00
  in kB      -4.49602    -4.37602    -4.85265    -9.80303    -0.02954     0.05940
  largest force 2.2 meV/Å
point 10
DAV:  14    -0.326773430806E+03   -0.10405E-08   -0.15510E-09  8355   0.320E-04
   1 F= -.32677343E+03 E0= -.32677343E+03  d E =0.000000E+00
  in kB      -4.49358    -4.37420    -4.84932    -9.80297    -0.02954     0.05921
  largest force 2.1 meV/Å
```

The last point's cell, positions and forces are:

```
  volume of cell :      565.78
      direct lattice vectors                 reciprocal lattice vectors
    -3.112336800 -0.046656700 -0.000263500    -0.319814606 -0.099304786  0.015181149
     1.484292500 -4.780642200 -0.002781600     0.003120855 -0.208210769  0.004835203
     1.516691900  0.901706500 37.849834800    -0.000001997 -0.000015993  0.026420656

 POSITION                                       TOTAL-FORCE (eV/Angst)
 -----------------------------------------------------------------------------------
      0.25274     -2.42170     25.25024        -0.000134     -0.000377      0.000130
     -1.60291      0.01588     12.35781        -0.000348     -0.000217     -0.000125
      1.64471     -2.24700     27.51418        -0.000333     -0.000043     -0.000151
     -1.39550     -2.33457     11.56230         0.000433      0.000170      0.000165
     -0.05239     -2.32673     34.14369        -0.000087      0.000192     -0.000187
      0.19546     -2.88733      5.38551        -0.000599      0.000499     -0.000027
     -1.48276     -1.22638     22.88574        -0.000088      0.000067      0.000025
      0.10914     -4.05852     12.41548         0.000296      0.000275      0.000071
     -1.45791     -0.21904     32.16621        -0.000949     -0.000798     -0.000860
     -1.73839     -0.23187      6.98512         0.000354      0.000430      0.000777
      1.54243     -1.56324     36.58927        -0.000191      0.000268     -0.000732
      0.10543      0.40812     23.16018         0.000352     -0.000294     -0.000174
     -1.81037     -2.09026     10.99478        -0.000275     -0.000020     -0.000538
      0.13368     -0.53794     29.08524         0.000327      0.000829      0.000898
     -0.26152     -2.41064      8.08093        -0.000345     -0.000367      0.000824
     -1.30917      0.32009     32.65577        -0.000268      0.000928      0.000775
     -1.41823     -0.65367      6.46303         0.000144     -0.000502     -0.000181
     -0.10768     -0.09415     29.63106         0.000432     -0.000748     -0.001163
      0.15296     -2.83223      8.53178        -0.000496      0.000247     -0.000327
      0.34608     -1.96739     33.62887        -0.000527     -0.000182      0.000221
      0.03457     -2.38121      4.86565         0.000497     -0.000286      0.000555
      1.95865     -1.93316     37.08200         0.000830     -0.000217      0.000593
      0.05704     -2.54368     22.45211         0.000171      0.000058     -0.000566
     -1.50383     -1.34764     14.74923         0.000128     -0.000076      0.000069
     -0.05995     -1.81576     24.95077        -0.000724      0.000740     -0.000137
      0.06227     -0.14391     14.51715        -0.000049     -0.000002      0.000040
      0.14643      0.69941     35.62198         0.000191      0.000050     -0.000147
     -1.38669     -2.49888      2.32002         0.000080      0.000638     -0.000910
      1.61774     -2.74169     28.06846        -0.000191      0.000140     -0.000039
      0.05689     -1.00693     17.76875         0.000091     -0.000065      0.000073
      1.82616     -2.69471     31.19046        -0.000507      0.000223     -0.000084
     -0.02022     -0.23853      3.40325        -0.000436     -0.000404     -0.000458
     -2.87383     -0.36601      0.19250         0.000407      0.000177     -0.000043
      0.11718     -0.67531     21.53153         0.000133     -0.000209      0.000102
      0.06294     -2.20176     14.05099        -0.000185     -0.000381     -0.000009
     -1.67777     -0.09005     26.01940        -0.001418     -0.000706     -0.001359
      0.19799      0.22353      9.96946        -0.001068     -0.000732     -0.000597
      1.41914     -2.28601     30.72121        -0.000960     -0.000126     -0.000053
     -1.25392     -4.69141      3.90710         0.000293      0.000347      0.000458
     -1.28417      0.21587     26.57195         0.001242      0.000781      0.001561
     -0.10759     -0.26049      9.49482        -0.000208      0.000504      0.000652
      0.25031      0.18721     35.09343        -0.000149      0.000076      0.000071
     -1.08966     -2.08270      1.78012        -0.000566     -0.000706      0.000759
     -1.21322     -4.63081      0.69493         0.000335     -0.000120     -0.000159
      1.57976     -3.66914     15.62604         0.000132      0.000282      0.000013
      0.03154     -3.25919     19.72765         0.000350     -0.000342      0.000240
     -1.45749      0.40873     22.06597         0.000412     -0.000285      0.001024
     -1.51638     -2.34729     18.02849         0.000581      0.000660      0.001071
      1.60013     -2.20726     21.32667         0.001533      0.000202     -0.001177
      0.05759     -1.64086     15.65220         0.000710      0.000307     -0.000468
      0.06935     -0.44692     19.67545         0.000307      0.000240      0.000199
     -1.47512      0.26659     17.42867         0.000339     -0.001127     -0.000693
 -----------------------------------------------------------------------------------
    total drift:                               -0.000330     -0.000092      0.000047
```

Strain 3 reversed is ε₆ = −3%.

```
point 1
DAV:  14    -0.326759127557E+03    0.24254E-05   -0.61676E-06 17220   0.150E-02
   1 F= -.32675913E+03 E0= -.32675913E+03  d E =0.000000E+00
  in kB      -4.52332    -4.25151    -4.89835    12.42588     0.85997    -0.76680
  largest force 267.8 meV/Å
point 2
DAV:  11    -0.326771054517E+03    0.11698E-05   -0.10907E-05 11085   0.195E-02
   1 F= -.32677105E+03 E0= -.32677105E+03  d E =0.000000E+00
  in kB      -4.39686    -4.34367    -4.75793    10.01403    -0.03994    -0.26220
  largest force 60.8 meV/Å
point 3
DAV:   9    -0.326771594251E+03   -0.10877E-05   -0.16524E-05 14445   0.228E-02
   1 F= -.32677159E+03 E0= -.32677159E+03  d E =0.000000E+00
  in kB      -4.51309    -4.42749    -4.87722    10.07956    -0.03666    -0.20674
  largest force 17.2 meV/Å
point 4
DAV:   9    -0.326771835914E+03    0.28555E-06   -0.62294E-06 11145   0.148E-02
   1 F= -.32677184E+03 E0= -.32677184E+03  d E =0.000000E+00
  in kB      -4.57890    -4.44844    -4.95496    10.09469    -0.09174    -0.18014
  largest force 19.0 meV/Å
point 5
DAV:  14    -0.326772168560E+03    0.91664E-07   -0.25839E-07 10560   0.376E-03
   1 F= -.32677217E+03 E0= -.32677217E+03  d E =0.000000E+00
  in kB      -4.53124    -4.52011    -5.01154    10.05504     0.02687    -0.15744
  largest force 36.9 meV/Å
point 6
DAV:  14    -0.326772424860E+03    0.46479E-07   -0.14839E-07 10560   0.258E-03
   1 F= -.32677242E+03 E0= -.32677242E+03  d E =0.000000E+00
  in kB      -4.50244    -4.34894    -4.82494     9.92504    -0.02305    -0.11554
  largest force 13.5 meV/Å
point 7
DAV:  14    -0.326772632465E+03   -0.31068E-08   -0.18933E-07 10560   0.293E-03
   1 F= -.32677263E+03 E0= -.32677263E+03  d E =0.000000E+00
  in kB      -4.49139    -4.33913    -4.80145     9.86654    -0.08992    -0.11392
  largest force 12.4 meV/Å
point 8
DAV:  14    -0.326772839064E+03    0.11660E-08   -0.10985E-07 10560   0.228E-03
   1 F= -.32677284E+03 E0= -.32677284E+03  d E =0.000000E+00
  in kB      -4.51422    -4.41533    -4.86048     9.87637    -0.03541    -0.14195
  largest force 7.7 meV/Å
point 9
DAV:  14    -0.326772941398E+03    0.81673E-08   -0.12918E-07 10560   0.250E-03
   1 F= -.32677294E+03 E0= -.32677294E+03  d E =0.000000E+00
  in kB      -4.47830    -4.38191    -4.83128     9.86670    -0.05198    -0.12773
  largest force 19.6 meV/Å
point 10
DAV:  14    -0.326773047860E+03    0.59354E-08   -0.98370E-08 10560   0.208E-03
   1 F= -.32677305E+03 E0= -.32677305E+03  d E =0.000000E+00
  in kB      -4.47215    -4.37686    -4.81314     9.87621    -0.01908    -0.14051
  largest force 5.2 meV/Å
point 11
DAV:  14    -0.326773047860E+03    0.54933E-09   -0.39225E-10  8355   0.173E-04
   1 F= -.32677305E+03 E0= -.32677305E+03  d E =0.000000E+00
  in kB      -4.47133    -4.37716    -4.81315     9.87627    -0.01890    -0.14043
  largest force 5.0 meV/Å
```

The last point's cell, positions and forces are:

```
  volume of cell :      565.78
      direct lattice vectors                 reciprocal lattice vectors
    -3.112337600  0.046713500 -0.000263500    -0.322938377 -0.108946081  0.015181150
     1.628412100 -4.827332800 -0.002781600    -0.003125474 -0.208210838  0.004835203
     1.490317300  0.856601300 37.849834800    -0.000002478 -0.000016060  0.026420656

 POSITION                                       TOTAL-FORCE (eV/Angst)
 -----------------------------------------------------------------------------------
      0.19918     -2.41841     25.25772         0.000090     -0.000526      0.000338
     -1.61373      0.05867     12.36608        -0.000100     -0.001239      0.000334
      1.71711     -2.29536     27.51469         0.000122     -0.000023      0.000334
     -1.23697     -2.27432     11.59067        -0.001275      0.000585     -0.002134
     -0.00722     -2.32771     34.13386        -0.000211     -0.000040      0.000485
      0.33562     -2.89948      5.36377         0.000889     -0.002992      0.002919
     -1.49019     -1.18394     22.87854         0.000373     -0.000046     -0.000008
      0.24965     -4.06351     12.40563         0.000215      0.001027     -0.000191
     -1.39923     -0.16924     32.16165         0.000363     -0.000023      0.000153
     -1.48103     -0.19783      6.98510         0.001691     -0.001953     -0.002130
      1.53109     -1.61465     36.57249        -0.000555      0.000197     -0.000325
      0.03516      0.40456     23.15408        -0.000182     -0.000284     -0.000569
     -1.63875     -2.06555     10.99986         0.001795     -0.000593      0.001963
      0.40764     -0.52400     29.09029         0.000320     -0.001400     -0.001822
     -0.04267     -2.42409      8.06819         0.001069     -0.000694      0.000891
     -1.31592      0.36399     32.67269        -0.000090     -0.000004      0.000046
     -1.16041     -0.61334      6.45812        -0.001903      0.001768      0.002626
      0.15518     -0.09816     29.64516        -0.000957      0.001384      0.001376
      0.34803     -2.84682      8.53877         0.000052      0.000422     -0.000838
      0.41153     -1.96259     33.63956         0.000333      0.000111     -0.000400
      0.11897     -2.38713      4.87109        -0.001495      0.002999     -0.002802
      1.91979     -1.98295     37.08832        -0.000391     -0.000088      0.000253
      0.08309     -2.54760     22.44540        -0.001887     -0.000285     -0.000429
     -1.46818     -1.30443     14.74257         0.000990     -0.000158      0.000275
     -0.07601     -1.80685     24.93378        -0.001134      0.000084     -0.000071
      0.07615     -0.14737     14.51058        -0.000130      0.000138     -0.000182
      0.06892      0.70481     35.60888        -0.000433      0.000426      0.000308
     -1.61029     -2.46252      2.32614         0.000311     -0.000645      0.001051
      1.76763     -2.78700     28.07007         0.000481      0.000015     -0.000113
      0.08328     -1.01043     17.76224        -0.000488     -0.000096     -0.000267
      1.99092     -2.73058     31.20265        -0.000701      0.000629     -0.000750
     -0.12178     -0.25631      3.43048        -0.000720     -0.000577     -0.001200
      0.10434     -0.32213      0.19143        -0.000368     -0.000455     -0.000338
      0.02345     -0.67888     21.52524        -0.000859     -0.000532     -0.001148
      0.07794     -2.20599     14.04453        -0.000034      0.000488      0.000376
     -1.66955     -0.04485     26.04438        -0.000953     -0.001361     -0.003184
      0.22112      0.19925     10.00872         0.000323      0.000017     -0.000007
      1.59115     -2.33691     30.71468         0.000847     -0.000536      0.000712
     -1.17909     -4.65194      3.89905         0.000973      0.000745      0.001283
     -1.23916      0.27004     26.56341         0.002981      0.001950      0.003159
     -0.02485     -0.26073      9.47898        -0.000209     -0.000194     -0.000218
      0.20207      0.18260     35.09693        -0.000098     -0.000097     -0.000398
     -1.32216     -2.03203      1.79277         0.000411      0.000736     -0.001265
     -1.23577     -4.59234      0.70909        -0.000389      0.000679      0.000365
      1.67317     -3.71929     15.61930        -0.000070     -0.000413     -0.000629
      0.10851     -3.26300     19.72065        -0.001886      0.000129      0.000560
     -1.51426      0.45156     22.05943        -0.000879     -0.000657      0.002250
     -1.45622     -2.30409     18.02172         0.002296      0.001061      0.002639
      1.65200     -2.25834     21.31978         0.000789      0.004886     -0.000914
      0.08257     -1.64437     15.64556        -0.001871      0.000907     -0.000258
      0.07073     -0.45041     19.66915         0.001229     -0.004081     -0.000189
     -1.49758      0.30981     17.42197         0.001324     -0.001390     -0.001916
 -----------------------------------------------------------------------------------
    total drift:                               -0.000186      0.000002     -0.001071
```

Strain 4 is ε₁ = 2%.

```
point 1
DAV:  15    -0.326751082062E+03    0.27896E-06   -0.53420E-06 16035   0.932E-03
   1 F= -.32675108E+03 E0= -.32675108E+03  d E =0.000000E+00
  in kB     -25.03036   -12.58245   -13.51033     0.19386     0.89204    -0.62734
  largest force 211.9 meV/Å
point 2
DAV:  13    -0.326733538603E+03   -0.22720E-05   -0.24315E-05 24060   0.250E-02
   1 F= -.32673354E+03 E0= -.32673354E+03  d E =0.000000E+00
  in kB     -15.11972    -9.44250    -4.73144     0.05385    -1.04198    -0.11010
  largest force 696.1 meV/Å
point 3
DAV:  13    -0.326765604427E+03    0.12626E-05   -0.18649E-05 16095   0.267E-02
   1 F= -.32676560E+03 E0= -.32676560E+03  d E =0.000000E+00
  in kB     -21.97177   -10.57201    -9.84127     0.06913     0.52989    -0.00572
  largest force 99.0 meV/Å
point 4
DAV:  11    -0.326773076124E+03    0.10880E-05   -0.86844E-06 10590   0.175E-02
   1 F= -.32677308E+03 E0= -.32677308E+03  d E =0.000000E+00
  in kB     -19.91139    -9.07070    -6.95276     0.08317     0.37430    -0.06876
  largest force 32.6 meV/Å
point 5
DAV:  14    -0.326774549050E+03    0.65069E-07   -0.24243E-07 11190   0.460E-03
   1 F= -.32677455E+03 E0= -.32677455E+03  d E =0.000000E+00
  in kB     -18.77145    -8.18978    -5.02934     0.07474     0.02106    -0.05105
  largest force 14.2 meV/Å
point 6
DAV:  14    -0.326774698067E+03    0.62772E-07   -0.95232E-08 10560   0.241E-03
   1 F= -.32677470E+03 E0= -.32677470E+03  d E =0.000000E+00
  in kB     -18.58662    -8.05623    -4.74681     0.07987     0.08949    -0.06431
  largest force 15.4 meV/Å
point 7
DAV:  14    -0.326774801418E+03    0.61553E-07   -0.56714E-08 10560   0.226E-03
   1 F= -.32677480E+03 E0= -.32677480E+03  d E =0.000000E+00
  in kB     -18.60177    -8.09324    -4.81751     0.07210     0.08597    -0.05609
  largest force 9.2 meV/Å
point 8
DAV:  14    -0.326774973710E+03    0.38442E-06   -0.17707E-07 11970   0.484E-03
   1 F= -.32677497E+03 E0= -.32677497E+03  d E =0.000000E+00
  in kB     -18.68665    -8.18654    -4.92809     0.06397     0.07718    -0.05405
  largest force 11.8 meV/Å
point 9
DAV:  14    -0.326775037581E+03    0.60956E-07   -0.15672E-07 10680   0.266E-03
   1 F= -.32677504E+03 E0= -.32677504E+03  d E =0.000000E+00
  in kB     -18.64566    -8.12477    -4.92792     0.04822     0.01217    -0.03177
  largest force 20.8 meV/Å
point 10
DAV:  14    -0.326775088264E+03    0.86171E-07   -0.12541E-07 10770   0.284E-03
   1 F= -.32677509E+03 E0= -.32677509E+03  d E =0.000000E+00
  in kB     -18.59853    -8.12623    -4.87032     0.07919     0.02645    -0.03671
  largest force 26.1 meV/Å
point 11
DAV:  14    -0.326775152653E+03    0.24595E-07   -0.74345E-08 10680   0.210E-03
   1 F= -.32677515E+03 E0= -.32677515E+03  d E =0.000000E+00
  in kB     -18.58024    -8.02272    -4.74669     0.05151     0.02116    -0.03134
  largest force 13.7 meV/Å
point 12
DAV:  14    -0.326775196074E+03    0.56978E-07   -0.44437E-08 10650   0.204E-03
   1 F= -.32677520E+03 E0= -.32677520E+03  d E =0.000000E+00
  in kB     -18.58488    -8.05183    -4.78468     0.04112     0.01472    -0.03339
  largest force 13.5 meV/Å
point 13
DAV:  14    -0.326775238593E+03    0.44474E-08   -0.70875E-08 10560   0.147E-03
   1 F= -.32677524E+03 E0= -.32677524E+03  d E =0.000000E+00
  in kB     -18.60587    -8.07457    -4.81487     0.04139     0.02971    -0.03733
  largest force 6.1 meV/Å
point 14
DAV:  14    -0.326775264242E+03    0.13911E-06   -0.14007E-07 11580   0.337E-03
   1 F= -.32677526E+03 E0= -.32677526E+03  d E =0.000000E+00
  in kB     -18.60261    -8.10603    -4.82403     0.03886     0.03435    -0.03013
  largest force 4.3 meV/Å
point 15
DAV:  14    -0.326775264173E+03   -0.72578E-09   -0.21880E-09  9120   0.309E-04
   1 F= -.32677526E+03 E0= -.32677526E+03  d E =0.000000E+00
  in kB     -18.60290    -8.10582    -4.82362     0.03888     0.03430    -0.03049
  largest force 4.3 meV/Å
```

The last point's cell, positions and forces are:

```
  volume of cell :      577.22
      direct lattice vectors                 reciprocal lattice vectors
    -3.174583900  0.000028400 -0.000263500    -0.315004104 -0.104102003  0.015181150
     1.587479300 -4.803987500 -0.002781600    -0.000002264 -0.208163956  0.004835203
     1.533574700  0.879153900 37.849834800    -0.000002193 -0.000016023  0.026420656

 POSITION                                       TOTAL-FORCE (eV/Angst)
 -----------------------------------------------------------------------------------
      0.20626     -2.39955     25.23482        -0.000168      0.000967     -0.000707
     -1.62030      0.02583     12.40553         0.001180      0.004105      0.000354
      1.71236     -2.27075     27.46193        -0.000011     -0.000676      0.000772
     -1.34914     -2.31849     11.62828         0.000970     -0.000793      0.001503
     -0.02965     -2.32447     34.13170         0.000373      0.000430     -0.000809
      0.23573     -2.90958      5.39644        -0.000125      0.000838     -0.000672
     -1.51599     -1.19367     22.84883         0.000091      0.000036     -0.000206
      0.16856     -4.06285     12.45081        -0.000948     -0.003910     -0.000025
     -1.45003     -0.20175     32.14628         0.000373      0.002202      0.001911
     -1.61940     -0.23550      7.02984         0.001811     -0.002517     -0.002797
      1.57447     -1.57417     36.56999         0.000236     -0.000330      0.000265
      0.07211      0.43169     23.08265         0.000100      0.000093     -0.000832
     -1.74125     -2.09207     11.03764        -0.001031      0.000656     -0.001265
      0.25510     -0.55218     29.04306        -0.000077      0.000046      0.000206
     -0.14140     -2.44411      8.12239        -0.000083      0.000159     -0.000095
     -1.37150      0.33731     32.65209        -0.000672     -0.001964     -0.002159
     -1.33792     -0.67035      6.49614        -0.001740      0.002479      0.002756
      0.03879     -0.10900     29.59969        -0.000033     -0.000124      0.000067
      0.24623     -2.87011      8.59251         0.000226     -0.000088      0.000110
      0.37554     -1.96480     33.62233        -0.000579     -0.000366      0.000288
      0.09906     -2.38484      4.88815         0.000150     -0.000916      0.000888
      1.97264     -1.94203     37.07893        -0.000429      0.000282     -0.000445
      0.07191     -2.54540     22.40719         0.000073      0.000179     -0.000397
     -1.51446     -1.32074     14.81192         0.000116     -0.000375      0.000186
     -0.05255     -1.79273     24.88914         0.000161     -0.000938      0.000839
      0.07194     -0.15282     14.54412         0.000164      0.000203      0.000686
      0.13205      0.71333     35.60981         0.000276     -0.001770     -0.001847
     -1.49887     -2.46339      2.32543         0.000602      0.000968     -0.001088
      1.72461     -2.77142     28.01143         0.000066      0.000636     -0.000768
      0.07241     -1.00763     17.77096         0.000058      0.000174     -0.000173
      1.92657     -2.72372     31.17301        -0.000272      0.000373     -0.000314
     -0.05072     -0.24395      3.42168         0.000054      0.000076      0.000476
     -2.97030     -0.30499      0.18254         0.000246      0.002193      0.002252
      0.07161     -0.67379     21.51709         0.000171     -0.000126     -0.000255
      0.07302     -2.20562     14.07619         0.000107      0.000238      0.000817
     -1.69168     -0.05986     25.98839         0.000445      0.000446      0.000455
      0.18662      0.18583     10.05364        -0.000182      0.000077     -0.000403
      1.52790     -2.32285     30.69004         0.000218     -0.000277      0.000352
     -1.24082     -4.66477      3.91691        -0.000327     -0.000261     -0.000011
     -1.28012      0.24980     26.52567        -0.000557     -0.000105     -0.000831
     -0.04833     -0.28223      9.52589         0.000197      0.000058      0.000764
      0.20697      0.19008     35.08710        -0.000514      0.001885      0.001446
     -1.24833     -2.02741      1.77764        -0.000722     -0.000989      0.001461
     -1.26558     -4.58494      0.69371        -0.000604     -0.002270     -0.002116
      1.66033     -3.68785     15.65704         0.000230     -0.000551      0.000371
      0.07233     -3.24737     19.71370         0.000341     -0.000701      0.001240
     -1.51518      0.43615     22.02223         0.000212     -0.000672      0.000040
     -1.51490     -2.31811     18.04107        -0.000064      0.000542     -0.000052
      1.65934     -2.23424     21.29399        -0.000080      0.001056      0.000070
      0.07260     -1.64351     15.67728        -0.000113      0.000301     -0.002002
      0.07234     -0.43072     19.67048         0.000065     -0.000059      0.000956
     -1.51422      0.29333     17.44032         0.000022     -0.000920     -0.001259
 -----------------------------------------------------------------------------------
    total drift:                               -0.000393     -0.000118     -0.000243
```

Strain 4 reversed is ε₁ = −2%.

```
point 1
DAV:  15    -0.326747877721E+03    0.23918E-06   -0.46878E-06 17355   0.932E-03
   1 F= -.32674788E+03 E0= -.32674788E+03  d E =0.000000E+00
  in kB      17.63143     3.73422     5.05746    -0.06145    -1.19362     0.53701
  largest force 217.5 meV/Å
point 2
DAV:  13    -0.326774688358E+03    0.83401E-08   -0.21055E-06 10815   0.751E-03
   1 F= -.32677469E+03 E0= -.32677469E+03  d E =0.000000E+00
  in kB       9.86280    -0.84823    -4.46848     0.07688    -0.34199    -0.01153
  largest force 74.0 meV/Å
point 3
DAV:  10    -0.326775678845E+03   -0.16601E-05   -0.20026E-05 22665   0.201E-02
   1 F= -.32677568E+03 E0= -.32677568E+03  d E =0.000000E+00
  in kB       9.30345    -1.24316    -4.91338     0.08795    -0.21642    -0.07062
  largest force 38.8 meV/Å
point 4
DAV:  10    -0.326775979134E+03    0.82870E-06   -0.16155E-05 15225   0.214E-02
   1 F= -.32677598E+03 E0= -.32677598E+03  d E =0.000000E+00
  in kB       9.40347    -1.16366    -4.77792     0.09065    -0.29975    -0.05066
  largest force 18.5 meV/Å
point 5
DAV:  14    -0.326776064284E+03   -0.59827E-08   -0.18282E-07 10530   0.244E-03
   1 F= -.32677606E+03 E0= -.32677606E+03  d E =0.000000E+00
  in kB       9.27799    -1.08546    -4.78237     0.09119    -0.07182    -0.03664
  largest force 12.3 meV/Å
point 6
DAV:  14    -0.326776140517E+03    0.30790E-07   -0.56328E-08 10380   0.183E-03
   1 F= -.32677614E+03 E0= -.32677614E+03  d E =0.000000E+00
  in kB       9.24173    -1.14441    -4.87283     0.09302    -0.14299    -0.04077
  largest force 3.2 meV/Å
point 7
DAV:  14    -0.326776243266E+03    0.62610E-07   -0.10916E-07 10560   0.254E-03
   1 F= -.32677624E+03 E0= -.32677624E+03  d E =0.000000E+00
  in kB       9.17292    -1.20191    -4.96955     0.09740    -0.15322    -0.04882
  largest force 7.8 meV/Å
point 8
DAV:  14    -0.326776315562E+03    0.49615E-07   -0.14519E-07 10560   0.280E-03
   1 F= -.32677632E+03 E0= -.32677632E+03  d E =0.000000E+00
  in kB       9.18182    -1.20148    -4.96831     0.09815    -0.17290    -0.05079
  largest force 9.5 meV/Å
point 9
DAV:  14    -0.326776352265E+03    0.51303E-07   -0.60429E-08 10740   0.213E-03
   1 F= -.32677635E+03 E0= -.32677635E+03  d E =0.000000E+00
  in kB       9.20379    -1.14641    -4.93208     0.09739    -0.15483    -0.05124
  largest force 5.6 meV/Å
point 10
DAV:  14    -0.326776352246E+03    0.42746E-09   -0.10071E-09  9150   0.244E-04
   1 F= -.32677635E+03 E0= -.32677635E+03  d E =0.000000E+00
  in kB       9.20394    -1.14631    -4.93351     0.09756    -0.15489    -0.05097
  largest force 5.6 meV/Å
```

The last point's cell, positions and forces are:

```
  volume of cell :      554.59
      direct lattice vectors                 reciprocal lattice vectors
    -3.050090500  0.000028400 -0.000263500    -0.327861405 -0.104102006  0.015181149
     1.525225300 -4.803987500 -0.002781600    -0.000002356 -0.208163956  0.004835203
     1.473434500  0.879153900 37.849834800    -0.000002283 -0.000016023  0.026420656

 POSITION                                       TOTAL-FORCE (eV/Angst)
 -----------------------------------------------------------------------------------
      0.23464     -2.45205     25.27693         0.000058      0.000215      0.000359
     -1.59788      0.06575     12.31995        -0.000189     -0.001017     -0.000035
      1.64901     -2.28313     27.54367        -0.000163     -0.001080      0.001343
     -1.28512     -2.27390     11.52224        -0.001381      0.000481     -0.001875
     -0.02924     -2.33267     34.13621        -0.000190      0.000309      0.000240
      0.27953     -2.88476      5.36791        -0.000780      0.002533     -0.002437
     -1.45721     -1.22652     22.92043         0.000027     -0.000424      0.000082
      0.18452     -4.04196     12.37435         0.000210      0.000564      0.000314
     -1.41428     -0.19023     32.16448         0.000298      0.003803      0.003931
     -1.59842     -0.19366      6.96612         0.000413     -0.000681     -0.000421
      1.51750     -1.60186     36.58535        -0.000054     -0.000080     -0.000034
      0.06887      0.37204     23.23464        -0.000039      0.000051      0.000373
     -1.70187     -2.05187     10.94689         0.001099     -0.001029      0.002215
      0.26408     -0.52820     29.11223        -0.001207      0.003507      0.003972
     -0.17173     -2.39490      8.04824         0.000974     -0.000936      0.001229
     -1.27569      0.34418     32.66236        -0.000662     -0.004097     -0.003525
     -1.26694     -0.61458      6.45036        -0.000137      0.000725      0.000119
      0.00131     -0.09065     29.65334         0.001626     -0.003710     -0.003898
      0.23634     -2.81731      8.50413        -0.000488      0.000885     -0.001076
      0.37792     -1.96497     33.63423        -0.000119     -0.000396      0.000091
      0.07078     -2.38269      4.86118         0.000631     -0.002320      0.002252
      1.92380     -1.97417     37.08452        -0.000196      0.000469      0.000024
      0.06745     -2.55884     22.49775        -0.000000      0.000067      0.000334
     -1.45804     -1.31207     14.67513        -0.000017     -0.000047     -0.000136
     -0.08655     -1.84225     24.99473         0.000043      0.000424     -0.000326
      0.06557     -0.11403     14.48715         0.000074      0.000661      0.000188
      0.10202      0.69232     35.61380        -0.000044     -0.001354     -0.001298
     -1.46107     -2.50061      2.32060         0.000772      0.001829     -0.001744
      1.64731     -2.76732     28.10777         0.000440      0.001314     -0.001568
      0.06625     -0.99852     17.76075         0.000009      0.000078      0.000094
      1.86796     -2.71022     31.20174        -0.000804      0.001057     -0.000848
     -0.06428     -0.25549      3.41583         0.000175      0.000867      0.000306
     -2.87247     -0.33835      0.19804         0.000026      0.001416      0.000886
      0.06934     -0.70815     21.54743        -0.000139      0.000208     -0.000069
      0.06680     -2.16306     14.01322         0.000076     -0.000154     -0.000087
     -1.64261     -0.08195     26.07845        -0.000086      0.000066     -0.000038
      1.72993     -4.57143      9.94090        -0.001636     -0.003219     -0.003763
      1.46431     -2.30216     30.72900         0.000344     -0.001400      0.001123
     -1.17778     -4.67785      3.90051        -0.000387     -0.000597     -0.000315
     -1.22802      0.21920     26.61823         0.000165      0.000444     -0.000446
     -0.09443     -0.23543      9.44919         0.001641      0.003006      0.004086
      0.24300      0.17766     35.09628        -0.000123      0.001600      0.001410
     -1.15170     -2.07933      1.79165        -0.000848     -0.001422      0.001546
     -1.15821     -4.63276      0.70223        -0.000453     -0.000935     -0.001074
      1.59177     -3.67779     15.59347        -0.000249     -0.000112     -0.000716
      0.06669     -3.27399     19.73360        -0.000025      0.001202      0.000098
     -1.45676      0.41384     22.10852        -0.000034     -0.001268     -0.002648
     -1.45844     -2.31863     18.01362        -0.000240     -0.000817     -0.004009
      1.59257     -2.24049     21.35689        -0.000400     -0.001767      0.002073
      0.06680     -1.61994     15.61915        -0.000120     -0.000865     -0.000283
      0.06499     -0.46127     19.68583         0.001216      0.000476      0.000613
     -1.45960      0.28607     17.41165         0.000893      0.001467      0.003369
 -----------------------------------------------------------------------------------
    total drift:                                0.000026     -0.000458      0.000769
```

Strain 5 is ε₂ = 2%.

```
point 1
DAV:  14    -0.326733354393E+03    0.14394E-05   -0.16744E-05 23475   0.214E-02
   1 F= -.32673335E+03 E0= -.32673335E+03  d E =0.000000E+00
  in kB     -12.41740   -29.73493   -15.13116     0.09242    -0.14013    -0.59388
  largest force 453.5 meV/Å
point 2
DAV:  12    -0.326765432749E+03    0.54215E-06   -0.70267E-06 11595   0.165E-02
   1 F= -.32676543E+03 E0= -.32676543E+03  d E =0.000000E+00
  in kB      -8.08727   -19.00976    -5.02385     0.06755    -0.06410    -0.06357
  largest force 129.0 meV/Å
point 3
DAV:  12    -0.326764857625E+03   -0.10799E-05   -0.10476E-05 13500   0.151E-02
   1 F= -.32676486E+03 E0= -.32676486E+03  d E =0.000000E+00
  in kB      -7.77935   -19.42669    -4.32056     0.05551    -0.27678     0.02785
  largest force 152.4 meV/Å
point 4
DAV:  12    -0.326768466725E+03   -0.13235E-05   -0.10132E-05 17550   0.139E-02
   1 F= -.32676847E+03 E0= -.32676847E+03  d E =0.000000E+00
  in kB      -8.07207   -20.02643    -5.21592     0.05299     0.21142    -0.04840
  largest force 37.0 meV/Å
point 5
DAV:  14    -0.326768553827E+03    0.17777E-06   -0.86836E-07 10560   0.641E-03
   1 F= -.32676855E+03 E0= -.32676855E+03  d E =0.000000E+00
  in kB      -8.19996   -20.20753    -5.29649     0.06238    -0.13058    -0.05744
  largest force 56.8 meV/Å
point 6
DAV:  14    -0.326769065151E+03    0.41902E-07   -0.24004E-07 10560   0.387E-03
   1 F= -.32676907E+03 E0= -.32676907E+03  d E =0.000000E+00
  in kB      -8.03431   -20.01800    -5.16674     0.05976    -0.22647    -0.04970
  largest force 12.5 meV/Å
point 7
DAV:  14    -0.326769217373E+03    0.13881E-07   -0.15304E-07 10560   0.271E-03
   1 F= -.32676922E+03 E0= -.32676922E+03  d E =0.000000E+00
  in kB      -8.04772   -19.98484    -5.18791     0.05903    -0.04365    -0.05130
  largest force 6.1 meV/Å
point 8
DAV:  14    -0.326769353606E+03    0.76940E-07   -0.16021E-07 10560   0.312E-03
   1 F= -.32676935E+03 E0= -.32676935E+03  d E =0.000000E+00
  in kB      -8.06017   -19.99114    -5.18569     0.05837    -0.01893    -0.05735
  largest force 5.4 meV/Å
point 9
DAV:  14    -0.326769560538E+03    0.57370E-06   -0.37297E-07 12345   0.608E-03
   1 F= -.32676956E+03 E0= -.32676956E+03  d E =0.000000E+00
  in kB      -8.08793   -19.99735    -5.20813     0.05530    -0.02757    -0.07269
  largest force 12.9 meV/Å
point 10
DAV:  14    -0.326769618270E+03    0.76949E-07   -0.11755E-07 10560   0.273E-03
   1 F= -.32676962E+03 E0= -.32676962E+03  d E =0.000000E+00
  in kB      -8.04835   -19.90695    -5.08931     0.04717    -0.03441    -0.04684
  largest force 4.8 meV/Å
point 11
DAV:  14    -0.326769618131E+03   -0.49113E-10   -0.11594E-09  9660   0.250E-04
   1 F= -.32676962E+03 E0= -.32676962E+03  d E =0.000000E+00
  in kB      -8.04794   -19.90695    -5.08797     0.04709    -0.03414    -0.04723
  largest force 4.6 meV/Å
```

The last point's cell, positions and forces are:

```
  volume of cell :      577.22
      direct lattice vectors                 reciprocal lattice vectors
    -3.112337200  0.000029000 -0.000263500    -0.321304183 -0.102060788  0.015181150
     1.556352300 -4.900067300 -0.002781600    -0.000002311 -0.204082308  0.004835203
     1.503504600  0.896737000 37.849834800    -0.000002237 -0.000015709  0.026420656

 POSITION                                       TOTAL-FORCE (eV/Angst)
 -----------------------------------------------------------------------------------
      0.22037     -2.44021     25.23700         0.000271     -0.000630     -0.000153
     -1.60874      0.06391     12.41110         0.000413      0.001228      0.000000
      1.68211     -2.31104     27.48373         0.000159      0.000529     -0.000431
     -1.32263     -2.31218     11.64721         0.001926     -0.000626      0.003274
     -0.02544     -2.37400     34.14153        -0.000081      0.000082     -0.000096
      0.28414     -2.93851      5.36874         0.000713     -0.001963      0.002495
     -1.48861     -1.20933     22.81913         0.000048      0.000523      0.000109
      0.17112     -4.12669     12.44311        -0.000459     -0.001671      0.000077
     -1.44401     -0.19453     32.16628        -0.000959     -0.001895     -0.002279
     -1.62615     -0.21253      6.98674        -0.000206      0.000460      0.001273
      1.55343     -1.63613     36.58280        -0.000225      0.000047     -0.000102
      0.06798      0.39728     23.10631         0.000150      0.000215     -0.000634
     -1.72801     -2.10885     11.05710        -0.001870      0.000492     -0.004168
      0.26938     -0.52920     29.07678         0.001562     -0.001780     -0.003178
     -0.17893     -2.45735      8.10357        -0.000183      0.000710     -0.000110
     -1.29879      0.33904     32.66287         0.000672      0.002266      0.001865
     -1.29124     -0.62653      6.46768         0.000489     -0.000791     -0.000198
      0.00736     -0.09897     29.62373        -0.001355      0.002382      0.002262
      0.23499     -2.87973      8.55411         0.000669     -0.000528      0.001049
      0.38966     -2.01783     33.63772        -0.000228      0.000013     -0.000105
      0.07394     -2.43784      4.86144        -0.001029      0.002053     -0.001666
      1.96414     -2.00173     37.08335        -0.000063     -0.000159      0.000090
      0.06754     -2.63259     22.41948         0.000053     -0.000172     -0.000300
     -1.48854     -1.36149     14.76995         0.000060      0.000104      0.000766
     -0.08086     -1.84284     24.90993        -0.000147      0.000625     -0.000264
      0.06657     -0.15104     14.56517         0.000022     -0.000423     -0.000141
      0.10962      0.70116     35.61380         0.000318     -0.001966     -0.002146
     -1.48506     -2.53594      2.32002        -0.000586     -0.000637      0.000948
      1.67468     -2.80375     28.04039         0.000017     -0.000333      0.000139
      0.06719     -1.05852     17.76096         0.000077      0.001284     -0.000265
      1.90576     -2.76100     31.19661        -0.000031     -0.000080     -0.000160
     -0.06918     -0.24981      3.42309        -0.000070     -0.000115     -0.000014
     -2.92557     -0.33248      0.18661        -0.000011      0.000708      0.000539
      0.06820     -0.70520     21.51368         0.000066      0.000089      0.000033
      0.06784     -2.20972     14.06167         0.000070      0.000736     -0.000393
     -1.67627     -0.04580     25.97780         0.000509      0.000672      0.000727
      0.20698      0.21825     10.01752         0.001374      0.001838      0.002176
      1.49489     -2.36084     30.72339        -0.000277      0.000420     -0.000641
     -1.20603     -4.77911      3.90951        -0.000060      0.000217      0.000208
     -1.25805      0.25639     26.51426        -0.000300      0.000229     -0.000047
     -0.09577     -0.24204      9.51830        -0.001165     -0.002149     -0.002086
      0.25450      0.18778     35.09597        -0.000516      0.002232      0.002136
     -1.17244     -2.12305      1.78651         0.000467      0.000914     -0.000988
     -1.18306     -4.72432      0.69323        -0.000351     -0.000426     -0.000554
      1.62381     -3.76794     15.65464         0.000068      0.000248      0.000267
      0.06735     -3.35195     19.71162         0.000087     -0.000071     -0.000225
     -1.48818      0.43408     22.01593        -0.000211     -0.001619      0.001291
     -1.48884     -2.37831     18.03942         0.000151      0.000571      0.001811
      1.62372     -2.29264     21.29261         0.000075     -0.000529     -0.000770
      0.06750     -1.68429     15.67280         0.000029     -0.001774      0.000356
      0.06686     -0.47779     19.66530        -0.000004      0.000167     -0.001094
     -1.48906      0.27340     17.44342        -0.000128     -0.001721     -0.000683
 -----------------------------------------------------------------------------------
    total drift:                               -0.000149      0.000361      0.000248
```

Strain 5 reversed is ε₂ = −2%.

```
point 1
DAV:  14    -0.326728209794E+03    0.18881E-05   -0.58471E-06 17445   0.146E-02
   1 F= -.32672821E+03 E0= -.32672821E+03  d E =0.000000E+00
  in kB       3.71399    23.51763     6.33889     0.01611     0.20079     0.52477
  largest force 493.9 meV/Å
point 2
DAV:  12    -0.326765969113E+03   -0.18772E-05   -0.23094E-05 22695   0.185E-02
   1 F= -.32676597E+03 E0= -.32676597E+03  d E =0.000000E+00
  in kB      -0.86014    12.74907    -3.47772     0.05555    -0.19181    -0.02061
  largest force 60.8 meV/Å
point 3
DAV:  10    -0.326766865915E+03   -0.28418E-07   -0.17380E-05 14640   0.231E-02
   1 F= -.32676687E+03 E0= -.32676687E+03  d E =0.000000E+00
  in kB      -1.59437    12.20692    -4.54945     0.05280     0.13627    -0.06384
  largest force 63.0 meV/Å
point 4
DAV:   9    -0.326767325329E+03    0.16596E-05   -0.20164E-05 11145   0.239E-02
   1 F= -.32676733E+03 E0= -.32676733E+03  d E =0.000000E+00
  in kB      -1.56979    12.23573    -4.51310     0.05073    -0.02425    -0.05710
  largest force 17.7 meV/Å
point 5
DAV:  14    -0.326767392755E+03   -0.11220E-07   -0.11551E-07 10230   0.204E-03
   1 F= -.32676739E+03 E0= -.32676739E+03  d E =0.000000E+00
  in kB      -1.53063    12.18811    -4.37393     0.05142     0.02697    -0.04286
  largest force 7.6 meV/Å
point 6
DAV:  14    -0.326767451493E+03    0.14723E-07   -0.10026E-07 10515   0.202E-03
   1 F= -.32676745E+03 E0= -.32676745E+03  d E =0.000000E+00
  in kB      -1.60321    12.10009    -4.48671     0.05058     0.03102    -0.04225
  largest force 5.3 meV/Å
point 7
DAV:  14    -0.326767528990E+03    0.34910E-07   -0.12320E-07 10560   0.259E-03
   1 F= -.32676753E+03 E0= -.32676753E+03  d E =0.000000E+00
  in kB      -1.70647    12.00015    -4.68366     0.04940     0.04117    -0.04367
  largest force 4.5 meV/Å
point 8
DAV:  14    -0.326767593959E+03    0.48471E-07   -0.13284E-07 10560   0.293E-03
   1 F= -.32676759E+03 E0= -.32676759E+03  d E =0.000000E+00
  in kB      -1.67362    11.99743    -4.64587     0.04733     0.01316    -0.04270
  largest force 4.7 meV/Å
point 9
DAV:  14    -0.326767622738E+03    0.28418E-07   -0.43980E-08 10560   0.175E-03
   1 F= -.32676762E+03 E0= -.32676762E+03  d E =0.000000E+00
  in kB      -1.62661    12.03669    -4.58267     0.04317     0.00022    -0.03582
  largest force 2.0 meV/Å
point 10
DAV:  14    -0.326767622727E+03   -0.16917E-09   -0.26311E-09  8610   0.334E-04
   1 F= -.32676762E+03 E0= -.32676762E+03  d E =0.000000E+00
  in kB      -1.62652    12.03716    -4.58373     0.04333     0.00016    -0.03564
  largest force 1.9 meV/Å
```

The last point's cell, positions and forces are:

```
  volume of cell :      554.59
      direct lattice vectors                 reciprocal lattice vectors
    -3.112337200  0.000027800 -0.000263500    -0.321304180 -0.106226534  0.015181149
     1.556352300 -4.707907800 -0.002781600    -0.000002307 -0.212412197  0.004835202
     1.503504600  0.861570800 37.849834800    -0.000002237 -0.000016350  0.026420656

 POSITION                                       TOTAL-FORCE (eV/Angst)
 -----------------------------------------------------------------------------------
      0.22408     -2.40748     25.26880        -0.000861      0.001331     -0.000694
     -1.61559      0.01537     12.31482        -0.000171     -0.000120      0.000183
      1.68066     -2.25167     27.53588        -0.000467     -0.000950      0.000665
     -1.31849     -2.29666     11.48594        -0.000795      0.000429     -0.001101
     -0.02299     -2.28158     34.13879        -0.000198      0.000050     -0.000032
      0.25094     -2.83864      5.37576        -0.000227      0.000281     -0.000850
     -1.48779     -1.19897     22.95167         0.000054      0.000120     -0.000223
      0.17580     -3.98969     12.38212         0.000221      0.000088     -0.000234
     -1.43159     -0.20390     32.16081         0.000035      0.000171      0.000498
     -1.60728     -0.22628      6.97550         0.000446     -0.000264     -0.000643
      1.55239     -1.53645     36.57815        -0.000013     -0.000113     -0.000012
      0.06914      0.42599     23.22725         0.000043     -0.000048     -0.000192
     -1.73383     -2.04070     10.92399         0.000685     -0.000371      0.001782
      0.25520     -0.55991     29.09707         0.000070      0.000528      0.000589
     -0.16178     -2.38756      8.04042         0.000401     -0.000148      0.000176
     -1.32348      0.33081     32.66562        -0.000235     -0.000259     -0.000236
     -1.29502     -0.64231      6.44407        -0.000352      0.000225      0.000181
      0.02223     -0.12138     29.65069         0.000154     -0.000648     -0.000488
      0.24089     -2.80493      8.50560        -0.000011      0.000242     -0.000294
      0.38088     -1.92135     33.62886        -0.000217     -0.000161      0.000203
      0.07884     -2.33023      4.86176         0.000463     -0.000491      0.000539
      1.95403     -1.90114     37.08657        -0.000359     -0.000070     -0.000167
      0.06909     -2.44813     22.47506         0.000081     -0.000147     -0.000044
     -1.48661     -1.27850     14.72884         0.000083      0.000029     -0.000220
     -0.07676     -1.79126     24.97781         0.000985     -0.001138      0.000480
      0.06833     -0.13268     14.47152         0.000043     -0.000339     -0.000085
      0.12123      0.70225     35.61592         0.000297     -0.000480     -0.000535
     -1.47591     -2.40474      2.32402         0.000154     -0.000072     -0.000137
      1.68070     -2.74393     28.09294         0.000568      0.001038     -0.000830
      0.06937     -0.95376     17.77803         0.000067     -0.000001     -0.000234
      1.89842     -2.68086     31.19970        -0.000163      0.000154     -0.000164
     -0.05239     -0.22850      3.40929        -0.000010     -0.000029     -0.000071
     -2.92495     -0.29358      0.19501         0.000487      0.000483      0.000568
      0.06895     -0.63956     21.55243         0.000071      0.000026     -0.000094
      0.06964     -2.19271     14.03959         0.000031     -0.000298     -0.000256
     -1.67258     -0.09589     26.08434         0.000197      0.000017      0.000351
      0.18739      0.19869      9.95140        -0.000486     -0.000619     -0.001087
      1.49895     -2.28186     30.71590        -0.000135     -0.000271      0.000325
     -1.20097     -4.56062      3.90170        -0.000313     -0.000315     -0.000050
     -1.26034      0.20973     26.62333        -0.000092      0.000116     -0.000623
     -0.07348     -0.28392      9.44960         0.000491      0.000690      0.001370
      0.23679      0.18816     35.09167        -0.000722      0.000418      0.000559
     -1.18873     -1.98195      1.78397        -0.000565     -0.000255      0.000020
     -1.21000     -4.48906      0.70666        -0.000695     -0.000780     -0.000737
      1.62571     -3.60947     15.59781         0.000061      0.000187      0.000032
      0.06944     -3.16616     19.74449         0.000064     -0.000233     -0.000753
     -1.48708      0.43350     22.12562         0.000128     -0.000240      0.000301
     -1.48669     -2.26732     18.01806         0.000144      0.000287     -0.000227
      1.62534     -2.15846     21.35379         0.000070      0.001034      0.000329
      0.06944     -1.59671     15.63031         0.000141      0.000481      0.001031
      0.06965     -0.40892     19.68347         0.000181      0.000366      0.000145
     -1.48704      0.30526     17.41320         0.000170      0.000065      0.000985
 -----------------------------------------------------------------------------------
    total drift:                               -0.000135     -0.000070      0.000812
```

Strain 6 is ε₃ = 2%.

```
point 1
DAV:  15    -0.326748869534E+03    0.13742E-05   -0.49512E-06 16200   0.142E-02
   1 F= -.32674887E+03 E0= -.32674887E+03  d E =0.000000E+00
  in kB     -13.66486   -15.08596   -25.45368     0.22526    -1.03273    -0.85029
  largest force 383.6 meV/Å
point 2
DAV:  13    -0.326809013493E+03    0.13106E-05   -0.16709E-05 18885   0.243E-02
   1 F= -.32680901E+03 E0= -.32680901E+03  d E =0.000000E+00
  in kB      -4.62041    -4.33432    -3.56117     0.04822     0.31044    -0.06893
  largest force 309.8 meV/Å
point 3
DAV:  15    -0.326699827404E+03   -0.20505E-05   -0.17051E-05 20295   0.221E-02
   1 F= -.32669983E+03 E0= -.32669983E+03  d E =0.000000E+00
  in kB       1.28114    -2.21366     4.35280    -0.07620     0.20843     0.39749
  largest force 972.4 meV/Å
point 4
DAV:  14    -0.326820216456E+03    0.10083E-05   -0.23213E-05 16845   0.281E-02
   1 F= -.32682022E+03 E0= -.32682022E+03  d E =0.000000E+00
  in kB      -5.28728    -5.68058    -6.01516     0.05129    -0.15955    -0.03039
  largest force 81.6 meV/Å
point 5
DAV:  14    -0.326820386544E+03    0.60047E-07   -0.85402E-07 10680   0.668E-03
   1 F= -.32682039E+03 E0= -.32682039E+03  d E =0.000000E+00
  in kB      -4.82911    -5.40230    -6.00048     0.05025     0.06493    -0.04529
  largest force 109.8 meV/Å
point 6
DAV:  14    -0.326821725041E+03    0.16755E-07   -0.25611E-07 10560   0.327E-03
   1 F= -.32682173E+03 E0= -.32682173E+03  d E =0.000000E+00
  in kB      -4.81821    -5.13007    -5.36850     0.05151    -0.00752    -0.03408
  largest force 9.1 meV/Å
point 7
DAV:  14    -0.326821864542E+03    0.79128E-07   -0.81419E-08 10560   0.249E-03
   1 F= -.32682186E+03 E0= -.32682186E+03  d E =0.000000E+00
  in kB      -4.81320    -5.18851    -5.32121     0.05084    -0.00723    -0.03424
  largest force 9.2 meV/Å
point 8
DAV:  14    -0.326822123643E+03    0.46503E-06   -0.33216E-07 11535   0.519E-03
   1 F= -.32682212E+03 E0= -.32682212E+03  d E =0.000000E+00
  in kB      -4.80376    -5.19355    -5.29526     0.04960    -0.05014    -0.03500
  largest force 13.4 meV/Å
point 9
DAV:  14    -0.326822280042E+03    0.32192E-06   -0.13731E-07 11235   0.466E-03
   1 F= -.32682228E+03 E0= -.32682228E+03  d E =0.000000E+00
  in kB      -4.79475    -5.16638    -5.28092     0.03997    -0.03740    -0.02173
  largest force 8.2 meV/Å
point 10
DAV:  14    -0.326822391966E+03    0.44816E-06   -0.40268E-07 13140   0.537E-03
   1 F= -.32682239E+03 E0= -.32682239E+03  d E =0.000000E+00
  in kB      -4.77203    -5.11455    -5.25265     0.03789    -0.05000    -0.02128
  largest force 7.1 meV/Å
point 11
DAV:  14    -0.326822473217E+03    0.26817E-06   -0.30657E-07 12090   0.467E-03
   1 F= -.32682247E+03 E0= -.32682247E+03  d E =0.000000E+00
  in kB      -4.75777    -5.09683    -5.23017     0.03490    -0.03104    -0.01877
  largest force 10.5 meV/Å
point 12
DAV:  14    -0.326822550938E+03    0.16745E-06   -0.13532E-07 11310   0.365E-03
   1 F= -.32682255E+03 E0= -.32682255E+03  d E =0.000000E+00
  in kB      -4.75470    -5.08645    -5.22919     0.03642    -0.03343    -0.02797
  largest force 3.7 meV/Å
point 13
DAV:  14    -0.326822550909E+03   -0.10077E-08   -0.18668E-09  9315   0.297E-04
   1 F= -.32682255E+03 E0= -.32682255E+03  d E =0.000000E+00
  in kB      -4.75382    -5.08577    -5.22745     0.03652    -0.03329    -0.02835
  largest force 3.5 meV/Å
```

The last point's cell, positions and forces are:

```
  volume of cell :      577.22
      direct lattice vectors                 reciprocal lattice vectors
    -3.112337200  0.000028400 -0.000268800    -0.321304182 -0.104102005  0.014883480
     1.556352300 -4.803987500 -0.002837200    -0.000002309 -0.208163956  0.004740395
     1.503504600  0.879153900 38.606831500    -0.000002237 -0.000016023  0.025902604

 POSITION                                       TOTAL-FORCE (eV/Angst)
 -----------------------------------------------------------------------------------
      0.21758     -2.42205     25.65166         0.000173      0.000276     -0.000057
     -1.61765      0.03002     12.72019         0.000305      0.000836      0.000066
      1.68417     -2.27255     27.97492         0.000021     -0.000372      0.000420
     -1.32331     -2.33214     11.86438         0.001199     -0.000068      0.002194
     -0.02149     -2.33127     34.80918        -0.000087      0.000073     -0.000425
      0.25414     -2.89041      5.49662        -0.000190      0.000268      0.000229
     -1.48740     -1.20120     23.26156         0.000038     -0.000475     -0.000323
      0.17519     -4.06964     12.76611        -0.000200     -0.000790      0.000206
     -1.43322     -0.19371     32.79611        -0.000040     -0.000022     -0.000478
     -1.60823     -0.21234      7.14737         0.000304     -0.000349      0.000534
      1.55406     -1.58681     37.30938        -0.000256      0.000176     -0.000315
      0.06944      0.40716     23.53683        -0.000124     -0.000017     -0.000189
     -1.73976     -2.06512     11.30851        -0.001126      0.000150     -0.002210
      0.27382     -0.53157     29.61702         0.000186     -0.000238     -0.000529
     -0.16080     -2.41874      8.28846         0.000332     -0.000277      0.000418
     -1.32337      0.33745     33.30425        -0.000148      0.000202     -0.000323
     -1.30240     -0.63687      6.61902        -0.000070     -0.000047      0.000637
      0.02221     -0.10283     30.17003        -0.000290      0.000498      0.000131
      0.23908     -2.83681      8.75546        -0.000141      0.000318     -0.000020
      0.37845     -1.96260     34.30217        -0.000231     -0.000000     -0.000239
      0.08527     -2.38145      4.98209        -0.000002     -0.000232      0.000803
      1.94990     -1.96033     37.81595         0.000045     -0.000108      0.000085
      0.06919     -2.54186     22.82793         0.000000      0.000007     -0.000861
     -1.48631     -1.32106     15.12973        -0.000035     -0.000331     -0.000239
     -0.07551     -1.81333     25.33814         0.000095     -0.000120     -0.000115
      0.06872     -0.14328     14.89597        -0.000010      0.000446      0.000171
      0.12841      0.70195     36.32048        -0.000335      0.001007      0.000688
     -1.47332     -2.47786      2.36280        -0.000056      0.000070      0.000003
      1.69059     -2.75927     28.53684        -0.000012      0.000333     -0.000029
      0.06987     -1.00642     18.14518        -0.000033     -0.000441     -0.000230
      1.89599     -2.71252     31.78431         0.000014     -0.000086     -0.000504
     -0.05036     -0.24634      3.48674        -0.000160     -0.000137      0.000102
     -2.91451     -0.32144      0.19688        -0.000512     -0.001221     -0.001336
      0.06922     -0.68022     21.90876        -0.000046     -0.000286     -0.000433
      0.06990     -2.20420     14.42993        -0.000002     -0.000070      0.000314
     -1.67070     -0.07198     26.47696         0.000752      0.000633      0.001200
      0.18365      0.21271     10.27649         0.000554      0.000666      0.001291
      1.49450     -2.31371     31.30203        -0.000077      0.000109     -0.000560
     -1.20622     -4.66800      3.98003        -0.000058     -0.000012      0.000274
     -1.25934      0.24668     27.00904        -0.000510     -0.000638     -0.001204
     -0.07508     -0.26654      9.77040        -0.000446     -0.000825     -0.000783
      0.22385      0.18276     35.79726         0.000020     -0.000793     -0.001140
     -1.19097     -2.05250      1.82229        -0.000154      0.000008      0.000135
     -1.21616     -4.61042      0.71064         0.000274      0.001348      0.001239
      1.62618     -3.69080     16.00391        -0.000105     -0.000658      0.000907
      0.06960     -3.26011     20.10504        -0.000003      0.000754      0.000947
     -1.48669      0.43387     22.44277         0.000396     -0.002457      0.000152
     -1.48659     -2.32393     18.40716         0.000119     -0.001706     -0.002081
      1.62543     -2.22875     21.70157        -0.000074      0.002101      0.002788
      0.06969     -1.64223     16.03117         0.000033      0.000323      0.000363
      0.06997     -0.44464     20.05230         0.000098      0.002071     -0.000759
     -1.48655      0.29024     17.80634         0.000574      0.000100     -0.000913
 -----------------------------------------------------------------------------------
    total drift:                                0.000353      0.000370      0.000741
```

Strain 6 reversed is ε₃ = −2%.

```
point 1
DAV:  31    -0.326746098403E+03    0.15327E-06   -0.34360E-06 15720   0.785E-03
   1 F= -.32674610E+03 E0= -.32674610E+03  d E =0.000000E+00
  in kB       4.77728     6.32100    18.35699    -0.11491     1.11126     0.78585
  largest force 431.5 meV/Å
point 2
DAV:  14    -0.326821340555E+03    0.14405E-05   -0.34786E-06 15390   0.134E-02
   1 F= -.32682134E+03 E0= -.32682134E+03  d E =0.000000E+00
  in kB      -4.08162    -3.22663    -3.05753     0.05390     0.01354    -0.03567
  largest force 98.6 meV/Å
point 3
DAV:  11    -0.326822083436E+03    0.11274E-05   -0.21503E-05 20160   0.248E-02
   1 F= -.32682208E+03 E0= -.32682208E+03  d E =0.000000E+00
  in kB      -4.83253    -5.00124    -4.24641     0.06571    -0.16767    -0.12047
  largest force 59.7 meV/Å
point 4
DAV:   9    -0.326823855972E+03    0.14671E-05   -0.23092E-05 19545   0.243E-02
   1 F= -.32682386E+03 E0= -.32682386E+03  d E =0.000000E+00
  in kB      -4.77710    -4.50188    -4.02893     0.06327     0.11318    -0.08934
  largest force 22.5 meV/Å
point 5
DAV:  14    -0.326824072580E+03    0.14340E-06   -0.15381E-07 10740   0.330E-03
   1 F= -.32682407E+03 E0= -.32682407E+03  d E =0.000000E+00
  in kB      -4.76421    -4.45285    -4.13200     0.05933    -0.03537    -0.07700
  largest force 11.3 meV/Å
point 6
DAV:  14    -0.326824247681E+03    0.95280E-07   -0.69184E-08 10680   0.236E-03
   1 F= -.32682425E+03 E0= -.32682425E+03  d E =0.000000E+00
  in kB      -4.82501    -4.50461    -4.22336     0.05818    -0.01768    -0.06905
  largest force 6.5 meV/Å
point 7
DAV:  14    -0.326824442493E+03    0.43341E-06   -0.12381E-07 11280   0.419E-03
   1 F= -.32682444E+03 E0= -.32682444E+03  d E =0.000000E+00
  in kB      -4.85959    -4.60184    -4.36531     0.05810    -0.00360    -0.06758
  largest force 11.1 meV/Å
point 8
DAV:  14    -0.326824484220E+03    0.18903E-07   -0.43640E-08 10560   0.152E-03
   1 F= -.32682448E+03 E0= -.32682448E+03  d E =0.000000E+00
  in kB      -4.85028    -4.55145    -4.31686     0.05753    -0.01212    -0.05361
  largest force 4.3 meV/Å
point 9
DAV:  14    -0.326824560511E+03    0.56642E-07   -0.45049E-07 11820   0.321E-03
   1 F= -.32682456E+03 E0= -.32682456E+03  d E =0.000000E+00
  in kB      -4.82256    -4.49221    -4.24052     0.05235     0.02177    -0.03113
  largest force 12.9 meV/Å
point 10
DAV:  14    -0.326824598646E+03    0.69904E-08   -0.12217E-07 10560   0.162E-03
   1 F= -.32682460E+03 E0= -.32682460E+03  d E =0.000000E+00
  in kB      -4.83255    -4.51669    -4.27761     0.04844    -0.01468    -0.04052
  largest force 7.1 meV/Å
point 11
DAV:  14    -0.326824650557E+03    0.30447E-06   -0.97165E-08 11430   0.402E-03
   1 F= -.32682465E+03 E0= -.32682465E+03  d E =0.000000E+00
  in kB      -4.85471    -4.55630    -4.34567     0.03682    -0.02731    -0.06183
  largest force 3.7 meV/Å
point 12
DAV:  14    -0.326824650464E+03   -0.21828E-09   -0.14644E-09  8940   0.346E-04
   1 F= -.32682465E+03 E0= -.32682465E+03  d E =0.000000E+00
  in kB      -4.85581    -4.55738    -4.34661     0.03662    -0.02747    -0.06160
  largest force 3.7 meV/Å
```

The last point's cell, positions and forces are:

```
  volume of cell :      554.59
      direct lattice vectors                 reciprocal lattice vectors
    -3.112337200  0.000028400 -0.000258200    -0.321304181 -0.104102005  0.015490969
     1.556352300 -4.803987500 -0.002726000    -0.000002309 -0.208163956  0.004933880
     1.503504600  0.879153900 37.092838100    -0.000002237 -0.000016023  0.026959853

 POSITION                                       TOTAL-FORCE (eV/Angst)
 -----------------------------------------------------------------------------------
      0.22608     -2.41589     24.84823        -0.000816      0.001194     -0.001020
     -1.60450      0.04232     12.00789         0.000700      0.002442      0.000041
      1.68291     -2.27464     27.02751        -0.000234     -0.000264      0.000806
     -1.31743     -2.28837     11.27033        -0.001509      0.000822     -0.003310
     -0.03737     -2.32466     33.49447        -0.000022      0.000445     -0.000182
      0.26514     -2.90096      5.23027         0.000039      0.000407     -0.000586
     -1.48679     -1.19825     22.50097         0.000270      0.000101     -0.000052
      0.17631     -4.05357     12.05554        -0.000661     -0.002310     -0.000295
     -1.44171     -0.19976     31.55918        -0.000161      0.000403      0.000274
     -1.61331     -0.22901      6.80162        -0.000082     -0.000173     -0.000020
      1.53843     -1.58782     35.85657         0.000024     -0.000264      0.000480
      0.07022      0.41113     22.77655        -0.000007     -0.000377     -0.000180
     -1.71576     -2.08502     10.67521         0.001518     -0.000993      0.002971
      0.26302     -0.54504     28.56905         0.000060      0.000604     -0.000112
     -0.15493     -2.42659      7.85817        -0.000269      0.000118     -0.000406
     -1.31934      0.34061     32.05472        -0.000011     -0.000481     -0.000259
     -1.29170     -0.64554      6.27608         0.000183      0.000084      0.000317
      0.01983     -0.10077     29.11371        -0.000174     -0.000816     -0.000478
      0.25239     -2.85714      8.30699         0.000374     -0.000400      0.000698
      0.37661     -1.97212     32.98718        -0.000229     -0.000185      0.000656
      0.07429     -2.38954      4.72593        -0.000153     -0.000333      0.000200
      1.94738     -1.94929     36.36157        -0.000201      0.000203      0.000082
      0.06978     -2.53871     22.06598         0.000204     -0.000603      0.000186
     -1.48584     -1.31911     14.37099         0.000145     -0.000073      0.000074
     -0.06834     -1.80730     24.53583         0.000706     -0.000824      0.001238
      0.06922     -0.14185     14.13837         0.000152      0.000023     -0.000330
      0.10680      0.70376     34.92462        -0.000231     -0.000176     -0.000022
     -1.49088     -2.47685      2.28195        -0.000047      0.000322     -0.000490
      1.68495     -2.77106     27.58089         0.000385      0.000341     -0.000627
      0.07038     -1.00534     17.38576         0.000182     -0.000084      0.000145
      1.89979     -2.72147     30.63335        -0.000277      0.000444     -0.000318
     -0.07469     -0.24504      3.34073         0.000061      0.000362     -0.000166
     -2.93157     -0.31560      0.18468        -0.000141      0.000146      0.000165
      0.06978     -0.67716     21.14880         0.000259     -0.000139      0.000415
      0.07033     -2.19931     13.67099         0.000486     -0.000080      0.000006
     -1.66373     -0.05691     25.57476         0.001574      0.001396      0.002932
      0.21285      0.20610      9.69132        -0.000082     -0.001283     -0.001062
      1.49213     -2.31800     30.16014        -0.000005     -0.000324      0.000462
     -1.21301     -4.67762      3.82799        -0.000189     -0.000102     -0.000629
     -1.25227      0.23626     26.12149        -0.001600     -0.001283     -0.001970
     -0.08077     -0.27158      9.20300         0.000339      0.001108      0.001140
      0.23240      0.18795     34.40430        -0.000127      0.000198      0.000741
     -1.19542     -2.05485      1.74567        -0.000229     -0.000254     -0.000065
     -1.20517     -4.60541      0.69099        -0.000223     -0.000151     -0.000257
      1.62672     -3.68883     15.24545         0.000090     -0.000038      0.000653
      0.07017     -3.25764     19.34545         0.000112      0.000274      0.000725
     -1.48601      0.43678     21.68257         0.000126     -0.000559      0.000613
     -1.48602     -2.32241     17.64774        -0.000051      0.000637      0.000460
      1.62606     -2.22564     20.94101        -0.000174      0.000542     -0.002000
      0.07019     -1.63998     15.27267        -0.000371      0.000425      0.000209
      0.07053     -0.44194     19.29238         0.000162     -0.001293     -0.000832
     -1.48597      0.29171     17.04726         0.000124      0.000823     -0.001022
 -----------------------------------------------------------------------------------
    total drift:                               -0.000062      0.000187     -0.000643
```

### From the stresses to their changes

With a finite basis, VASP's normal stresses carry an offset, which its energies don't, and which falls as one over the volume. It can be read from any strain that changes the volume, provided that both its cells settled and stayed in the same state. Between the two signs, Simpson's rule gives the work per volume as (σ₊ + 4σ₀ + σ₋)·ε/3, and the excess of that over the rise in energy per volume, divided by the change in relative volume, is the offset.

| strain | work (MPa) | rise in energy (MPa) | change in relative volume | offset (GPa) |
| --- | --- | --- | --- | --- |
| 4 | 19.26 | 0.31 | 0.040 | 0.474 |
| 5 | 18.27 | -0.56 | 0.040 | 0.471 |
| 6 | 19.52 | 0.59 | 0.040 | 0.473 |

Their median, 0.473 GPa, times the unstrained volume over the cell's own, is taken off every normal stress from here on. The values span 0.003 GPa. That leaves the unstrained cell with a stress of 0.014 0.015 0.019 -0.003 0.005 -0.005 GPa.

Strain 1. Less the offset, the relaxed stress is -0.002 0.014 0.014 0.107 0.005 -0.004 GPa, and the opposite strain's 0.021 0.006 0.008 -0.100 0.005 -0.004. Half their difference is -0.012 0.004 0.003 0.104 0.000 0.000 GPa. From the first points, with the atoms clamped, it is -0.158 0.029 0.162 1.352 -0.026 0.088 GPa. The atoms relaxed away from where the strain put them. Taking half the difference between the two signs, the root mean square and the largest shift of each element are, in mÅ: H 67.3 and 133.5; Si 64.4 and 84.1; Mo 66.1 and 102.2.

Strain 2. Less the offset, the relaxed stress is 0.018 0.012 0.010 0.005 0.034 -0.008 GPa, and the opposite strain's 0.019 0.010 0.014 0.006 -0.027 0.002. Half their difference is -0.001 0.001 -0.002 0.000 0.030 -0.005 GPa. From the first points, with the atoms clamped, it is 0.085 0.083 0.121 -0.026 1.293 -0.072 GPa. The atoms relaxed away from where the strain put them. Taking half the difference between the two signs, the root mean square and the largest shift of each element are, in mÅ: H 113.0 and 217.2; Si 65.7 and 85.2; Mo 68.4 and 106.7.

Strain 3. Less the offset, the relaxed stress is -0.024 -0.036 0.012 0.003 -0.006 0.980 GPa, and the opposite strain's -0.026 -0.035 0.008 0.002 0.014 -0.988. Half their difference is 0.001 0.000 0.002 0.001 -0.010 0.984 GPa. From the first points, with the atoms clamped, it is -0.017 -0.005 -0.023 0.088 -0.072 1.238 GPa. The atoms relaxed away from where the strain put them. Taking half the difference between the two signs, the root mean square and the largest shift of each element are, in mÅ: H 61.1 and 148.9; Si 10.1 and 10.9; Mo 11.9 and 22.1.

Strain 4. Less the offset, the relaxed stress is 1.397 0.347 0.019 -0.003 0.003 -0.004 GPa, and the opposite strain's -1.403 -0.368 0.011 0.015 0.005 -0.010. Half their difference is 1.400 0.357 0.004 -0.009 -0.001 0.003 GPa. From the first points, with the atoms clamped, it is 2.143 0.825 0.938 -0.104 0.058 -0.013 GPa. The atoms relaxed away from where the strain put them. Taking half the difference between the two signs, the root mean square and the largest shift of each element are, in mÅ: H 39.5 and 81.6; Si 25.7 and 32.2; Mo 27.9 and 44.6.

Strain 5. Less the offset, the relaxed stress is 0.341 1.527 0.045 0.003 0.005 -0.005 GPa, and the opposite strain's -0.320 -1.686 -0.024 0.000 0.004 -0.004. Half their difference is 0.331 1.607 0.035 0.002 0.001 0.000 GPa. From the first points, with the atoms clamped, it is 0.816 2.672 1.083 0.017 0.056 -0.004 GPa. The atoms relaxed away from where the strain put them. Taking half the difference between the two signs, the root mean square and the largest shift of each element are, in mÅ: H 36.3 and 89.3; Si 30.7 and 32.3; Mo 33.5 and 55.5.

Strain 6. Less the offset, the relaxed stress is 0.012 0.045 0.059 0.003 0.003 -0.004 GPa, and the opposite strain's 0.003 -0.027 -0.048 0.003 0.006 -0.004. Half their difference is 0.004 0.036 0.054 0.000 -0.002 0.000 GPa. From the first points, with the atoms clamped, it is 0.932 1.080 2.200 0.107 0.082 -0.017 GPa. The atoms relaxed away from where the strain put them. Taking half the difference between the two signs, the root mean square and the largest shift of each element are, in mÅ: H 62.7 and 109.4; Si 48.3 and 66.6; Mo 44.3 and 66.1.

### Checks

The energies give a second estimate of each strain's stiffness, ε·Cε/|ε|², which owes nothing to the stresses. It can be much noisier, since the number of plane waves changes in steps with the cell, and so is only a check against gross errors. The sag is the work done on a cell, by the trapezoid rule, less its rise in energy, as a mean over the two signs. It is near zero if the response is linear, and large if the atoms or electrons fell into another state.

| strain | stiffness from the stresses (GPa) | from the energies (GPa) | mean sag (meV/atom) | largest shift of an atom (mÅ) | largest stress that the fit misses (GPa) |
| --- | --- | --- | --- | --- | --- |
| 1 | 3.5 | 3.3 | 0.004 | 139.0 | 0.001 |
| 2 | 1.0 | 0.9 | 0.005 | 252.4 | 0.002 |
| 3 | 32.8 | 32.7 | 0.003 | 184.9 | 0.002 |
| 4 | 70.0 | 70.0 | 0.000 | 84.3 | 0.013 |
| 5 | 80.3 | 80.1 | 0.003 | 109.0 | 0.013 |
| 6 | 2.7 | 2.3 | 0.005 | 116.4 | 0.001 |

To test the k-mesh, strain 1's relaxed cells were calculated again on a 19×12×2 mesh, without relaxing further. Less the offset, the stress came out, in GPa, as:

```
strain 1          -0.0479 0.0249 0.0511 0.1094 0.0047 -0.0046
strain 1 reversed -0.0249 0.0166 0.0441 -0.0975 0.0046 -0.0040
```

Divided by the strain's smallest component, 3%, the change in half their difference moves a constant by at most 0.03 GPa.

To test the strain's size, strain 3 was repeated at half of it.

For ε₆ = 1.5%, the points were:

```
point 1
DAV:  14    -0.326809132150E+03    0.25439E-05   -0.60571E-06 17670   0.141E-02
   1 F= -.32680913E+03 E0= -.32680913E+03  d E =0.000000E+00
  in kB      -4.64455    -4.67591    -4.74700    -6.13522    -0.42312     0.30472
  largest force 135.1 meV/Å
point 2
DAV:   9    -0.326812128989E+03    0.16622E-05   -0.93768E-06 16485   0.214E-02
   1 F= -.32681213E+03 E0= -.32681213E+03  d E =0.000000E+00
  in kB      -4.76431    -4.74923    -4.87641    -4.94775    -0.05357     0.07336
  largest force 34.8 meV/Å
point 3
DAV:   9    -0.326812172973E+03    0.36095E-06   -0.25677E-05 20520   0.297E-02
   1 F= -.32681217E+03 E0= -.32681217E+03  d E =0.000000E+00
  in kB      -4.70957    -4.76549    -4.95241    -4.94306     0.09191     0.06453
  largest force 28.5 meV/Å
point 4
DAV:   9    -0.326812287155E+03    0.18994E-05   -0.12406E-05 12600   0.206E-02
   1 F= -.32681229E+03 E0= -.32681229E+03  d E =0.000000E+00
  in kB      -4.79351    -4.74139    -4.87032    -4.98301    -0.04276     0.02281
  largest force 23.2 meV/Å
point 5
DAV:  14    -0.326812394688E+03    0.10665E-07   -0.13781E-07  9945   0.233E-03
   1 F= -.32681239E+03 E0= -.32681239E+03  d E =0.000000E+00
  in kB      -4.76291    -4.77302    -4.91207    -4.96547    -0.01895     0.01090
  largest force 7.6 meV/Å
point 6
DAV:  14    -0.326812448732E+03   -0.15873E-07   -0.87793E-08  9765   0.177E-03
   1 F= -.32681245E+03 E0= -.32681245E+03  d E =0.000000E+00
  in kB      -4.75270    -4.74679    -4.89285    -4.93965    -0.03378     0.00947
  largest force 3.2 meV/Å
point 7
DAV:  14    -0.326812515016E+03    0.39290E-08   -0.11089E-07 10560   0.219E-03
   1 F= -.32681252E+03 E0= -.32681252E+03  d E =0.000000E+00
  in kB      -4.74126    -4.72622    -4.87396    -4.90095    -0.03924    -0.00479
  largest force 3.7 meV/Å
point 8
DAV:  14    -0.326812555529E+03    0.16271E-07   -0.14061E-07 10560   0.253E-03
   1 F= -.32681256E+03 E0= -.32681256E+03  d E =0.000000E+00
  in kB      -4.75737    -4.73620    -4.88054    -4.87968    -0.04763    -0.01363
  largest force 4.2 meV/Å
point 9
DAV:  14    -0.326812575068E+03    0.98025E-08   -0.26523E-08 10380   0.127E-03
   1 F= -.32681258E+03 E0= -.32681258E+03  d E =0.000000E+00
  in kB      -4.74207    -4.71715    -4.85489    -4.88076    -0.03467     0.00631
  largest force 3.4 meV/Å
point 10
DAV:  14    -0.326812575061E+03    0.26575E-08   -0.27740E-10  8175   0.205E-04
   1 F= -.32681258E+03 E0= -.32681258E+03  d E =0.000000E+00
  in kB      -4.74169    -4.71693    -4.85430    -4.88063    -0.03467     0.00626
  largest force 3.4 meV/Å
```

For ε₆ = −1.5%, the points were:

```
point 1
DAV:  13    -0.326808351317E+03    0.21094E-05   -0.25778E-05 20775   0.288E-02
   1 F= -.32680835E+03 E0= -.32680835E+03  d E =0.000000E+00
  in kB      -4.84560    -4.75585    -5.04535     6.23686     0.45723    -0.41280
  largest force 136.3 meV/Å
point 2
DAV:   9    -0.326811350831E+03    0.80772E-06   -0.46078E-06 11220   0.140E-02
   1 F= -.32681135E+03 E0= -.32681135E+03  d E =0.000000E+00
  in kB      -4.80036    -4.80659    -4.96238     5.05343    -0.02505    -0.16752
  largest force 28.2 meV/Å
point 3
DAV:   9    -0.326811490061E+03    0.38684E-06   -0.49769E-06 10635   0.154E-02
   1 F= -.32681149E+03 E0= -.32681149E+03  d E =0.000000E+00
  in kB      -4.76380    -4.78204    -4.89510     5.06734    -0.01016    -0.18688
  largest force 11.6 meV/Å
point 4
DAV:   9    -0.326811551904E+03    0.83576E-06   -0.82221E-06 10710   0.169E-02
   1 F= -.32681155E+03 E0= -.32681155E+03  d E =0.000000E+00
  in kB      -4.79217    -4.76722    -4.86402     5.07872    -0.05662    -0.13038
  largest force 17.0 meV/Å
point 5
DAV:  14    -0.326811643353E+03    0.50106E-07   -0.13321E-07 10515   0.269E-03
   1 F= -.32681164E+03 E0= -.32681164E+03  d E =0.000000E+00
  in kB      -4.73844    -4.80548    -4.92232     5.06554     0.00974    -0.07708
  largest force 16.0 meV/Å
point 6
DAV:  14    -0.326811756030E+03    0.82728E-08   -0.11236E-07 10560   0.199E-03
   1 F= -.32681176E+03 E0= -.32681176E+03  d E =0.000000E+00
  in kB      -4.76700    -4.74702    -4.89112     5.02382     0.00534    -0.06754
  largest force 6.7 meV/Å
point 7
DAV:  14    -0.326811866144E+03    0.85620E-08   -0.18407E-07 10560   0.295E-03
   1 F= -.32681187E+03 E0= -.32681187E+03  d E =0.000000E+00
  in kB      -4.75486    -4.73043    -4.86991     4.96891    -0.03238    -0.06360
  largest force 6.6 meV/Å
point 8
DAV:  14    -0.326811946987E+03    0.12413E-07   -0.14061E-07 10560   0.279E-03
   1 F= -.32681195E+03 E0= -.32681195E+03  d E =0.000000E+00
  in kB      -4.75978    -4.74550    -4.87787     4.95716    -0.04836    -0.07252
  largest force 4.1 meV/Å
point 9
DAV:  14    -0.326812005162E+03    0.23645E-07   -0.61808E-08 10560   0.199E-03
   1 F= -.32681201E+03 E0= -.32681201E+03  d E =0.000000E+00
  in kB      -4.73779    -4.71266    -4.84662     4.94737    -0.04443    -0.08660
  largest force 15.9 meV/Å
point 10
DAV:  14    -0.326812052013E+03    0.79290E-08   -0.59691E-08 10560   0.138E-03
   1 F= -.32681205E+03 E0= -.32681205E+03  d E =0.000000E+00
  in kB      -4.73342    -4.73231    -4.84084     4.96070    -0.01536    -0.09189
  largest force 4.4 meV/Å
point 11
DAV:  14    -0.326812051981E+03   -0.87493E-09   -0.70542E-10  8625   0.225E-04
   1 F= -.32681205E+03 E0= -.32681205E+03  d E =0.000000E+00
  in kB      -4.73314    -4.73194    -4.84089     4.96080    -0.01539    -0.09200
  largest force 4.4 meV/Å
```

Less the offset, the relaxed stress is 0.001 -0.001 0.012 0.003 -0.001 0.488 GPa, and the opposite strain's 0.000 0.000 0.011 0.002 0.009 -0.496. Half their difference is 0.000 -0.001 0.001 0.001 -0.005 0.492 GPa. Doubled, that is 0.001 -0.002 0.001 0.002 -0.010 0.984 GPa, against the whole strain's 0.001 0.000 0.002 0.001 -0.010 0.984. The difference has a part of 0.0007 GPa that is common to the three normal stresses, and at most 0.0014 GPa besides. The first is read as noise in the pressure, which any strain would have, and over a normal strain of 2% it is 0.03 GPa in a constant. The second holds noise as well as any curvature, and over the whole strain's smallest component, 3%, it is 0.05 GPa.

### The tensor

A least-squares fit of a tensor with the crystal's symmetry to all these stresses has 15 to spare. It leaves at most 0.67 GPa unexplained in a constant, and a standard deviation of 0.25 GPa. With the atoms relaxed it is, in GPa:

```
    70.0     17.2      0.2     -0.4      0.0      0.1
    17.2     80.3      1.8      0.1      0.0      0.0
     0.2      1.8      2.7      0.1     -0.1      0.0
    -0.4      0.1      0.1      3.5      0.0      0.0
     0.0      0.0     -0.1      0.0      1.0     -0.2
     0.1      0.0      0.0      0.0     -0.2     32.8
```

With the atoms clamped it is:

```
   107.1     41.0     46.7     -5.3      2.9     -0.6
    41.0    133.6     54.1      0.9      2.8     -0.2
    46.7     54.1    110.0      5.4      4.0     -0.8
    -5.3      0.9      5.4     45.1     -0.9      2.9
     2.9      2.8      4.0     -0.9     43.1     -2.4
    -0.6     -0.2     -0.8      2.9     -2.4     41.3
```

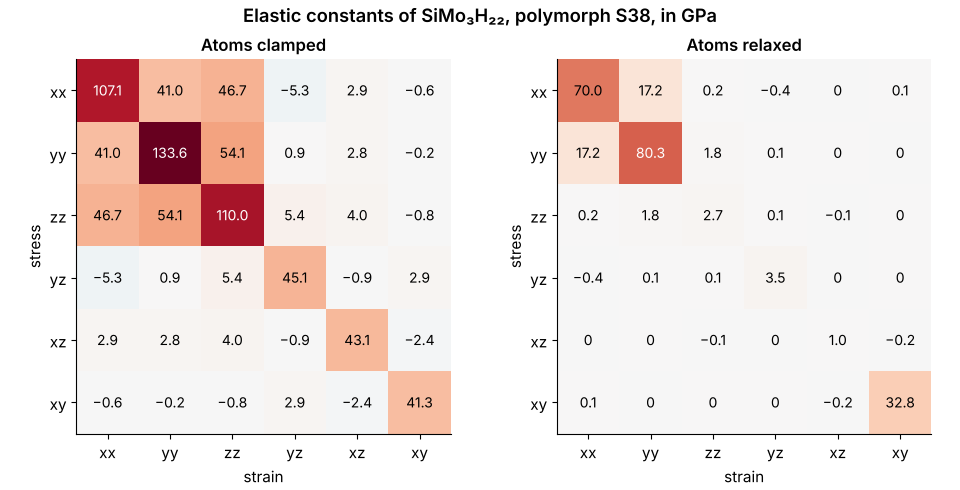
The elastic constants of polymorph S38 in GPa, with the atoms carried along by the strain (left) and after they relax (right). The atoms' own relaxation lowers the six diagonal constants by 20 to 98%.

The error bar of a constant is taken as the root of the summed squares of the fit's scatter, the change with the mesh and the change with the size of the strain, which is √(0.25² + 0.03² + 0.05²) = 0.26 GPa. A constant with an index of 1, 2 or 3 also has the noise in the pressure, which makes √(0.26² + 0.03²) = 0.26 GPa. It covers those alone, as far as the runs here test them. It leaves out the cutoff, the Fourier grids, the limit on forces, the stress left in the unstrained cell, the functional's error and the effect of temperature.

A crystal is mechanically stable if every strain costs energy, which needs all six eigenvalues to be positive in Kelvin's form, where each shear's row and column is multiplied by √2. They are 2.0, 2.6, 6.9, 57.2, 65.6 and 93.1 GPa. It is mechanically stable, since the tensor's least eigenvalue is 2.0 GPa, for a strain in the proportions ε₃ = 0.12, ε₅ = 1. This tests uniform strains only. The atoms relax within each strained cell's own size and symmetry, so an unstable vibration need not show.

### A polycrystal's moduli

The compliance is the tensor's inverse. In 1/TPa it is:

```
   15.10    -3.26     0.94     1.89     0.61    -0.03
   -3.26    13.33    -8.55    -0.67    -1.17     0.01
    0.94    -8.55   380.28    -6.92    27.64    -0.28
    1.89    -0.67    -6.92   290.11     1.25    -0.01
    0.61    -1.17    27.64     1.25   992.68     7.53
   -0.03     0.01    -0.28    -0.01     7.53    30.55
```

Voigt's bound gives every grain the same strain. With A = C₁₁ + C₂₂ + C₃₃ = 153.0, B = C₁₂ + C₁₃ + C₂₃ = 19.2 and D = C₄₄ + C₅₅ + C₆₆ = 37.3 GPa, the bulk modulus is (A + 2B)/9 = 21.3 GPa and the shear modulus (A − B + 3D)/15 = 16.4 GPa. Reuss's bound gives every grain the same stress. The same sums of the compliance are A′ = 408.71, B′ = -10.87 and D′ = 1313.34 per TPa, so the bulk modulus is 1/(A′ + 2B′) = 2.6 GPa and the shear modulus 15/(4A′ − 4B′ + 3D′) = 2.7 GPa.

Hill's means of the two bounds are K = 11.9 GPa and G = 9.5 GPa. Young's modulus is then 9KG/(3K + G) = 22.6 GPa, and Poisson's ratio (3K − 2G)/(6K + 2G) = 0.185. The universal index of anisotropy comes from the ratios of the bounds, as 5 × 16.374/2.670 + 21.260/2.584 − 6 = 32.89, where an isotropic solid has 0. The bounds are so far apart that the means are only a rough guide.

Pugh's ratio K/G is 1.25. The larger it is, the more easily the crystal shears for its resistance to compression.

### How it depends on direction

Written with four indices, C_ijkl is the entry of Voigt's matrix, and S_ijkl is that of the compliance above, halved for each of its two pairs of indices that is a shear. Along a unit vector n, Young's modulus is 1/(S_ijkl n_i n_j n_k n_l), and the linear compressibility, by which a pressure shortens that direction, is S_ijkk n_i n_j. The shear modulus and Poisson's ratio also depend on a second direction at right angles, so the table has their ranges. The squares of the three sound speeds are the eigenvalues of C_ijkl n_j n_l over the density. The directions are those of the conventional cell.

| direction | Young's modulus (GPa) | linear compressibility (1/TPa) | shear modulus (GPa) | Poisson's ratio | sound speeds (km/s) |
| --- | --- | --- | --- | --- | --- |
| [1 0 0] | 66.2 | 12.78 | 1.0 to 32.8 | -0.08 to 0.23 | 0.71, 4.07, 5.94 |
| [0 1 0] | 76.2 | 2.51 | 2.8 to 31.3 | 0.21 to 0.60 | 1.27, 3.99, 6.38 |
| [0 0 1] | 2.6 | 372.84 | 1.0 to 3.4 | 0.00 to 0.02 | 0.75, 1.15, 1.34 |
| [1 1 0] | 76.4 | 6.85 | 1.6 to 28.6 | 0.13 to 0.35 | 1.07, 3.81, 6.32 |
| [1 −1 0] | 76.2 | 2.67 | 2.8 to 31.2 | 0.18 to 0.62 | 1.27, 3.98, 6.38 |
| [1 0 1] | 2.6 | 370.32 | 1.1 to 3.5 | 0.02 to 0.03 | 1.01, 1.15, 1.41 |
| [1 0 −1] | 2.6 | 370.54 | 1.0 to 3.4 | 0.00 to 0.02 | 0.76, 1.16, 1.35 |
| [0 1 1] | 2.7 | 363.55 | 1.1 to 3.3 | 0.00 to 0.02 | 0.99, 1.12, 1.69 |
| [0 1 −1] | 2.7 | 369.27 | 1.0 to 3.4 | 0.00 to 0.02 | 0.84, 1.13, 1.48 |
| [1 1 1] | 2.6 | 358.96 | 1.1 to 3.4 | 0.01 to 0.05 | 1.10, 1.24, 1.80 |
| [1 1 −1] | 2.7 | 364.63 | 1.0 to 3.4 | 0.00 to 0.02 | 0.95, 1.14, 1.53 |
| [1 −1 1] | 2.6 | 369.17 | 1.0 to 3.4 | 0.01 to 0.03 | 0.94, 1.13, 1.53 |
| [1 −1 −1] | 2.7 | 363.61 | 1.0 to 3.3 | 0.00 to 0.02 | 0.91, 1.11, 1.66 |

Over all directions, given as Cartesian unit vectors, Young's modulus runs from 2.4 GPa along (0.45, 0.00, 0.89) to 77.3 GPa along (0.56, 0.83, 0.00), and the linear compressibility runs from 1.50 per TPa along (0.00, 1.00, 0.01) to 373.20 per TPa along (0.04, -0.01, 1.00). The shear modulus runs from 1.0 to 32.8 GPa, and Poisson's ratio from -0.86 to 1.35. For some directions of pull it widens sideways, with a negative Poisson's ratio.

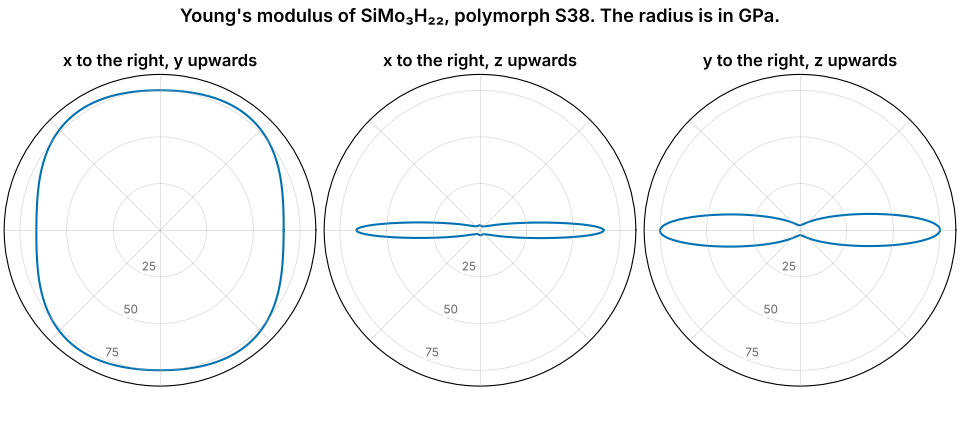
Young's modulus of polymorph S38 along each direction in the three Cartesian planes. An isotropic solid would give three equal circles. Over all directions, in these planes or not, it runs from 2.4 to 77.3 GPa.

### Sound and the Debye temperature

With the standard atomic masses, the cell's 676.22 u in 565.91 Å³ make a density ρ of 1.984 g/cm³. In a polycrystal the longitudinal speed is √((K + 4G/3)/ρ) = 3.522 km/s and the transverse √(G/ρ) = 2.191 km/s. With these as v_l and v_t, Debye's mean speed is v = [(2/v_t³ + 1/v_l³)/3]^(−1/3) = 2.414 km/s. Averaging the single crystal's own 1/v³ over directions gives 1.422 km/s instead. With 52 atoms in the cell, Debye's wave number is k_D = (6π² N/V)^(1/3) = 1.7589 per Å, and the Debye temperature is ħ k_D v/k_B = 324 K. It governs the lattice's heat capacity at low temperatures, and ignores the optical branches.

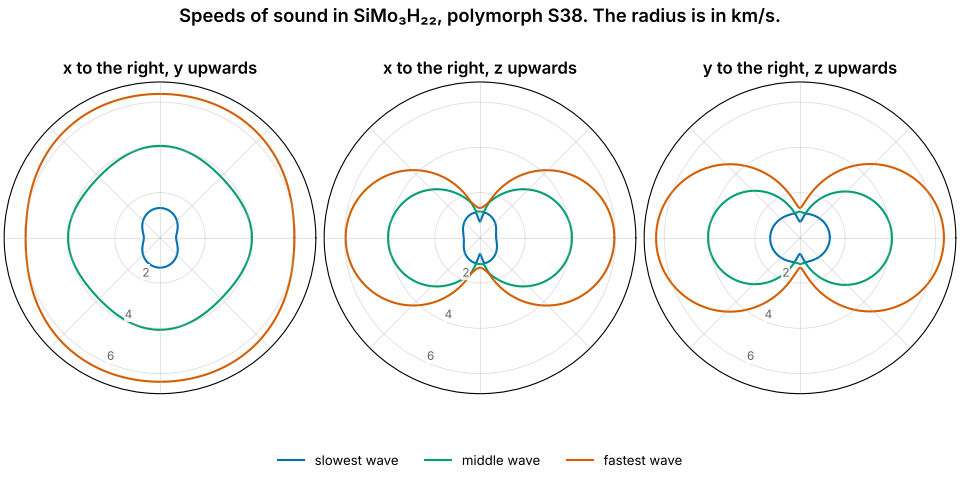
The phase speeds of the three sound waves of polymorph S38 along each direction in the three Cartesian planes. In these planes the slowest falls to 0.71 km/s, and the fastest reaches 6.38 km/s.

For error bars, the working above was repeated on 1,000 tensors. In each, every independent constant was shifted by a Gaussian draw with a standard deviation of 0.26 GPa. The noise in the pressure, 0.03 GPa, was drawn once for all the constants whose indices are both at most 3, and separately for each that has one such index. 1 of those tensors were unstable, and were left out. Half the range that holds the middle 68% of the results gives K = 11.9 ± 0.2 GPa, G = 9.5 ± 0.2 GPa, a Young's modulus of 22.6 ± 0.4 GPa, a Poisson's ratio of 0.185 ± 0.006, a longitudinal speed of 3.52 ± 0.03 km/s, a transverse speed of 2.19 ± 0.03 km/s and a Debye temperature of 324 ± 4 K. These leave out the uncertainty of Hill's mean itself, which the bounds put within ±9.3 GPa for K and ±6.9 GPa for G.

### Films

A film that is held to a substrate has an equal strain e in its plane and no stress on its faces. Its energy per volume is M e², where M is the plane's biaxial modulus, and its strain along the normal is proportional to e. The tensor gives these for the low-index planes:

| plane | biaxial modulus (GPa) | normal strain over e | energy at a misfit of 2% (meV/atom) |
| --- | --- | --- | --- |
| (1 0 0) | 41.4 | -0.24 | 1.1 |
| (0 1 0) | 34.3 | -0.24 | 0.9 |
| (0 0 1) | 91.6 | -0.74 | 2.5 |
| (1 1 0) | 41.4 | -0.22 | 1.1 |
| (1 0 1) | 41.5 | -0.22 | 1.1 |
| (1 0 −1) | 41.3 | -0.27 | 1.1 |
| (1 −1 0) | 40.5 | -0.18 | 1.1 |
| (0 1 1) | 34.3 | -0.22 | 0.9 |
| (0 1 −1) | 34.3 | -0.24 | 0.9 |
| (1 1 1) | 41.4 | -0.23 | 1.1 |
| (1 1 −1) | 41.5 | -0.24 | 1.1 |
| (1 −1 1) | 40.6 | -0.17 | 1.1 |
| (1 −1 −1) | 40.5 | -0.19 | 1.1 |

### How far to trust it

These are the constants of a perfect crystal at 0 K without vibrations. Warming usually softens a crystal, and pores soften a polycrystal much more. No error bar here covers the functional's own error.

## Compression and biaxial strain of SiMo3H22, polymorph S38

The elastic constants hold for small strains. These calculations go further, to see how the crystal stiffens under pressure, which of its bonds give way, and what it would cost to hold it to a substrate.

### The set-up

The settings and the unstrained structure are those of the elastic constants: VASP with plane waves up to 600 eV and r²SCAN+rVV10, in a cell of 52 atoms with a 14×9×1 k-mesh. In this calculation the cell at rest has no gap, so every cell's levels are filled by linear tetrahedra, whether or not its distortion opens one. There is no spin polarisation or spin–orbit coupling. Normal stresses first have the finite basis's offset taken off, which the strained cells put at 0.473 GPa, with tension positive, times the unstrained volume over the cell's own. The unstrained cell keeps a stress of 0.014 0.015 0.019 -0.003 0.005 -0.005 GPa, with tension positive and in the order xx, yy, zz, yz, xz, xy. All pressures, stresses and energies here are counted from the unstrained cell's. A relaxation starts from a guess in the open learned potential PET-OMat, as far as that stays near the start, and DFT takes it to forces under 10 meV/Å, or 20 after eight points. One that doesn't get there may end by repeating its best geometry. For each point the listings have VASP's last cycle, its energy in eV and its stress, and then the largest force. The stress is in kbar, in the order xx, yy, zz, xy, yz, zx, and is positive in compression, so a tenth of the mean of the first three is a pressure in GPa. The unstrained cell's last point was:

```
DAV:  14    -0.326825235833E+03   -0.98953E-09   -0.39363E-09  8805   0.402E-04
   1 F= -.32682524E+03 E0= -.32682524E+03  d E =0.000000E+00
  in kB      -4.87424    -4.88336    -4.92531     0.05177     0.02990    -0.05324
```

### As a strained film

The (0 0 1) planes are the lattice's most widely spaced, with the normal (0.00, 0.00, 1.00), and are the one orientation tried for a film. That plane is stretched or squeezed equally in all directions, as a substrate would hold it, with a positive misfit for a stretch, while the atoms, the thickness and the tilt of the cell's third axis relax. The cell is bulk crystal, with no surface or interface.

At a misfit of -2.0% the points were:

```
point 1
DAV:  30    -0.326588479568E+03   -0.75853E-06   -0.43235E-06 16155   0.634E-03
   1 F= -.32658848E+03 E0= -.32658848E+03  d E =0.000000E+00
  in kB      27.67610    33.50754    17.15860    -0.10032    -1.03003     1.15582
  largest force 545.4 meV/Å
point 2
DAV:  16    -0.326686240524E+03    0.12295E-06   -0.69230E-06 16995   0.104E-02
   1 F= -.32668624E+03 E0= -.32668624E+03  d E =0.000000E+00
  in kB      15.27890    17.53869    -2.69694     0.06586    -0.57435    -0.00173
  largest force 135.3 meV/Å
point 3
DAV:  13    -0.326668786652E+03    0.22948E-06   -0.12727E-05 14565   0.212E-02
   1 F= -.32666879E+03 E0= -.32666879E+03  d E =0.000000E+00
  in kB      13.60910    14.07063    -7.38563     0.08169    -0.65883    -0.17627
  largest force 534.0 meV/Å
point 4
DAV:  12    -0.326690619423E+03   -0.67905E-07   -0.12640E-05 15900   0.199E-02
   1 F= -.32669062E+03 E0= -.32669062E+03  d E =0.000000E+00
  in kB      14.36888    16.04939    -4.64588     0.07018    -0.44490    -0.06523
  largest force 60.9 meV/Å
point 5
DAV:  11    -0.326691486700E+03    0.10021E-05   -0.14358E-05 17385   0.225E-02
   1 F= -.32669149E+03 E0= -.32669149E+03  d E =0.000000E+00
  in kB      13.58974    15.27590    -5.49842     0.06874    -0.13329    -0.06599
  largest force 62.4 meV/Å
point 6
DAV:  10    -0.326691986430E+03    0.12525E-05   -0.11819E-05 13395   0.182E-02
   1 F= -.32669199E+03 E0= -.32669199E+03  d E =0.000000E+00
  in kB      13.77560    15.61395    -5.15839     0.07393     0.09602    -0.05328
  largest force 18.8 meV/Å
point 7
DAV:   8    -0.326692137424E+03   -0.47556E-06   -0.14545E-05 18075   0.198E-02
   1 F= -.32669214E+03 E0= -.32669214E+03  d E =0.000000E+00
  in kB      13.94289    15.76229    -4.90911     0.07111     0.02534    -0.04769
  largest force 9.5 meV/Å
```

The last point's cell, positions and forces are:

```
  volume of cell :      550.78
      direct lattice vectors                 reciprocal lattice vectors
    -3.050090487  0.000027892 -0.000409928    -0.327862091 -0.106204457  0.014841117
     1.525224715 -4.707911892  0.004186997    -0.000002542 -0.212405248  0.004462586
     1.475209846  0.805837552 38.356205939    -0.000003504  0.000022051  0.026071072

 POSITION                                       TOTAL-FORCE (eV/Angst)
 -----------------------------------------------------------------------------------
      0.22521     -2.44923     25.55333         0.000396     -0.000943     -0.000194
     -1.59050      0.00776     12.49692        -0.001466     -0.000643     -0.000938
      1.63989     -2.28273     27.86361         0.000119     -0.000620      0.001034
     -1.30135     -2.29237     11.65615         0.000343     -0.000957     -0.001759
     -0.00573     -2.34269     34.64893        -0.000832     -0.001195      0.000040
      0.25289     -2.82944      5.47536         0.000495     -0.000871      0.000233
     -1.45676     -1.24419     23.22207        -0.000012     -0.000336      0.000456
      0.16938     -3.99682     12.56697         0.001586     -0.000174      0.001649
     -1.39252     -0.25223     32.62696        -0.000547     -0.001130     -0.001325
     -1.58169     -0.20877      7.07734        -0.000753      0.000678      0.000329
      1.52961     -1.61278     37.11642        -0.000504      0.000958     -0.000331
      0.06936      0.37329     23.52654        -0.000255     -0.001609      0.003181
     -1.70932     -2.04265     11.08612         0.000032      0.000364      0.001914
      0.24396     -0.58604     29.46672         0.001451     -0.000715      0.000094
     -0.17139     -2.37338      8.16019        -0.000465      0.000541     -0.000540
     -1.28335      0.27300     33.14127         0.000353      0.001073      0.000141
     -1.26250     -0.62369      6.54928         0.000500     -0.000944     -0.000744
      0.02079     -0.14972     30.02593        -0.001305      0.001036      0.000422
      0.22783     -2.78931      8.62953         0.000937     -0.000554      0.000632
      0.39573     -1.98499     34.13541         0.000206      0.001416     -0.000740
      0.07426     -2.32962      4.95530        -0.000527      0.000492     -0.000788
      1.92808     -1.97695     37.62764         0.000703     -0.001008      0.000525
      0.06894     -2.48849     22.76020         0.000126      0.000543     -0.000009
     -1.45586     -1.30501     14.88452         0.000047      0.000080     -0.000220
     -0.08771     -1.84332     25.25379        -0.000369      0.001006      0.002151
      0.06789     -0.14253     14.66966         0.000117     -0.000210     -0.000814
      0.13094      0.62696     36.14072        -0.000502      0.001055      0.000379
     -1.43807     -2.42926      2.38394        -0.001365     -0.000990      0.000479
      1.62883     -2.76810     28.42654         0.000772     -0.000147      0.000850
      0.06862     -0.97703     18.00426         0.000079      0.001076     -0.000469
      1.86159     -2.72100     31.62315         0.001237     -0.001118      0.000441
     -0.06451     -0.23845      3.47475        -0.000814     -0.001418     -0.000494
     -2.85746     -0.31747      0.24165        -0.000453     -0.001107     -0.000437
      0.06953     -0.69100     21.79836         0.000076      0.000435     -0.000837
      0.06906     -2.19792     14.23413         0.000174      0.000960      0.000652
     -1.64978     -0.12980     26.37818        -0.000479     -0.001150      0.001150
      0.17514      0.19992     10.10478         0.000898      0.000721      0.000371
      1.46955     -2.32332     31.13232        -0.001135      0.001529     -0.001106
     -1.18711     -4.57443      3.98098         0.001302      0.001174      0.000437
     -1.23802      0.17374     26.91859         0.000623      0.000720      0.000861
     -0.08899     -0.26713      9.59023        -0.000230     -0.000784      0.000185
      0.25490      0.12093     35.61071        -0.000071     -0.000926     -0.000540
     -1.14952     -2.01239      1.84014         0.000556      0.000541      0.000304
     -1.16220     -4.51850      0.76197         0.000166      0.001019      0.001109
      1.59399     -3.63297     15.79952         0.000118     -0.001666     -0.001342
      0.06895     -3.20170     19.98621         0.000001      0.001493     -0.000409
     -1.45584      0.39145     22.39663        -0.000163      0.000120     -0.004744
     -1.45610     -2.29332     18.23229        -0.000157     -0.001021     -0.000553
      1.59406     -2.19090     21.62347        -0.000611      0.007580     -0.005347
      0.06899     -1.61212     15.82746        -0.000085     -0.000705      0.001446
      0.06846     -0.45145     19.92275        -0.000089     -0.004904     -0.006194
     -1.45689      0.27112     17.62557        -0.000226      0.001235      0.009406
 -----------------------------------------------------------------------------------
    total drift:                               -0.001428      0.002038     -0.005825
```

At a misfit of +2.0% the points were:

```
point 1
DAV:  15    -0.326605656841E+03    0.17259E-05   -0.68256E-06 16935   0.133E-02
   1 F= -.32660566E+03 E0= -.32660566E+03  d E =0.000000E+00
  in kB     -31.66086   -36.36278   -23.03953     0.22757     0.72527    -1.14020
  largest force 495.5 meV/Å
point 2
DAV:  13    -0.326691578314E+03    0.13797E-05   -0.10399E-05 19215   0.178E-02
   1 F= -.32669158E+03 E0= -.32669158E+03  d E =0.000000E+00
  in kB     -21.34181   -22.00130    -3.49883     0.06153    -0.33160    -0.04488
  largest force 181.4 meV/Å
point 3
DAV:  12    -0.326693413914E+03   -0.34545E-06   -0.38825E-06 10605   0.103E-02
   1 F= -.32669341E+03 E0= -.32669341E+03  d E =0.000000E+00
  in kB     -22.29634   -23.13578    -4.12868     0.06048     0.19797    -0.01246
  largest force 160.9 meV/Å
point 4
DAV:  11    -0.326695120843E+03    0.15651E-05   -0.10317E-05 11040   0.190E-02
   1 F= -.32669512E+03 E0= -.32669512E+03  d E =0.000000E+00
  in kB     -22.43369   -23.57968    -5.30223     0.05718     0.11541    -0.06334
  largest force 36.6 meV/Å
point 5
DAV:   9    -0.326695268068E+03    0.25819E-05   -0.16158E-05 21300   0.239E-02
   1 F= -.32669527E+03 E0= -.32669527E+03  d E =0.000000E+00
  in kB     -22.33119   -23.21634    -4.89173     0.06169    -0.06219    -0.07032
  largest force 33.9 meV/Å
point 6
DAV:   9    -0.326695546678E+03   -0.60484E-06   -0.53033E-06 10560   0.146E-02
   1 F= -.32669555E+03 E0= -.32669555E+03  d E =0.000000E+00
  in kB     -22.29167   -23.27246    -4.80033     0.05829     0.01845    -0.06092
  largest force 7.0 meV/Å
```

The last point's cell, positions and forces are:

```
  volume of cell :      582.37
      direct lattice vectors                 reciprocal lattice vectors
    -3.174583926  0.000028817  0.000032616    -0.315002679 -0.102057348  0.015295753
     1.587479213 -4.900067921 -0.001813013    -0.000001803 -0.204081180  0.004842725
     1.530079932  0.888370390 37.438105267     0.000000274 -0.000009794  0.026710975

 POSITION                                       TOTAL-FORCE (eV/Angst)
 -----------------------------------------------------------------------------------
      0.21436     -2.45451     24.99362        -0.001677      0.003269     -0.000385
     -1.64368      0.05649     12.24336         0.001413      0.000608      0.000598
      1.69697     -2.34259     27.20689         0.000179      0.000654     -0.000613
     -1.36792     -2.33205     11.47499        -0.002048      0.001996     -0.002113
     -0.01514     -2.38343     33.78344        -0.000581     -0.000250      0.000184
      0.27034     -2.94331      5.30286         0.000044     -0.000350      0.000012
     -1.51910     -1.19911     22.59352         0.000060     -0.001045      0.000338
      0.15653     -4.13164     12.29154        -0.001022     -0.000023     -0.000956
     -1.44562     -0.21942     31.81925        -0.000309     -0.000421     -0.000480
     -1.64409     -0.22495      6.90673        -0.000329      0.000275      0.000523
      1.59698     -1.63637     36.18627        -0.000493      0.000333     -0.000535
      0.06867      0.42892     22.84182        -0.000040      0.000851      0.001268
     -1.77134     -2.11668     10.88751         0.002934     -0.001709      0.003963
      0.24735     -0.57472     28.76264         0.000114      0.000231     -0.000225
     -0.18085     -2.47168      7.99188         0.000110     -0.000089      0.000690
     -1.34498      0.32354     32.31683         0.000029      0.000587      0.000237
     -1.32701     -0.64347      6.38011         0.000257     -0.000623     -0.000369
      0.02494     -0.12952     29.31528         0.000007      0.000042     -0.000375
      0.22294     -2.89875      8.44724         0.000234     -0.000148      0.000364
      0.39907     -2.03397     33.27423         0.000193      0.000378     -0.000504
      0.09537     -2.42950      4.79518        -0.000104      0.000054     -0.000133
      2.00689     -1.99677     36.69124         0.000015     -0.000082     -0.000028
      0.06851     -2.63029     22.18090        -0.000001      0.000381      0.001301
     -1.51934     -1.35664     14.63340         0.000132     -0.000112     -0.000885
     -0.08822     -1.85197     24.67726         0.001828     -0.001706     -0.000219
      0.06680     -0.15810     14.39295        -0.000002     -0.000041      0.000064
      0.13978      0.69925     35.23709        -0.000146      0.000198     -0.000287
     -1.49158     -2.51577      2.29774        -0.000243     -0.000184      0.000101
      1.69267     -2.84478     27.75506         0.000158      0.000199     -0.000228
      0.06780     -1.05318     17.56914         0.000037     -0.001028      0.000921
      1.93820     -2.79104     30.87101         0.000222     -0.000078      0.000123
     -0.05942     -0.23672      3.38182        -0.000271     -0.000205     -0.000081
     -2.95665     -0.31784      0.17909        -0.000060      0.000076     -0.000062
      0.06877     -0.68931     21.30614         0.000012     -0.000236      0.000552
      0.06816     -2.21130     13.88861         0.000041      0.000689     -0.001295
     -1.71748     -0.06832     25.71668         0.000212      0.000596     -0.000619
      0.17713      0.21215      9.87484         0.000368     -0.000298      0.000148
      1.53366     -2.38684     30.39576        -0.000326      0.000182     -0.000349
     -1.23286     -4.76389      3.87253         0.000027     -0.000017     -0.000023
     -1.30483      0.23279     26.25806         0.000391      0.000392     -0.000556
     -0.09378     -0.26368      9.37178         0.000386      0.000376      0.000872
      0.24806      0.17929     34.71698        -0.000255     -0.000015     -0.000307
     -1.20514     -2.09286      1.75735        -0.000069      0.000170     -0.000206
     -1.21257     -4.69954      0.68640        -0.000346      0.000032     -0.000306
      1.65537     -3.76115     15.48773        -0.000003      0.000252     -0.000611
      0.06832     -3.33395     19.50368        -0.000102      0.002118     -0.001342
     -1.51863      0.44045     21.78463        -0.000061      0.005433     -0.000066
     -1.51917     -2.36593     17.85531        -0.000081      0.000242      0.002207
      1.65576     -2.29052     21.06828        -0.000063     -0.000711      0.000483
      0.06791     -1.68270     15.49895        -0.000293     -0.002077     -0.000191
      0.06806     -0.45687     19.46445        -0.000254     -0.006395      0.002890
     -1.51928      0.28260     17.25572        -0.000225     -0.002773     -0.003489
 -----------------------------------------------------------------------------------
    total drift:                               -0.000117     -0.000282      0.007354
```

The stress that the unstrained cell keeps does work on any strain, which would favour one sign. So the strain energy is the energy less V₀ σ₀:ε, where ε is the whole strain of the relaxed cell. Together, the points are:

| misfit (%) | energy (meV/atom) | strain energy (meV/atom) | from the elastic tensor (meV/atom) | mean tension in the plane (GPa) | strain along the normal (%) | space group |
| --- | --- | --- | --- | --- | --- | --- |
| -2.0 | 2.56 | 2.58 | 2.49 | -1.986 | 1.34 | P1 |
| 0.0 | 0.00 | 0.00 | 0.00 | 0.000 | 0.00 | P1 |
| 2.0 | 2.49 | 2.47 | 2.49 | 1.804 | -1.09 | P1 |

The elastic tensor gives this plane a biaxial modulus M of 91.6 GPa, an energy of M e² per volume, and a strain along the normal of -0.74 e. The strain energies depart from that as the response stops being linear.

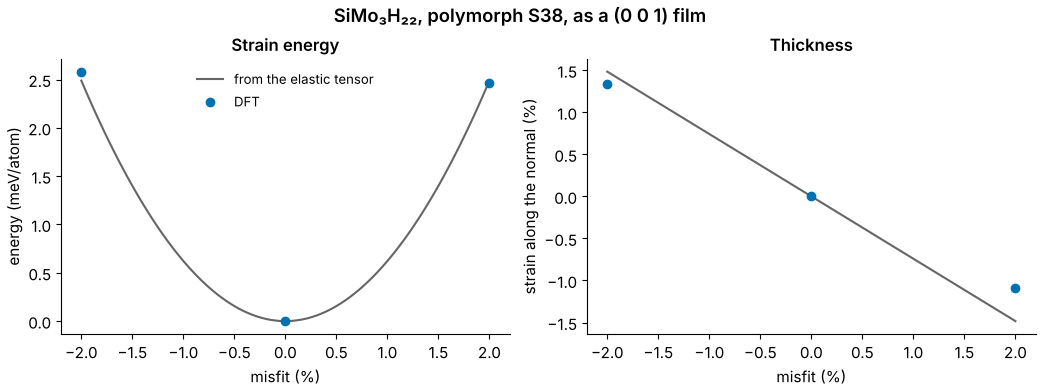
The strain energy of polymorph S38 when its (0 0 1) plane is stretched or squeezed equally in all directions (left), and its strain along the normal (right). The grey lines are what the elastic tensor predicts.

Too few pressures are left for a fit.

### Runs that are left out

The relaxation at 2 GPa is left out, since its atoms were still moving when it stopped, with a force of 66 meV/Å. Its last point was:

```
DAV:   9    -0.326340874278E+03    0.12890E-05   -0.66377E-06 12160   0.212E-02
   1 F= -.32634087E+03 E0= -.32634087E+03  d E =0.000000E+00
  in kB      14.54813    14.33904    14.39024     0.01442    -0.01698     0.09825
```

The last point's cell, positions and forces are:

```
  volume of cell :      450.99
      direct lattice vectors                 reciprocal lattice vectors
    -3.078560010 -0.000115448  0.005165536    -0.324790808 -0.105403480  0.019328006
     1.539163348 -4.754433466 -0.063520623     0.000022526 -0.210439233  0.008721607
     1.419744998  1.277706748 30.825470081     0.000054473 -0.000415980  0.032455439

 POSITION                                       TOTAL-FORCE (eV/Angst)
 -----------------------------------------------------------------------------------
      0.18447     -2.09011     21.37506        -0.001715      0.002636     -0.001106
      0.02902     -4.35584      9.04592        -0.000646      0.002549     -0.000095
      1.61792     -2.17072     23.03953        -0.002857     -0.031681      0.026520
     -1.28303     -1.84550      8.74486        -0.002877      0.002142     -0.001114
     -0.13672     -1.91948     28.20221        -0.004457     -0.002020      0.002448
      0.26099     -2.96383      3.94549         0.003016     -0.003333      0.002832
     -1.49516     -0.93896     19.38376         0.000288     -0.001743      0.000204
      0.08624     -3.61463      9.05511         0.000375     -0.001306      0.000004
     -1.39332     -0.08554     26.49618        -0.007281      0.024439      0.028366
     -1.69391     -0.51380      5.23500         0.002595     -0.002348     -0.001273
      1.40177     -1.07942     29.82720        -0.021010      0.009433     -0.024271
      0.04737      0.67784     19.69633        -0.000041     -0.000577      0.002015
     -1.72428     -1.83702      8.14598         0.003143     -0.000991      0.001818
      0.10988     -0.60147     24.17828        -0.001222     -0.005997     -0.003792
     -0.21442     -2.50243      6.17888        -0.044299      0.042055     -0.024539
     -1.45654      0.47053     26.98558         0.006725     -0.027831     -0.028473
     -1.22572     -0.81866      4.74481        -0.003168      0.003101      0.001944
      0.08278     -0.07500     24.70263         0.000178      0.001079      0.005314
      0.29183     -2.96356      6.46138         0.044476     -0.040882      0.025288
      0.34994     -1.71654     27.68004         0.003481     -0.000226     -0.002055
      0.06290     -2.43284      3.46670        -0.004083      0.003773     -0.002199
      1.87382     -1.33274     30.33974         0.020068     -0.009502      0.024898
      0.04408     -2.22553     18.91320         0.000296     -0.000882      0.000563
     -1.50868     -0.93688     11.19348        -0.000099      0.001767     -0.000185
     -0.09365     -1.42336     21.19869         0.001639     -0.005940      0.000931
      0.03160      0.22824     10.98001         0.000047      0.001471     -0.000462
      0.08999      1.11784     29.13433        -0.004649     -0.047519     -0.040988
     -1.45333     -2.30353      1.76070        -0.012709     -0.023038      0.023975
      1.62150     -2.74898     23.50592         0.004019      0.027476     -0.026849
      0.03574     -0.65763     14.24163         0.000100      0.000833     -0.000439
      1.84494     -2.61222     26.05602         0.010531     -0.010859      0.013491
     -0.15678     -0.15228      2.59164        -0.006525     -0.002459     -0.006359
     -2.90699     -0.15066      0.03789        -0.001840     -0.001622     -0.001876
      0.04340     -0.38707     18.01593        -0.000013      0.000170      0.000718
      0.03293     -1.81156     10.50613        -0.000003      0.001209      0.000234
     -1.68786      0.28354     21.81862        -0.010154     -0.006793     -0.021506
      0.27146      0.19248      7.29439         0.010321      0.011311      0.006726
      1.39769     -2.24767     25.58995        -0.012830      0.006623     -0.012830
     -2.72668      0.11476      3.06594         0.005685      0.003344      0.005901
     -1.27372      0.41149     22.42321         0.010832      0.003144      0.025609
     -0.16566     -0.29848      6.95156        -0.009712     -0.010498     -0.006776
      0.09045      0.52809     28.68085         0.004054      0.046448      0.040270
     -1.28796     -1.78674      1.25433         0.012216      0.023658     -0.023391
     -1.15331     -4.32213      0.38063         0.000394      0.001950      0.001659
      1.57127     -3.29745     12.04024        -0.000173     -0.000097     -0.001031
      0.03916     -2.91797     16.17811        -0.000035      0.001371      0.000349
     -1.49532      0.70581     18.59108         0.001906      0.001354     -0.005969
     -1.50320     -1.97483     14.47634         0.001087      0.001429     -0.004507
      1.58131     -1.90696     17.78934         0.001361     -0.002422      0.002556
      0.03231     -1.26386     12.10708         0.001033      0.005882     -0.002538
      0.03899     -0.13064     16.15435         0.001731      0.004045     -0.000065
      0.03487     -4.13131     13.84172         0.000801      0.005870      0.000053
 -----------------------------------------------------------------------------------
    total drift:                                0.003310      0.012902     -0.006188
```

The relaxation at 5 GPa is left out, since its atoms were still moving when it stopped, with a force of 384 meV/Å. Its last point was:

```
DAV:  11    -0.325304226759E+03    0.12327E-05   -0.20646E-05 15540   0.320E-02
   1 F= -.32530423E+03 E0= -.32530423E+03  d E =0.000000E+00
  in kB      45.13623    45.25563    45.42366     0.17573    -0.05852    -1.02830
```

The last point's cell, positions and forces are:

```
  volume of cell :      398.40
      direct lattice vectors                 reciprocal lattice vectors
    -3.056386911 -0.000318905  0.006936780    -0.327121942 -0.106614744  0.022312538
     1.527767683 -4.708825338 -0.101461978     0.000048823 -0.212604265  0.011737803
     1.391329651  1.530156800 27.709610019     0.000082070 -0.000751786  0.036125956

 POSITION                                       TOTAL-FORCE (eV/Angst)
 -----------------------------------------------------------------------------------
      0.21321     -1.78039     19.67570        -0.016283      0.011836     -0.015921
      0.07287     -4.15095      7.71128        -0.004897      0.063328      0.000771
      1.66878     -2.28116     20.91714         0.060756      0.236008     -0.188843
     -1.25462     -1.71517      7.47047        -0.162467      0.007116     -0.195509
     -0.14998     -1.54019     25.47630        -0.251944     -0.080625      0.278565
      0.31354     -2.96649      3.26896         0.029697     -0.016541      0.008832
     -1.48812     -0.81021     17.85952        -0.000539      0.001571      0.006202
      0.00730     -3.41168      7.76018         0.005611     -0.059264     -0.018064
      1.50938      0.12423     23.75336        -0.059749     -0.098722     -0.061751
     -1.69165     -0.82701      4.59393        -0.025204     -0.004785      0.013439
      1.37512     -0.65593     26.81246        -0.086439      0.038854     -0.088868
      0.04592      0.82405     18.17386        -0.000795     -0.001705      0.006897
     -1.75124     -1.73757      6.90933         0.166235     -0.005495      0.181133
      0.21720     -0.66642     21.76939         0.041031     -0.053516     -0.071799
     -0.24393     -2.56092      5.30947         0.005806     -0.008076      0.004405
     -1.30009      0.67770     24.18061         0.057414      0.094761      0.064921
     -1.23617     -1.09383      4.07458         0.025328     -0.008669     -0.025911
     -0.06559     -0.31185     22.35364        -0.042648      0.030719      0.086167
      0.27785     -3.02472      5.55678        -0.001630      0.006659     -0.026292
      0.33231     -1.35487     24.96038         0.249953      0.082560     -0.263202
     -0.02549     -2.50852      2.79808        -0.030909      0.019163     -0.043236
      1.85764     -0.86867     27.32702         0.082962     -0.018717      0.090580
      0.03919     -2.05691     17.37763        -0.000328     -0.002560      0.007869
     -1.51064     -0.73700      9.67215         0.001247      0.003298     -0.007323
     -0.12896     -1.14301     19.50667         0.015209     -0.040681      0.016146
      0.02117      0.41179      9.46960         0.001218      0.001303     -0.009578
     -0.01999      1.43074     26.15089        -0.098459      0.217229      0.161761
     -1.55527     -1.87776      1.54755        -0.020251      0.011572      0.014492
      1.54827     -2.84358     21.36841        -0.057713     -0.262008      0.209234
      0.02555     -0.48146     12.72083         0.000601     -0.001207     -0.002513
      1.84661     -2.36592     23.70589        -0.004077      0.007600      0.006400
     -0.17247     -0.08875      2.35126        -0.043015     -0.006813     -0.029291
     -0.00761     -3.05891     27.55235        -0.015638     -0.001894     -0.012213
      0.03956     -0.24561     16.48935         0.000408     -0.001831      0.006824
      0.02252     -1.59876      8.98843         0.001971      0.001314     -0.016683
     -1.67921      0.48197     19.86506        -0.008395     -0.003597      0.003100
      0.24218      0.22662      6.29055        -0.026549     -0.042847     -0.047231
      1.36650     -2.11624     23.20177         0.001394     -0.011439      0.015300
     -2.69464      0.12806      2.81883         0.044815      0.010155      0.038758
     -1.28785      0.54320     20.49444         0.009034     -0.012454      0.033325
     -0.18328     -0.26308      5.93024         0.031949      0.043289      0.021184
      0.19789      0.87932     25.71858         0.093121     -0.212712     -0.150518
     -1.16595     -1.52559      1.02449         0.017453      0.020391     -0.022683
     -1.09987     -4.08749      0.29862         0.010444      0.029070      0.016805
      1.54789     -3.08418     10.49325         0.001801      0.001102     -0.013855
      0.03124     -2.73030     14.63825         0.000275     -0.000831      0.002794
     -1.48839      0.83901     17.08140         0.000656      0.002585      0.012366
     -1.50177     -1.79274     12.93904         0.001415      0.003478      0.002398
      1.56416     -1.73532     16.25574         0.001943     -0.003087      0.000125
      0.02052     -1.06678     10.58838        -0.001400      0.011161      0.000098
      0.03079      0.02818     14.63010        -0.000979     -0.001406      0.001993
      0.02407     -3.92220     12.28851         0.000566      0.005362     -0.001597
 -----------------------------------------------------------------------------------
    total drift:                                0.000242      0.003463      0.002557
```

The relaxation at 10 GPa is left out, since its atoms were still moving when it stopped, with a force of 278 meV/Å. Its last point was:

```
DAV:  11    -0.323726602706E+03    0.24910E-06   -0.19249E-05 15800   0.314E-02
   1 F= -.32372660E+03 E0= -.32372660E+03  d E =0.000000E+00
  in kB      94.45090    94.71325    91.28651    -1.03641    -0.19829     0.01100
```

The last point's cell, positions and forces are:

```
  volume of cell :      364.14
      direct lattice vectors                 reciprocal lattice vectors
    -3.021096208 -0.000471918  0.008228137    -0.330927293 -0.108182175  0.022575757
     1.509941338 -4.632320238 -0.064391085     0.000062369 -0.216000321  0.010511294
     1.361614409  1.267172696 26.031502548     0.000104755 -0.000500100  0.038433858

 POSITION                                       TOTAL-FORCE (eV/Angst)
 -----------------------------------------------------------------------------------
      0.18695     -1.73776     18.61097         0.002791     -0.008639      0.025245
      0.03415     -4.14249      7.21770         0.014827     -0.185559     -0.053000
      1.63366     -2.40865     19.42292        -0.019858     -0.117501      0.115000
     -1.22151     -1.79872      6.88944        -0.016166      0.000199     -0.046166
     -0.15525     -1.71472     23.81122        -0.007289      0.017983      0.024744
      0.33375     -2.87943      3.15599         0.100465     -0.164980      0.059660
     -1.48908     -0.91634     17.04646         0.000132      0.004646      0.024726
      0.01219     -3.41113      7.28247        -0.014352      0.203399     -0.014532
      1.46427      0.05976     22.22574        -0.015569     -0.012319      0.019060
     -1.67869     -0.79110      4.43586        -0.095377      0.016378      0.056512
      1.36264     -1.04577     25.15059        -0.028776      0.020236     -0.019199
      0.03242      0.79031     17.36743         0.001557     -0.001001      0.041966
     -1.77157     -1.85350      6.39634         0.015395     -0.019318     -0.033406
      0.16911     -0.82131     20.47322         0.000485     -0.019851      0.063867
     -0.28474     -2.67652      5.01925        -0.062775      0.042724     -0.059449
     -1.26202      0.60298     22.64081         0.014725     -0.007570      0.015954
     -1.23299     -1.09859      3.93719         0.094339     -0.079623     -0.127710
     -0.05860     -0.41094     21.04637         0.002175     -0.048271      0.038799
      0.23462     -3.13665      5.26519         0.067413     -0.064333     -0.050526
      0.34776     -1.54707     23.29562         0.008884     -0.006061      0.018349
      0.04503     -2.35688      2.73252        -0.106561      0.155959     -0.203297
      1.85556     -1.25767     25.65890         0.027694      0.013666      0.036681
      0.02533     -2.09347     16.56351         0.000255      0.001829      0.021734
     -1.50669     -0.88485      8.87332        -0.001591      0.010460     -0.021448
     -0.17627     -1.10942     18.47220         0.000459     -0.008909      0.035926
      0.01019      0.23044      8.66249        -0.001061      0.012047     -0.019339
     -0.01781      1.16267     24.54572        -0.008609      0.004325     -0.005666
     -1.49988     -2.00411      1.49854         0.003016      0.059183     -0.027085
      1.45132     -2.93846     19.90805         0.020271      0.085458     -0.054314
      0.01233     -0.61333     11.91916         0.000297      0.007058     -0.005510
      1.85006     -2.48995     22.09417         0.072974     -0.061046      0.114437
     -0.17740     -0.03393      2.29498         0.041738      0.020672      0.048860
     -1.49131      1.19305     25.99889         0.013828      0.072065      0.024107
      0.02401     -0.33425     15.67748         0.001473      0.003441      0.023227
      0.01469     -1.73077      8.21461        -0.001194      0.013877     -0.034640
     -1.69711      0.32925     18.80931         0.021010     -0.004108      0.070387
      0.22690      0.15587      6.00566        -0.108166     -0.136625     -0.120329
      1.35302     -2.19382     21.64123        -0.070844      0.019091     -0.023054
     -1.15202     -4.44209      2.69821        -0.037753     -0.029380     -0.024798
     -1.30854      0.34675     19.44374        -0.016919     -0.036590      0.042157
     -0.20348     -0.37366      5.71092         0.106158      0.128275      0.027854
      0.22854      0.61597     24.11079         0.008430      0.006662      0.022795
     -1.11345     -1.61652      0.99851        -0.007973      0.039746     -0.014496
     -1.05763     -4.17413      0.33416        -0.019321     -0.010734     -0.031930
      1.51678     -3.19017      9.70694        -0.001462      0.009506     -0.019281
      0.01720     -2.80111     13.85168        -0.000600      0.006658      0.006330
     -1.48519      0.73428     16.28131        -0.003625     -0.002760      0.017322
     -1.49758     -1.90521     12.13732        -0.003461      0.009570      0.000674
      1.53147     -1.79369     15.44598         0.003625     -0.004196      0.007162
      0.00738     -1.19756      9.80118         0.003094      0.016876     -0.011295
      0.01709     -0.08955     13.80836         0.000990      0.015180      0.020193
      0.01057     -4.00212     11.50534         0.000803      0.012207     -0.003257
 -----------------------------------------------------------------------------------
    total drift:                                0.000197      0.005373      0.003478
```

### How far to trust it

These runs follow this polymorph alone, in its own cell and symmetry, so they would miss most transitions.

## Ideal strength of SiMo3H22, polymorph S38

The ideal strength is the highest stress that a perfect crystal bears before it gives way. A real one fails at its flaws far sooner, but the ideal strength sets the limit, and shows which bonds go first and whether shear or tension is the easier way to fail.

The settings and the unstrained structure are those of the elastic constants: VASP with plane waves up to 600 eV and r²SCAN+rVV10, in a cell of 52 atoms with a 14×9×1 k-mesh. In this calculation the cell at rest has no gap, so every cell's levels are filled by linear tetrahedra, whether or not its distortion opens one. There is no spin polarisation or spin–orbit coupling. A load is applied in steps, each to the last one's relaxed cell. One strain is imposed, and the other five and the atoms relax until those stresses match the unstrained cell's, to forces under 10 meV/Å, or 20 after eight points. A relaxation starts from a guess in the open learned potential PET-OMat, where that stays near the start. That guess could break a bond too soon, so where the stress falls by over 3% straight after its highest, the step is done again without it. A load ends once its stress has fallen by about 2% from its highest, or after twelve steps, or at a step that doesn't settle. So only the first peak is found, which may be a slip or a change of structure rather than a fracture. The first pull is across the most widely spaced planes. The shear slides the most widely spaced planes along their shortest repeat, in one sense only. The cell keeps whatever symmetry the load leaves it, so a weaker way of failing that breaks that symmetry, or needs a larger cell, would be missed. The numbers of k-points and of points in the Fourier grids stay as they were, so along a stretch the k-mesh gets finer and the grids coarser.

For each point the listings have VASP's last cycle, its energy in eV and its stress, and then the largest force. The stress is in kbar, in the order xx, yy, zz, xy, yz, zx, and is positive in compression. In the tables it is multiplied by −0.1 and resolved on the load. It is the true stress, and the strain is the engineering one. Normal stresses first have the finite basis's offset taken off, which is 0.473 GPa, with tension positive, times the unstrained volume over the cell's own. The unstrained cell keeps a stress of 0.014 0.015 0.019 -0.003 0.005 -0.005 GPa, with tension positive and in the order xx, yy, zz, yz, xz, xy. Indices are the conventional cell's, and Cartesian directions refer to the frame that has x along a and y in the plane of a and b. The unstrained cell's last point was:

```
DAV:  14    -0.326825235833E+03   -0.98953E-09   -0.39363E-09  8805   0.402E-04
   1 F= -.32682524E+03 E0= -.32682524E+03  d E =0.000000E+00
  in kB      -4.87424    -4.88336    -4.92531     0.05177     0.02990    -0.05324
```

### The pull across (0 0 1)

In Cartesian axes the pull is along (0.00, 0.00, 1.00). Each step adds a strain of 4% to the last cell.

Step 1:

```
point 1
DAV:  15    -0.326534523286E+03    0.86772E-06   -0.34662E-06 14760   0.131E-02
   1 F= -.32653452E+03 E0= -.32653452E+03  d E =0.000000E+00
  in kB     -21.29767   -24.23525   -43.92910     0.38901    -2.00420    -1.60857
  largest force 723.9 meV/Å
point 2
DAV:  14    -0.326796248819E+03    0.78715E-06   -0.13950E-05 12510   0.203E-02
   1 F= -.32679625E+03 E0= -.32679625E+03  d E =0.000000E+00
  in kB      -5.16062    -4.70010   -10.29722     0.03829     0.82241     0.00038
  largest force 170.3 meV/Å
point 3
DAV:  15    -0.326532816846E+03   -0.19101E-05   -0.99324E-06 15045   0.152E-02
   1 F= -.32653282E+03 E0= -.32653282E+03  d E =0.000000E+00
  in kB       3.55124    -2.91888     1.18247     0.05429    -2.46627     0.14962
  largest force 1760.8 meV/Å
point 4
DAV:  15    -0.326808851699E+03    0.23620E-06   -0.22833E-06 11730   0.896E-03
   1 F= -.32680885E+03 E0= -.32680885E+03  d E =0.000000E+00
  in kB      -4.37908    -4.11126    -7.40093     0.04893     0.24955    -0.06935
  largest force 124.2 meV/Å
point 5
DAV:  12    -0.326812408827E+03   -0.26429E-06   -0.31409E-06 11700   0.107E-02
   1 F= -.32681241E+03 E0= -.32681241E+03  d E =0.000000E+00
  in kB      -4.41947    -4.95037    -5.71236     0.05716    -0.11517    -0.05852
  largest force 77.0 meV/Å
point 6
DAV:  12    -0.326797903522E+03    0.20386E-05   -0.21372E-05 17340   0.268E-02
   1 F= -.32679790E+03 E0= -.32679790E+03  d E =0.000000E+00
  in kB      -5.90543    -4.52707    -4.58927     0.05151     0.43648    -0.09552
  largest force 386.0 meV/Å
point 7
DAV:  12    -0.326814088491E+03   -0.14470E-05   -0.14068E-05 21135   0.184E-02
   1 F= -.32681409E+03 E0= -.32681409E+03  d E =0.000000E+00
  in kB      -4.78148    -4.81456    -5.91668     0.04796    -0.12376    -0.03868
  largest force 24.6 meV/Å
point 8
DAV:   9    -0.326814792036E+03    0.12144E-05   -0.16159E-05 14625   0.232E-02
   1 F= -.32681479E+03 E0= -.32681479E+03  d E =0.000000E+00
  in kB      -4.89759    -4.75241    -5.70745     0.04694     0.10523    -0.06885
  largest force 21.1 meV/Å
point 9
DAV:  11    -0.326815285310E+03    0.23239E-05   -0.10600E-05 17340   0.178E-02
   1 F= -.32681529E+03 E0= -.32681529E+03  d E =0.000000E+00
  in kB      -4.77424    -4.69162    -5.43129     0.06658     0.12626    -0.08715
  largest force 27.2 meV/Å
point 10
DAV:  11    -0.326815868896E+03    0.49094E-06   -0.92076E-06 16665   0.140E-02
   1 F= -.32681587E+03 E0= -.32681587E+03  d E =0.000000E+00
  in kB      -4.77499    -4.68171    -5.43696     0.05663     0.06851    -0.05259
  largest force 19.4 meV/Å
```

The last point's cell, positions and forces are:

```
  volume of cell :      588.23
      direct lattice vectors                 reciprocal lattice vectors
    -3.113574614  0.000087038 -0.002233494    -0.321187737 -0.104194934  0.014736664
     1.557059550 -4.799598514  0.000989576    -0.000009069 -0.208352770  0.004523553
     1.528873144  0.854571108 39.364219984    -0.000018224 -0.000000674  0.025404503

 POSITION                                       TOTAL-FORCE (eV/Angst)
 -----------------------------------------------------------------------------------
      0.22141     -2.44036     26.06803         0.007117     -0.014791      0.010341
     -1.63494      0.01954     13.06300        -0.002581     -0.010964     -0.003534
      1.69905     -2.29345     28.54653        -0.000098     -0.002498      0.001316
     -1.31782     -2.35423     12.08306        -0.004294      0.002803     -0.004169
      0.01408     -2.35723     35.50044         0.001738      0.001868     -0.002560
      0.25915     -2.88381      5.59804        -0.001004      0.002245     -0.002596
     -1.47759     -1.20605     23.63958        -0.000240     -0.002714     -0.000082
      0.18739     -4.08715     13.12339         0.003497      0.010990     -0.001926
     -1.40114     -0.22056     33.45845         0.000430      0.002258      0.002022
     -1.60570     -0.21234      7.24966         0.001829     -0.002267     -0.002199
      1.59468     -1.61149     38.04692         0.001554     -0.001524      0.002120
      0.07941      0.40096     23.91378         0.000353      0.001090     -0.001697
     -1.74393     -2.07449     11.54071         0.004309     -0.001838      0.007976
      0.27262     -0.56260     30.24707        -0.001230      0.003418      0.002115
     -0.16434     -2.41331      8.39575         0.001689     -0.001945      0.003475
     -1.29645      0.30668     33.97182        -0.000521     -0.001920     -0.002496
     -1.29582     -0.63285      6.72044        -0.001679      0.002140      0.002962
      0.04586     -0.12194     30.80155         0.001621     -0.003283     -0.005060
      0.23108     -2.82265      8.87420        -0.001306      0.001255     -0.000160
      0.41079     -1.98877     34.99064        -0.002085     -0.001621      0.002301
      0.08782     -2.38102      5.07821         0.000962     -0.002087      0.002273
      1.98959     -1.98505     38.55428        -0.001991      0.001638     -0.001956
      0.07987     -2.54344     23.20513        -0.000266     -0.000867      0.003848
     -1.47160     -1.32594     15.50621        -0.000103     -0.000843     -0.000968
     -0.06607     -1.84303     25.72942        -0.007273      0.014737     -0.005179
      0.08376     -0.15018     15.27044         0.000219      0.000254     -0.002991
      0.15733      0.67108     37.03539         0.000725     -0.002591     -0.003218
     -1.46236     -2.47159      2.40166         0.001450      0.002067     -0.002907
      1.69192     -2.78452     29.10475         0.000427      0.002491     -0.004434
      0.08344     -1.00874     18.52472        -0.000012     -0.000985     -0.008769
      1.92074     -2.73872     32.43075        -0.001444      0.001606     -0.001973
     -0.04054     -0.24425      3.55061         0.001730      0.001438      0.002281
     -2.91442     -0.31906      0.20626         0.000867      0.002151      0.002171
      0.08030     -0.68504     22.28567        -0.000084     -0.000139     -0.001013
      0.08554     -2.21119     14.80665         0.000080     -0.000208      0.003973
     -1.67372     -0.11274     26.99638         0.002865      0.002159      0.001543
      0.17228      0.21217     10.47272        -0.001388     -0.002308     -0.000687
      1.52830     -2.33842     31.94223         0.001411     -0.001450      0.001493
     -1.19963     -4.66204      4.04846        -0.001683     -0.001727     -0.001853
     -1.25918      0.22479     27.51411        -0.002252     -0.000903     -0.004006
     -0.08181     -0.26176      9.95917         0.001686      0.001335      0.003980
      0.27148      0.15912     36.50863        -0.001198      0.002607      0.003013
     -1.17823     -2.04802      1.86060        -0.001711     -0.002365      0.003030
     -1.19922     -4.60923      0.72488        -0.001235     -0.002190     -0.002560
      1.64172     -3.69377     16.38209        -0.000520     -0.000656      0.001891
      0.08198     -3.26066     20.48284        -0.000025     -0.000444     -0.000925
     -1.47647      0.42787     22.81901        -0.001079      0.000292     -0.000245
     -1.47377     -2.32699     18.78256        -0.000297      0.004609      0.008933
      1.63734     -2.23264     22.08053         0.000614      0.015846      0.005283
      0.08444     -1.64694     16.40765         0.000474     -0.001384     -0.004984
      0.08247     -0.44741     20.42929        -0.000424     -0.011185      0.003863
     -1.47341      0.28551     18.18074         0.000375     -0.003597     -0.007052
 -----------------------------------------------------------------------------------
    total drift:                               -0.000835      0.002133     -0.000781
```

Step 2:

```
point 1
DAV:  25    -0.326516447061E+03   -0.11805E-05   -0.24982E-06 16260   0.496E-03
   1 F= -.32651645E+03 E0= -.32651645E+03  d E =0.000000E+00
  in kB     -20.40468   -23.48898   -42.71628     0.41798    -1.84424    -1.51530
  largest force 727.6 meV/Å
point 2
DAV:  25    -0.326776286002E+03    0.14275E-05   -0.46461E-06 16515   0.810E-03
   1 F= -.32677629E+03 E0= -.32677629E+03  d E =0.000000E+00
  in kB      -5.28746    -4.27141    -9.93755     0.02635     1.06756    -0.00829
  largest force 213.6 meV/Å
point 3
DAV:  23    -0.326569695074E+03    0.12827E-05   -0.34432E-06 16785   0.544E-03
   1 F= -.32656970E+03 E0= -.32656970E+03  d E =0.000000E+00
  in kB       3.72752    -1.14703     1.01943     0.00839    -1.55435     0.29238
  largest force 1535.2 meV/Å
point 4
DAV:  19    -0.326790979886E+03    0.11297E-05   -0.34741E-06 17025   0.640E-03
   1 F= -.32679098E+03 E0= -.32679098E+03  d E =0.000000E+00
  in kB      -4.73270    -4.18428    -7.81581     0.05192     0.47236    -0.07573
  largest force 99.1 meV/Å
point 5
DAV:  11    -0.326789807156E+03   -0.54790E-06   -0.86078E-06 17880   0.160E-02
   1 F= -.32678981E+03 E0= -.32678981E+03  d E =0.000000E+00
  in kB      -4.19205    -4.70298    -5.73534     0.07320     0.07373    -0.03475
  largest force 231.7 meV/Å
point 6
DAV:  11    -0.326793187643E+03    0.11369E-06   -0.11041E-05 11175   0.174E-02
   1 F= -.32679319E+03 E0= -.32679319E+03  d E =0.000000E+00
  in kB      -4.48249    -4.38321    -6.76053     0.04599     0.18453    -0.03953
  largest force 58.2 meV/Å
point 7
DAV:   8    -0.326794558354E+03   -0.19353E-05   -0.20645E-05 23415   0.221E-02
   1 F= -.32679456E+03 E0= -.32679456E+03  d E =0.000000E+00
  in kB      -4.60113    -4.56649    -6.13328     0.05176     0.02429    -0.03883
  largest force 29.6 meV/Å
point 8
DAV:   8    -0.326795653956E+03    0.29886E-06   -0.13690E-05 18900   0.194E-02
   1 F= -.32679565E+03 E0= -.32679565E+03  d E =0.000000E+00
  in kB      -4.76648    -4.74627    -6.00790     0.06071    -0.00253    -0.05795
  largest force 18.3 meV/Å
point 9
DAV:   9    -0.326796698805E+03   -0.11173E-05   -0.13926E-05 15315   0.230E-02
   1 F= -.32679670E+03 E0= -.32679670E+03  d E =0.000000E+00
  in kB      -4.56315    -4.68783    -6.09883     0.05157    -0.02937    -0.07865
  largest force 25.8 meV/Å
point 10
DAV:  10    -0.326797223948E+03    0.61302E-06   -0.56961E-06 13020   0.125E-02
   1 F= -.32679722E+03 E0= -.32679722E+03  d E =0.000000E+00
  in kB      -4.66941    -4.63177    -5.63938     0.04950    -0.00694    -0.07522
  largest force 16.4 meV/Å
```

The last point's cell, positions and forces are:

```
  volume of cell :      611.50
      direct lattice vectors                 reciprocal lattice vectors
    -3.114500285  0.000062008 -0.004013931    -0.321099360 -0.104268858  0.014345640
     1.557484116 -4.796073144  0.001818136    -0.000009760 -0.208505429  0.004352236
     1.551574393  0.854480345 40.939634171    -0.000031482 -0.000000963  0.024427421

 POSITION                                       TOTAL-FORCE (eV/Angst)
 -----------------------------------------------------------------------------------
      0.22275     -2.41215     26.90425         0.003116     -0.008623      0.008626
     -1.63707      0.01701     13.79398        -0.002110     -0.010619     -0.004485
      1.71905     -2.28663     29.65648        -0.000038     -0.001829      0.001109
     -1.30477     -2.38654     12.61448        -0.008051      0.005120     -0.006145
      0.03669     -2.35609     36.89888         0.001552      0.001655     -0.002283
      0.24936     -2.88175      5.82947        -0.000924      0.001519     -0.002073
     -1.46872     -1.20402     24.42145        -0.000344      0.001104      0.001795
      0.20616     -4.09497     13.86283         0.002532      0.010293     -0.002547
     -1.38049     -0.21302     34.79963         0.000505      0.001946      0.001491
     -1.59268     -0.21973      7.53982         0.000864     -0.001122     -0.000660
      1.61780     -1.60635     39.57205         0.001100     -0.001106      0.001337
      0.08818      0.40525     24.69498         0.001457     -0.000332     -0.001784
     -1.73927     -2.06223     12.10459         0.008009     -0.004668      0.013523
      0.29779     -0.55860     31.42543        -0.000643      0.002347      0.001800
     -0.14809     -2.42102      8.77364         0.001276     -0.000904      0.003057
     -1.28403      0.30782     35.32096        -0.000577     -0.001684     -0.002401
     -1.29148     -0.64058      7.00612        -0.000611      0.000801      0.001722
      0.06923     -0.12537     31.98477         0.000818     -0.001755     -0.003516
      0.24291     -2.82075      9.26357        -0.000838      0.000904     -0.000595
      0.42330     -1.97706     36.38919        -0.001830     -0.001440      0.001656
      0.09076     -2.38396      5.30098         0.000662     -0.001527      0.001711
      2.00107     -1.98601     40.08368        -0.001347      0.001252     -0.001580
      0.08929     -2.53802     23.98853        -0.000332      0.000215      0.001416
     -1.45886     -1.32732     16.28464         0.000128      0.000003      0.000438
     -0.05223     -1.83159     26.52754        -0.002833      0.006920      0.000896
      0.09727     -0.15132     16.04789        -0.000038      0.000614     -0.000233
      0.18071      0.67244     38.50856         0.000717     -0.002067     -0.003138
     -1.45938     -2.46963      2.48544         0.001072      0.001549     -0.002349
      1.71414     -2.77584     30.21616         0.000338      0.001847     -0.003918
      0.09509     -1.00823     19.30328        -0.000139      0.000417     -0.002673
      1.93416     -2.73133     33.70670        -0.001087      0.001187     -0.002241
     -0.02994     -0.24765      3.69708         0.001234      0.000928      0.001477
     -2.91642     -0.31950      0.21644         0.000713      0.001817      0.001670
      0.09039     -0.68157     23.06601        -0.000315     -0.000595      0.002905
      0.09902     -2.21733     15.58802         0.000066     -0.000149     -0.000812
     -1.65329     -0.11915     28.02481         0.001774      0.001862     -0.002292
      0.16623      0.20749     10.95764        -0.002275     -0.003579     -0.002345
      1.54878     -2.33329     33.21091         0.001097     -0.001094      0.000871
     -1.19940     -4.65855      4.19900        -0.001153     -0.001133     -0.001503
     -1.24775      0.24451     28.53154        -0.001791     -0.000054     -0.005907
     -0.06100     -0.27085     10.43576         0.002290      0.002717      0.006003
      0.28215      0.16150     37.97833        -0.001055      0.002224      0.002156
     -1.18027     -2.04419      1.94338        -0.001271     -0.001536      0.001940
     -1.21412     -4.60919      0.74263        -0.001061     -0.001686     -0.002185
      1.65485     -3.69267     17.16253         0.000035      0.000636      0.000086
      0.09278     -3.25761     21.26482         0.000094      0.004594      0.000381
     -1.46724      0.43028     23.60025        -0.001624     -0.007951      0.000880
     -1.46268     -2.32544     19.56281        -0.000052      0.000931     -0.004148
      1.64791     -2.22805     22.86406        -0.000423      0.002858      0.002646
      0.09716     -1.64751     17.18690         0.000911      0.002728      0.006857
      0.09327     -0.44696     21.20960        -0.000319      0.002364     -0.002165
     -1.46208      0.28574     18.95988         0.000721     -0.007897     -0.004470
 -----------------------------------------------------------------------------------
    total drift:                                0.000212      0.000447      0.003782
```

Step 3:

```
point 1
DAV:  26    -0.326490996862E+03    0.18347E-06   -0.19803E-05 17085   0.115E-02
   1 F= -.32649100E+03 E0= -.32649100E+03  d E =0.000000E+00
  in kB     -19.52679   -22.94444   -41.51401     0.43937    -1.81137    -1.43128
  largest force 724.2 meV/Å
point 2
DAV:  24    -0.326754043331E+03    0.23437E-05   -0.14095E-06 16335   0.705E-03
   1 F= -.32675404E+03 E0= -.32675404E+03  d E =0.000000E+00
  in kB      -5.28333    -4.64893   -10.89740     0.04309     0.77973    -0.01750
  largest force 167.8 meV/Å
point 3
DAV:  21    -0.326641280561E+03    0.11950E-05   -0.28508E-06 17115   0.531E-03
   1 F= -.32664128E+03 E0= -.32664128E+03  d E =0.000000E+00
  in kB       1.41358    -2.95556    -2.35509    -0.00222    -1.47722     0.08400
  largest force 1136.2 meV/Å
point 4
DAV:  14    -0.326765330005E+03    0.17495E-05   -0.55911E-06 13635   0.141E-02
   1 F= -.32676533E+03 E0= -.32676533E+03  d E =0.000000E+00
  in kB      -4.24969    -3.86753    -9.01013     0.05585     0.50792    -0.05961
  largest force 75.3 meV/Å
point 5
DAV:  11    -0.326770609271E+03   -0.21304E-05   -0.17006E-05 19335   0.189E-02
   1 F= -.32677061E+03 E0= -.32677061E+03  d E =0.000000E+00
  in kB      -4.27842    -4.43845    -6.21256     0.05331     0.14668    -0.04629
  largest force 75.2 meV/Å
point 6
DAV:  12    -0.326767718096E+03    0.12695E-06   -0.28146E-06 11265   0.997E-03
   1 F= -.32676772E+03 E0= -.32676772E+03  d E =0.000000E+00
  in kB      -5.05910    -4.58780    -5.53467     0.03219    -0.01616    -0.06100
  largest force 206.0 meV/Å
point 7
DAV:  11    -0.326771519893E+03    0.12620E-05   -0.23418E-05 15990   0.207E-02
   1 F= -.32677152E+03 E0= -.32677152E+03  d E =0.000000E+00
  in kB      -4.51419    -4.60744    -6.34573     0.04799    -0.06535    -0.03759
  largest force 39.9 meV/Å
point 8
DAV:   8    -0.326772409924E+03   -0.12902E-05   -0.12873E-05 21360   0.174E-02
   1 F= -.32677241E+03 E0= -.32677241E+03  d E =0.000000E+00
  in kB      -4.62311    -4.58364    -6.10528     0.04764     0.02531    -0.04614
  largest force 15.2 meV/Å
point 9
DAV:   8    -0.326773419819E+03   -0.38925E-06   -0.23947E-05 16035   0.242E-02
   1 F= -.32677342E+03 E0= -.32677342E+03  d E =0.000000E+00
  in kB      -4.46077    -4.55738    -5.84438     0.05446     0.05038    -0.05640
  largest force 27.3 meV/Å
point 10
DAV:   9    -0.326774216913E+03   -0.91091E-07   -0.81170E-06 12795   0.170E-02
   1 F= -.32677422E+03 E0= -.32677422E+03  d E =0.000000E+00
  in kB      -4.66828    -4.49403    -5.60651     0.06317     0.07215    -0.07352
  largest force 16.0 meV/Å
```

The last point's cell, positions and forces are:

```
  volume of cell :      635.86
      direct lattice vectors                 reciprocal lattice vectors
    -3.116947991  0.000133437 -0.005752221    -0.320856949 -0.104379244  0.013993666
     1.558820465 -4.791611011  0.000975026    -0.000016795 -0.208702673  0.004259233
     1.574347668  0.868817840 42.578331593    -0.000043347 -0.000009322  0.023487918

 POSITION                                       TOTAL-FORCE (eV/Angst)
 -----------------------------------------------------------------------------------
      0.23390     -2.38947     27.79968        -0.000740      0.000176     -0.000332
     -1.63551      0.02190     14.53461         0.000991     -0.002474     -0.000310
      1.73902     -2.27091     30.83490         0.000074     -0.001722      0.000920
     -1.29892     -2.40983     13.15684        -0.007223      0.005008     -0.004712
      0.06043     -2.34030     38.36211         0.000996      0.001085     -0.001640
      0.24130     -2.87681      6.05950        -0.000760      0.000737     -0.001664
     -1.46086     -1.19749     25.24052         0.000194      0.001492     -0.002191
      0.21621     -4.09029     14.61936        -0.000729      0.002708     -0.001375
     -1.36093     -0.19297     36.19459         0.000462      0.001044      0.000745
     -1.58199     -0.22704      7.83455         0.000777     -0.001038     -0.001230
      1.64181     -1.58756     41.15911         0.000662     -0.000573      0.000418
      0.09755      0.40967     25.51028         0.000361      0.001152     -0.001707
     -1.73148     -2.04689     12.67230         0.007572     -0.005009      0.013159
      0.32118     -0.54802     32.67408        -0.000423      0.001947      0.001991
     -0.13594     -2.41741      9.14724         0.001580     -0.001713      0.002318
     -1.27271      0.32027     36.72470        -0.000440     -0.000755     -0.001786
     -1.28582     -0.64614      7.29684        -0.000325      0.000569      0.001152
      0.08706     -0.11635     33.23213         0.000846     -0.001822     -0.004469
      0.25462     -2.81753      9.63710        -0.001071      0.000934     -0.001586
      0.43526     -1.95498     37.84850        -0.001115     -0.000938      0.001113
      0.09292     -2.38399      5.52356         0.000501     -0.000991      0.000962
      2.01537     -1.97000     41.67568        -0.000838      0.000745     -0.001312
      0.09878     -2.52867     24.80652        -0.000068     -0.000879     -0.001226
     -1.44608     -1.31394     17.10344         0.000135     -0.001136     -0.002305
     -0.03390     -1.82072     27.40010         0.000693     -0.000477      0.000727
      0.11162     -0.14073     16.86236        -0.000055     -0.000557     -0.000365
      0.20501      0.68649     40.03660         0.000616     -0.001193     -0.002240
     -1.45771     -2.46180      2.57216         0.000803      0.001193     -0.002072
      1.73437     -2.75962     31.39481         0.000200      0.001569     -0.004011
      0.10731     -0.99525     20.12167         0.000127      0.000144     -0.009482
      1.95054     -2.71448     35.02605        -0.001252      0.001351     -0.003144
     -0.02099     -0.24867      3.84449         0.001140      0.000948      0.001103
     -2.91823     -0.31518      0.22672         0.000619      0.001246      0.000983
      0.10005     -0.67596     23.88218         0.000410      0.001044      0.002651
      0.11344     -2.21273     16.40702        -0.000061      0.000323     -0.001604
     -1.63496     -0.11157     29.06674         0.002518      0.002446     -0.000305
      0.16151      0.20968     11.42386        -0.002551     -0.004696     -0.005079
      1.56721     -2.31497     34.52996         0.001270     -0.001352      0.001329
     -1.19960     -4.65099      4.34673        -0.000878     -0.000904     -0.001957
     -1.24927      0.26729     29.57762        -0.002774     -0.001340     -0.004850
     -0.04794     -0.28094     10.90610         0.002646      0.004159      0.007647
      0.29462      0.17837     39.50169        -0.000776      0.001418      0.001312
     -1.18161     -2.03459      2.03014        -0.000846     -0.001140      0.001227
     -1.22748     -4.60719      0.76176        -0.000850     -0.001037     -0.001778
      1.66966     -3.67895     17.97828        -0.000198     -0.001439      0.001494
      0.10397     -3.24464     22.08088         0.000373      0.006387     -0.001877
     -1.45871      0.43579     24.41692        -0.001780      0.000428      0.001657
     -1.45175     -2.31283     20.37795        -0.000576     -0.003655      0.002878
      1.65935     -2.21834     23.68188         0.000011      0.000401      0.013405
      0.11069     -1.63624     18.00380        -0.000365      0.003490      0.003296
      0.10457     -0.43650     22.02577        -0.000954     -0.001176      0.008349
     -1.45084      0.29706     19.77555         0.001074     -0.006127     -0.004231
 -----------------------------------------------------------------------------------
    total drift:                               -0.001585      0.000893      0.005488
```

Step 4:

```
point 1
DAV:  27    -0.326464590485E+03   -0.17224E-05   -0.73888E-06 15648   0.742E-03
   1 F= -.32646459E+03 E0= -.32646459E+03  d E =0.000000E+00
  in kB     -18.87966   -22.23171   -40.10579     0.45600    -1.67724    -1.31574
  largest force 723.6 meV/Å
point 2
DAV:  20    -0.326727769162E+03    0.22343E-05   -0.46170E-06 17325   0.735E-03
   1 F= -.32672777E+03 E0= -.32672777E+03  d E =0.000000E+00
  in kB      -5.21589    -4.51521   -10.57168     0.04104     0.74382    -0.01540
  largest force 173.6 meV/Å
point 3
DAV:  26    -0.326659638263E+03    0.12429E-05   -0.36061E-06 15975   0.737E-03
   1 F= -.32665964E+03 E0= -.32665964E+03  d E =0.000000E+00
  in kB       0.44722    -3.26812    -3.26191     0.04000    -1.16452     0.07557
  largest force 916.8 meV/Å
point 4
DAV:  12    -0.326738580610E+03   -0.16187E-05   -0.24470E-05 23628   0.258E-02
   1 F= -.32673858E+03 E0= -.32673858E+03  d E =0.000000E+00
  in kB      -4.20393    -3.66643    -8.85624     0.05582     0.53795    -0.05785
  largest force 73.0 meV/Å
point 5
DAV:  11    -0.326744235887E+03   -0.98492E-06   -0.94634E-06 18168   0.188E-02
   1 F= -.32674424E+03 E0= -.32674424E+03  d E =0.000000E+00
  in kB      -4.15063    -4.14322    -6.29076     0.06112     0.18447    -0.05465
  largest force 46.6 meV/Å
point 6
DAV:  10    -0.326745594912E+03    0.47333E-06   -0.25846E-05 18240   0.257E-02
   1 F= -.32674559E+03 E0= -.32674559E+03  d E =0.000000E+00
  in kB      -4.54799    -4.54544    -5.51700     0.04586     0.12627    -0.03520
  largest force 126.6 meV/Å
point 7
DAV:  11    -0.326746443261E+03    0.67662E-06   -0.53727E-06 16500   0.127E-02
   1 F= -.32674644E+03 E0= -.32674644E+03  d E =0.000000E+00
  in kB      -5.30856    -4.86524    -5.17051     0.02731    -0.13250    -0.05205
  largest force 116.6 meV/Å
point 8
DAV:  11    -0.326749040084E+03   -0.59004E-06   -0.77924E-06 14568   0.170E-02
   1 F= -.32674904E+03 E0= -.32674904E+03  d E =0.000000E+00
  in kB      -4.42751    -4.65039    -5.47739     0.05387    -0.14972    -0.05087
  largest force 62.6 meV/Å
point 9
DAV:  10    -0.326749940266E+03   -0.69230E-06   -0.98281E-06 13236   0.177E-02
   1 F= -.32674994E+03 E0= -.32674994E+03  d E =0.000000E+00
  in kB      -4.39416    -4.32551    -5.31798     0.06113     0.14943    -0.04965
  largest force 58.5 meV/Å
point 10
DAV:   9    -0.326750693759E+03   -0.11723E-05   -0.23683E-05 13656   0.231E-02
   1 F= -.32675069E+03 E0= -.32675069E+03  d E =0.000000E+00
  in kB      -4.35291    -4.29808    -5.38792     0.05065     0.10509    -0.06284
  largest force 27.2 meV/Å
point 11
DAV:  11    -0.326751165419E+03    0.39814E-06   -0.77347E-06 15132   0.172E-02
   1 F= -.32675117E+03 E0= -.32675117E+03  d E =0.000000E+00
  in kB      -4.53012    -4.89470    -5.39816     0.05895     0.06234    -0.12804
  largest force 162.7 meV/Å
point 12
DAV:  10    -0.326752048718E+03   -0.27891E-06   -0.96252E-06 13968   0.193E-02
   1 F= -.32675205E+03 E0= -.32675205E+03  d E =0.000000E+00
  in kB      -4.45615    -4.35251    -5.33301    -0.00301    -0.17734    -0.03189
  largest force 86.3 meV/Å
point 13
DAV:  10    -0.326753211370E+03   -0.11964E-05   -0.96861E-06 13764   0.175E-02
   1 F= -.32675321E+03 E0= -.32675321E+03  d E =0.000000E+00
  in kB      -4.25044    -4.27344    -5.44899     0.02378    -0.14153    -0.00713
  largest force 65.4 meV/Å
point 14
DAV:   9    -0.326753688417E+03   -0.23190E-05   -0.14512E-05 17628   0.239E-02
   1 F= -.32675369E+03 E0= -.32675369E+03  d E =0.000000E+00
  in kB      -4.43752    -4.56113    -5.41159     0.08682     0.00035    -0.08279
  largest force 46.6 meV/Å
point 15
DAV:   9    -0.326753963229E+03    0.31140E-06   -0.73010E-06 15492   0.203E-02
   1 F= -.32675396E+03 E0= -.32675396E+03  d E =0.000000E+00
  in kB      -4.49169    -4.54619    -5.13638     0.04952     0.12053    -0.03047
  largest force 68.2 meV/Å
point 16
DAV:   9    -0.326754572647E+03    0.11218E-05   -0.24998E-05 20256   0.314E-02
   1 F= -.32675457E+03 E0= -.32675457E+03  d E =0.000000E+00
  in kB      -4.57021    -4.47544    -4.88333     0.06363     0.27917    -0.00904
  largest force 94.6 meV/Å
point 17
DAV:  11    -0.326755597300E+03    0.16484E-05   -0.76400E-06 14208   0.163E-02
   1 F= -.32675560E+03 E0= -.32675560E+03  d E =0.000000E+00
  in kB      -4.63000    -4.53496    -4.75459     0.03763     0.32820    -0.01916
  largest force 86.1 meV/Å
point 18
DAV:   8    -0.326755925990E+03   -0.72360E-06   -0.18682E-05 15012   0.221E-02
   1 F= -.32675593E+03 E0= -.32675593E+03  d E =0.000000E+00
  in kB      -4.58636    -4.32356    -5.04356     0.12543     0.23623    -0.06980
  largest force 100.5 meV/Å
```

The last point's cell, positions and forces are:

```
  volume of cell :      661.73
      direct lattice vectors                 reciprocal lattice vectors
    -3.119211079 -0.000073889 -0.014530619    -0.320657427 -0.104340319  0.014170592
     1.559614139 -4.791243878  0.012839267    -0.000012603 -0.208708076  0.003766788
     1.696989382  0.799146671 44.284351288    -0.000105211  0.000026274  0.022584898

 POSITION                                       TOTAL-FORCE (eV/Angst)
 -----------------------------------------------------------------------------------
      0.27493     -2.41929     28.57934        -0.031536      0.071197     -0.042232
     -1.48438     -0.00654     15.44260        -0.031265     -0.095007     -0.009551
      1.81477     -2.27377     31.62416        -0.000517     -0.001236      0.000025
     -1.23531     -2.43071     14.30210         0.002581     -0.002194      0.006035
      0.15363     -2.40626     39.94880        -0.002745     -0.002994      0.005566
      0.24709     -2.93344      6.24291         0.000493     -0.001827      0.001474
     -1.40848     -1.22363     26.07462         0.000058      0.000314      0.003619
      0.30185     -4.09516     15.52733         0.029300      0.093830      0.008641
     -1.26858     -0.26308     37.70365        -0.000162     -0.000529     -0.001144
     -1.55061     -0.30021      8.08757         0.000635     -0.000428      0.000013
      1.73043     -1.63650     42.82434         0.000178     -0.000091      0.000006
      0.15039      0.38195     26.34255         0.000460      0.003253      0.004491
     -1.68860     -2.03836     13.86226        -0.001693      0.001529     -0.004336
      0.44423     -0.63077     33.92881         0.001730     -0.001865     -0.005871
     -0.05643     -2.47225      9.64529        -0.000040     -0.000605      0.002672
     -1.20506      0.26392     38.22342         0.000033      0.000789      0.001207
     -1.23514     -0.71717      7.55965        -0.000471      0.000235      0.002361
      0.16624     -0.19221     34.46009        -0.000749      0.001507      0.000242
      0.31266     -2.88567     10.14022        -0.000069      0.000713      0.002790
      0.53867     -2.00090     39.45916         0.002708      0.002901     -0.005009
      0.13252     -2.41967      5.71890        -0.000740      0.001487     -0.003922
      2.10196     -2.01864     43.34254        -0.000317     -0.000351     -0.001046
      0.15359     -2.55748     25.64791         0.000167      0.001370     -0.001973
     -1.37032     -1.35070     17.94283         0.000323     -0.000390     -0.002124
      0.00558     -1.82109     28.22152         0.031223     -0.071265      0.041713
      0.19000     -0.17861     17.70477        -0.000613      0.000727     -0.000927
      0.31741      0.64127     41.67012         0.000372      0.000058      0.000468
     -1.45269     -2.44970      2.51459         0.002623      0.002621     -0.003205
      1.79120     -2.80319     32.14497        -0.000606      0.002270      0.000777
      0.17581     -1.02766     20.96215         0.000065     -0.003022     -0.006838
      2.02589     -2.78968     36.42536        -0.001020      0.001273     -0.001371
      0.02340     -0.27635      3.88565         0.002742      0.003120      0.003442
     -2.93043     -0.30196      0.18013        -0.000383     -0.001787     -0.002986
      0.15748     -0.70751     24.72201         0.000481      0.003936     -0.001897
      0.19237     -2.24649     17.25020        -0.000080      0.001199     -0.000368
     -1.60590     -0.12700     29.69418        -0.000009     -0.000697     -0.001322
      0.21799      0.19087     12.47912        -0.000106     -0.003854      0.000291
      1.64471     -2.38168     35.93489         0.001020     -0.001513      0.002224
     -1.17451     -4.66911      4.39672        -0.002905     -0.003085     -0.003730
     -1.20351      0.27389     30.17417         0.000333      0.000314      0.002518
     -0.03497     -0.33474     12.01857         0.001045      0.004722     -0.000151
      0.35568      0.12268     41.13932        -0.000076     -0.000484     -0.001011
     -1.16306     -2.02708      1.97598        -0.002745     -0.003519      0.006973
     -1.25911     -4.57998      0.71839         0.000572      0.001465      0.003907
      1.74509     -3.71379     18.83006         0.000691     -0.000408     -0.000746
      0.16651     -3.27379     22.92383         0.000279     -0.006826      0.001358
     -1.40388      0.40699     25.24740        -0.001668      0.007901     -0.002690
     -1.38542     -2.34495     21.21726         0.000621     -0.002456     -0.005506
      1.71846     -2.24774     24.52771        -0.000056     -0.007529      0.006811
      0.18505     -1.67086     18.84713         0.000767     -0.002108      0.000421
      0.16750     -0.46721     22.86615        -0.000807      0.009362      0.004444
     -1.38230      0.26332     20.61092        -0.000122     -0.002021     -0.004533
 -----------------------------------------------------------------------------------
    total drift:                               -0.001942      0.003964      0.004104
```

The table follows the longest of each kind of bond that the unstrained crystal has, which are the contacts within 1.2 times an atom's nearest distance and under 1 Å longer than the sum of the covalent radii, or else under 1.1 times that sum, counting only a cation's distances to anions. Together, the steps are:

| strain (%) | stress (GPa) | energy (meV/atom) | volume (Å³/atom) | space group | longest Mo–H (Å) | longest Si–H (Å) |
| --- | --- | --- | --- | --- | --- | --- |
| 0.00 | 0.019 | 0.00 | 10.883 | P1 | 2.204 | 1.677 |
| 4.00 | 0.089 | 0.18 | 11.312 | P1 | 2.205 | 1.677 |
| 8.16 | 0.126 | 0.54 | 11.760 | P1 | 2.204 | 1.677 |
| 12.49 | 0.140 | 0.98 | 12.228 | P1 | 2.202 | 1.678 |
| 16.99 | 0.100 | 1.33 | 12.726 | P1 | 2.202 | 1.678 |

At step 4 the atoms were still moving when the relaxation stopped, with a force of 100 meV/Å, so that row is no relaxed state. In the relaxed steps the other five stresses stay within 0.031 GPa of the unstrained cell's. The first step's rise in stress over its strain is 1.7 GPa, where the elastic tensor, calculated separately, gives 2.6 for a very small one. The work of a step is the mean of stress times volume at its two ends, times its logarithmic strain, summed over the components. Up to step 3 that comes to 0.8 meV per atom, against a rise in energy of 1.0.

The stress was at its highest in the last relaxed step, and the next step did not settle, so that stress, 0.14 GPa at a strain of 12.5%, is only a lower bound on this path's strength.

### The shear on (0 0 −1) along [−1 0 0]

In Cartesian axes the plane's normal is (0.00, 0.00, -1.00), and the side that it faces slides along (-1.00, 0.00, 0.00). Each step adds a strain of 5.3% to the last cell.

Step 1:

```
point 1
DAV:  14    -0.326607165529E+03    0.20537E-05   -0.63952E-06 17760   0.144E-02
   1 F= -.32660717E+03 E0= -.32660717E+03  d E =0.000000E+00
  in kB      -5.99035    -5.76140    -5.03928     1.34382    -0.13498   -23.20743
  largest force 578.2 meV/Å
point 2
DAV:  14    -0.326783645226E+03   -0.57892E-06   -0.70073E-06 11325   0.145E-02
   1 F= -.32678365E+03 E0= -.32678365E+03  d E =0.000000E+00
  in kB      -4.24809    -4.54073    -3.87820     0.44330    -0.24695    -7.84143
  largest force 82.0 meV/Å
point 3
DAV:  13    -0.326811678539E+03    0.47494E-08   -0.11626E-05 14265   0.197E-02
   1 F= -.32681168E+03 E0= -.32681168E+03  d E =0.000000E+00
  in kB      -4.62743    -4.69856    -4.28227     0.11788    -0.14937    -1.43369
  largest force 107.3 meV/Å
point 4
DAV:  11    -0.326813705693E+03    0.82068E-06   -0.97015E-06 12570   0.169E-02
   1 F= -.32681371E+03 E0= -.32681371E+03  d E =0.000000E+00
  in kB      -4.87683    -4.79909    -4.78460    -0.10920     0.03082    -1.15056
  largest force 28.2 meV/Å
point 5
DAV:  11    -0.326814526868E+03    0.12041E-05   -0.12031E-05 13590   0.192E-02
   1 F= -.32681453E+03 E0= -.32681453E+03  d E =0.000000E+00
  in kB      -5.00360    -4.96398    -4.96226    -0.01157     0.09327    -0.95164
  largest force 40.1 meV/Å
point 6
DAV:  12    -0.326815258637E+03    0.26693E-06   -0.71716E-06 12930   0.139E-02
   1 F= -.32681526E+03 E0= -.32681526E+03  d E =0.000000E+00
  in kB      -5.01179    -5.06793    -5.29031     0.24018     0.16236    -0.74921
  largest force 36.9 meV/Å
point 7
DAV:  11    -0.326815913083E+03    0.20390E-06   -0.13615E-05 15600   0.204E-02
   1 F= -.32681591E+03 E0= -.32681591E+03  d E =0.000000E+00
  in kB      -4.75572    -4.89335    -5.09834     0.14750    -0.02506    -0.69610
  largest force 44.2 meV/Å
point 8
DAV:  11    -0.326816401272E+03   -0.10420E-05   -0.17655E-05 17625   0.223E-02
   1 F= -.32681640E+03 E0= -.32681640E+03  d E =0.000000E+00
  in kB      -4.74801    -4.88629    -4.72294     0.05185     0.00964    -0.74191
  largest force 66.8 meV/Å
point 9
DAV:  11    -0.326816832247E+03    0.89256E-07   -0.92137E-06 17130   0.159E-02
   1 F= -.32681683E+03 E0= -.32681683E+03  d E =0.000000E+00
  in kB      -4.84115    -4.57880    -4.70868    -0.03055    -0.00166    -0.70742
  largest force 68.2 meV/Å
point 10
DAV:  11    -0.326817437072E+03    0.53498E-06   -0.15314E-05 16800   0.199E-02
   1 F= -.32681744E+03 E0= -.32681744E+03  d E =0.000000E+00
  in kB      -4.81518    -4.82523    -4.97264     0.00162     0.00289    -0.67556
  largest force 38.1 meV/Å
point 11
DAV:  11    -0.326818166743E+03    0.71106E-06   -0.25456E-05 17940   0.258E-02
   1 F= -.32681817E+03 E0= -.32681817E+03  d E =0.000000E+00
  in kB      -4.95410    -4.89963    -5.18755     0.07552     0.07897    -0.57486
  largest force 48.4 meV/Å
point 12
DAV:  10    -0.326818472776E+03    0.56583E-06   -0.23523E-05 17025   0.282E-02
   1 F= -.32681847E+03 E0= -.32681847E+03  d E =0.000000E+00
  in kB      -4.89904    -4.99482    -5.01001     0.06080     0.03485    -0.52225
  largest force 33.5 meV/Å
point 13
DAV:   9    -0.326818773331E+03    0.32881E-06   -0.21188E-05 16455   0.240E-02
   1 F= -.32681877E+03 E0= -.32681877E+03  d E =0.000000E+00
  in kB      -4.82261    -4.89847    -4.88287     0.09919     0.06661    -0.50540
  largest force 21.1 meV/Å
point 14
DAV:   9    -0.326818969318E+03    0.11109E-05   -0.23229E-05 18135   0.273E-02
   1 F= -.32681897E+03 E0= -.32681897E+03  d E =0.000000E+00
  in kB      -4.81364    -4.82728    -4.85633     0.07313     0.04291    -0.51871
  largest force 16.9 meV/Å
```

The last point's cell, positions and forces are:

```
  volume of cell :      570.24
      direct lattice vectors                 reciprocal lattice vectors
    -3.112480131 -0.000303025 -0.000263713    -0.321279769 -0.104052265  0.031953767
     1.555911759 -4.803356027  0.002594264     0.000019881 -0.208178868  0.004566068
     3.522359750  0.836894254 38.140844447    -0.000002223  0.000013440  0.026218522

 POSITION                                       TOTAL-FORCE (eV/Angst)
 -----------------------------------------------------------------------------------
      1.28072     -2.44778     25.41682        -0.005242      0.008767     -0.005392
     -0.66032      0.01104     12.49840         0.000263      0.001135      0.000064
      2.82987     -2.31007     27.70708         0.000129     -0.011547      0.012414
     -0.41359     -2.35821     11.67012         0.003633     -0.000956      0.005458
      1.78401     -2.36261     34.40757         0.001185      0.001396     -0.002049
      0.52505     -2.90684      5.38588         0.000236     -0.000469      0.000794
      2.61701     -1.22173     23.03524         0.002153      0.000620     -0.000462
      1.11313     -4.08434     12.57767        -0.000976     -0.000667     -0.000469
      0.31843     -0.22491     32.41819         0.000097      0.001290      0.000968
     -1.10331     -0.20627      7.03642         0.004744     -0.003535     -0.005024
      3.43339     -1.62402     36.86120        -0.000717      0.000697     -0.000521
      1.06157      0.38722     23.30847         0.002539     -0.000178     -0.001226
     -0.83007     -2.07150     11.12427        -0.003265      0.000344     -0.005974
      1.70475     -0.53668     29.31484        -0.003726      0.005112      0.005940
      0.56064     -2.43074      8.13362        -0.000495      0.002613     -0.001070
      0.44290      0.31203     32.91694        -0.000625     -0.001128     -0.001188
     -0.84331     -0.64357      6.49397        -0.003045      0.003710      0.006190
      1.55271     -0.07213     29.87536         0.002848     -0.004527     -0.006512
      0.94766     -2.84896      8.61104         0.002885     -0.002593      0.002092
      2.17558     -1.99829     33.89088        -0.001648     -0.001241      0.002087
      0.32121     -2.38469      4.89788         0.000555     -0.000190      0.000576
      3.83595     -1.99876     37.36154         0.000719     -0.000145      0.000380
      1.06249     -2.56245     22.60141        -0.003761      0.001409      0.001974
     -0.49628     -1.35203     14.90373         0.003499      0.001495     -0.000892
      0.97610     -1.84554     25.10112         0.004420     -0.008819      0.005126
      1.05777     -0.17293     14.66908         0.001779     -0.000518      0.002481
      1.97282      0.66436     35.88852         0.000018      0.000092     -0.000150
     -1.39837     -2.48800      2.34502         0.001584      0.001734     -0.002483
      2.78230     -2.81293     28.25329        -0.000961      0.011365     -0.012136
      1.06139     -1.03292     17.91859         0.001320     -0.000545     -0.000296
      3.62328     -2.74556     31.43264        -0.000573      0.000197     -0.000698
      0.16005     -0.25781      3.42862        -0.000648     -0.000866     -0.000442
      0.10721     -0.32287      0.18936         0.000499      0.002843      0.002432
      1.06066     -0.70199     21.68097         0.002192     -0.000077      0.002415
      1.06033     -2.23157     14.20491         0.000351     -0.000329      0.001584
      2.52545     -0.11102     26.20504        -0.000650      0.000006     -0.001672
     -2.10238      0.19882     10.10271         0.000586      0.000569     -0.000001
      3.24702     -2.33160     30.94280        -0.000008      0.000204     -0.000224
     -0.99318     -4.67260      3.91952         0.001242      0.000496      0.000547
     -0.16266      0.21894     26.71917         0.000991     -0.000103      0.002216
      0.76803     -0.29553      9.60352        -0.000702     -0.000714     -0.000725
      2.05678      0.14708     35.36138        -0.000145      0.000269      0.000355
     -1.14885     -2.05273      1.79621        -0.001665     -0.001652      0.002002
     -1.30274     -4.60272      0.69830        -0.000748     -0.002539     -0.002638
      2.61667     -3.71903     15.78150         0.004275      0.003823     -0.006830
      1.06208     -3.28384     19.88079        -0.003288     -0.002908      0.003947
     -0.49416      0.41221     22.21430        -0.002960     -0.003186     -0.002144
     -0.49466     -2.35002     18.18241        -0.001565     -0.000986     -0.008172
      2.61775     -2.25033     21.47575         0.004277      0.000031      0.001521
      1.06039     -1.67002     15.80614        -0.003053     -0.006434     -0.004541
      1.06315     -0.46885     19.82465        -0.003636      0.007858     -0.002682
     -0.49451      0.26330     17.57804        -0.004918     -0.001221      0.013049
 -----------------------------------------------------------------------------------
    total drift:                               -0.003149     -0.000191     -0.001351
```

Step 2:

```
point 1
DAV:  25    -0.326595954414E+03   -0.28024E-06   -0.17895E-05 15645   0.101E-02
   1 F= -.32659595E+03 E0= -.32659595E+03  d E =0.000000E+00
  in kB      -5.99651    -5.93231    -4.82755     1.47116    -0.26119   -23.08780
  largest force 556.9 meV/Å
point 2
DAV:  13    -0.326769722605E+03   -0.78562E-06   -0.25049E-05 19275   0.277E-02
   1 F= -.32676972E+03 E0= -.32676972E+03  d E =0.000000E+00
  in kB      -4.24314    -4.47493    -3.70062     0.45828    -0.26078    -8.18072
  largest force 83.1 meV/Å
point 3
DAV:  20    -0.326798057614E+03    0.21689E-05   -0.45406E-06 16755   0.627E-03
   1 F= -.32679806E+03 E0= -.32679806E+03  d E =0.000000E+00
  in kB      -4.58905    -4.65510    -4.23428     0.12681    -0.11005    -1.53514
  largest force 111.3 meV/Å
point 4
DAV:  21    -0.326800241994E+03    0.18045E-05   -0.74359E-06 16875   0.111E-02
   1 F= -.32680024E+03 E0= -.32680024E+03  d E =0.000000E+00
  in kB      -4.82223    -4.80072    -4.75622    -0.11967     0.01993    -1.16780
  largest force 26.7 meV/Å
point 5
DAV:  11    -0.326801056672E+03    0.18637E-05   -0.51920E-06 12390   0.133E-02
   1 F= -.32680106E+03 E0= -.32680106E+03  d E =0.000000E+00
  in kB      -5.00669    -4.96022    -4.71935    -0.01205     0.11795    -1.18412
  largest force 33.2 meV/Å
point 6
DAV:  25    -0.326800832710E+03   -0.89512E-06   -0.18398E-05 15555   0.869E-03
   1 F= -.32680083E+03 E0= -.32680083E+03  d E =0.000000E+00
  in kB      -4.98604    -5.33018    -5.73796     0.37609     0.24721    -1.26387
  largest force 63.9 meV/Å
point 7
DAV:   9    -0.326802262373E+03    0.42095E-06   -0.13531E-05 15810   0.208E-02
   1 F= -.32680226E+03 E0= -.32680226E+03  d E =0.000000E+00
  in kB      -4.83329    -4.78487    -5.30431     0.24764     0.06659    -1.10209
  largest force 75.3 meV/Å
point 8
DAV:  25    -0.326803264357E+03   -0.86084E-06   -0.14239E-05 15315   0.777E-03
   1 F= -.32680326E+03 E0= -.32680326E+03  d E =0.000000E+00
  in kB      -4.79591    -4.74311    -4.38113    -0.13048    -0.05325    -1.02899
  largest force 23.5 meV/Å
point 9
DAV:  11    -0.326804266349E+03    0.15249E-05   -0.50483E-06 12255   0.132E-02
   1 F= -.32680427E+03 E0= -.32680427E+03  d E =0.000000E+00
  in kB      -4.82528    -4.81458    -4.56183    -0.02939     0.02208    -1.00784
  largest force 28.6 meV/Å
point 10
DAV:  25    -0.326805228509E+03   -0.71370E-06   -0.18027E-05 15390   0.901E-03
   1 F= -.32680523E+03 E0= -.32680523E+03  d E =0.000000E+00
  in kB      -4.80942    -5.13850    -5.66635     0.21283     0.07096    -0.94008
  largest force 74.1 meV/Å
point 11
DAV:  11    -0.326806586028E+03    0.39206E-06   -0.29798E-06 12840   0.971E-03
   1 F= -.32680659E+03 E0= -.32680659E+03  d E =0.000000E+00
  in kB      -4.83675    -4.80917    -5.43987     0.19198     0.10699    -0.81432
  largest force 48.6 meV/Å
point 12
DAV:  25    -0.326808813994E+03    0.54010E-06   -0.12715E-05 16380   0.117E-02
   1 F= -.32680881E+03 E0= -.32680881E+03  d E =0.000000E+00
  in kB      -4.87404    -4.66799    -4.67447    -0.03805     0.22914    -0.53057
  largest force 93.2 meV/Å
point 13
DAV:  23    -0.326809838953E+03    0.25300E-05   -0.19568E-06 16575   0.101E-02
   1 F= -.32680984E+03 E0= -.32680984E+03  d E =0.000000E+00
  in kB      -4.76224    -4.73378    -4.34940    -0.30774    -0.42799    -0.30301
  largest force 208.9 meV/Å
point 14
DAV:  11    -0.326811444985E+03    0.40747E-06   -0.27210E-06 11490   0.961E-03
   1 F= -.32681144E+03 E0= -.32681144E+03  d E =0.000000E+00
  in kB      -4.73543    -4.58375    -4.44662    -0.06794    -0.12462    -0.27517
  largest force 131.5 meV/Å
point 15
DAV:  21    -0.326811166477E+03    0.23257E-05   -0.34569E-06 16950   0.729E-03
   1 F= -.32681117E+03 E0= -.32681117E+03  d E =0.000000E+00
  in kB      -4.83976    -4.79653    -5.54910     0.37612     0.30108    -0.53212
  largest force 185.6 meV/Å
point 16
DAV:  11    -0.326812554933E+03    0.11951E-05   -0.87097E-06 17505   0.165E-02
   1 F= -.32681255E+03 E0= -.32681255E+03  d E =0.000000E+00
  in kB      -4.79831    -4.77437    -5.15867     0.09509     0.09764    -0.43976
  largest force 50.8 meV/Å
point 17
DAV:  23    -0.326813149249E+03    0.18799E-05   -0.20095E-06 16365   0.902E-03
   1 F= -.32681315E+03 E0= -.32681315E+03  d E =0.000000E+00
  in kB      -4.90067    -5.06389    -5.20027     0.25873     0.10839    -0.69263
  largest force 118.8 meV/Å
point 18
DAV:  18    -0.326813688660E+03    0.23912E-05   -0.26819E-06 17835   0.730E-03
   1 F= -.32681369E+03 E0= -.32681369E+03  d E =0.000000E+00
  in kB      -4.92339    -5.16239    -5.27660     0.10342     0.42070    -0.43071
  largest force 217.9 meV/Å
```

The last point's cell, positions and forces are:

```
  volume of cell :      573.88
      direct lattice vectors                 reciprocal lattice vectors
    -3.112565040 -0.000903043 -0.000265449    -0.321252393 -0.104199627  0.049210206
     1.555316634 -4.803305335 -0.017342654     0.000059942 -0.208190043  0.005395591
     5.556792858  0.996424921 38.385535800    -0.000002194 -0.000094781  0.026054258

 POSITION                                       TOTAL-FORCE (eV/Angst)
 -----------------------------------------------------------------------------------
      2.21761     -2.42485     25.51615        -0.026637      0.042452     -0.019470
      0.29446      0.06217     12.63349         0.008156      0.022292      0.001964
      3.66963     -2.37547     27.87491        -0.055653     -0.125603      0.168653
      0.53112     -2.30935     11.80133        -0.009290      0.009332     -0.014875
      3.61895     -2.15308     34.57281        -0.000747     -0.000060     -0.000397
      0.73354     -2.90337      5.42637        -0.026714      0.069947     -0.065004
      3.59909     -1.20085     23.16344        -0.000257     -0.002021      0.000425
      2.07814     -4.03497     12.68405        -0.008815     -0.022562     -0.002252
      2.14506      0.01734     32.55789        -0.008832     -0.050763     -0.053712
     -0.41439     -0.06220      7.11687         0.012366     -0.041028     -0.045496
      5.31338     -1.42420     37.05406         0.000444      0.000377      0.000574
      2.04360      0.40762     23.44303         0.002357     -0.001722     -0.001604
      0.13616     -2.02100     11.23959         0.009861     -0.010186      0.014296
      3.53910     -0.28188     29.51861        -0.003059     -0.058918     -0.059096
      1.43646     -2.35770      8.18985        -0.010057      0.016012     -0.016460
      2.24303      0.53675     33.07754         0.008909      0.052083      0.051715
     -0.30511     -0.55613      6.56989        -0.009646      0.041262      0.046828
      3.56582      0.23211     30.05163         0.005516      0.057381      0.060635
      1.76054     -2.80505      8.68638         0.012437     -0.015340      0.017067
      3.99326     -1.77733     34.05170         0.000751      0.001738     -0.001080
      0.54746     -2.37578      4.93279         0.025877     -0.070099      0.066344
      5.71039     -1.81037     37.55018        -0.000002      0.000809     -0.000514
      2.04371     -2.54022     22.72372         0.000613     -0.002017      0.003285
      0.48634     -1.29791     15.03133         0.001607     -0.000359      0.000486
      1.87383     -1.82369     25.23791         0.024772     -0.044226      0.021531
      2.04087     -0.11894     14.80187        -0.000199     -0.000181      0.000716
      3.84868      0.86812     36.08069         0.000201      0.000021     -0.000661
     -1.25898     -2.51624      2.35313         0.001707      0.003877     -0.004891
      3.46315     -2.80784     28.45197         0.058427      0.126774     -0.167345
      2.04508     -0.99237     18.04714         0.000385     -0.001264      0.000039
      5.40721     -2.46710     31.55334        -0.010742      0.011873     -0.018965
      0.42392     -0.25633      3.42848         0.008087      0.009682      0.012293
      0.01023     -0.29532      0.18034        -0.002296     -0.013288     -0.013155
      2.04285     -0.67518     21.81138         0.001561     -0.002880      0.000984
      2.04330     -2.17539     14.32852        -0.001184     -0.002758     -0.002125
      3.40286     -0.09766     26.30333         0.003349      0.003718      0.006158
     -1.19608      0.23668     10.25118        -0.014502     -0.036233     -0.040969
      5.03542     -2.08589     31.03329         0.011485     -0.011822      0.017280
     -0.76517     -4.64698      3.90762        -0.008508     -0.010100     -0.011812
      3.82016      0.24206     26.81769        -0.004266     -0.005764     -0.004657
     -1.37857     -0.24931      9.71679         0.012881      0.037039      0.039529
      3.87009      0.34660     35.55151         0.000338      0.001148     -0.000113
     -1.11198     -2.04253      1.79921        -0.002251     -0.003963      0.004642
     -1.44521     -4.56713      0.67048         0.002115      0.013434      0.012614
      3.59972     -3.66902     15.89879         0.001334     -0.000550     -0.000998
      2.04457     -3.25156     20.00073         0.001406      0.003775      0.001474
      0.48813      0.43536     22.34897        -0.002526      0.005744      0.002619
      0.48842     -2.31105     18.30568        -0.005441      0.000322     -0.003018
      3.59965     -2.22343     21.60010         0.005719     -0.002085     -0.007384
      2.04283     -1.62101     15.93199         0.006716      0.001733      0.000567
      2.04742     -0.43613     19.95550        -0.013067      0.005947      0.002596
      0.48909      0.30511     17.71268        -0.004687     -0.002981      0.000738
 -----------------------------------------------------------------------------------
    total drift:                                0.001348      0.000872      0.001533
```

The table follows the longest of each kind of bond that the unstrained crystal has, which are the contacts within 1.2 times an atom's nearest distance and under 1 Å longer than the sum of the covalent radii, or else under 1.1 times that sum, counting only a cation's distances to anions. Together, the steps are:

| strain (%) | stress (GPa) | energy (meV/atom) | volume (Å³/atom) | space group | longest Mo–H (Å) | longest Si–H (Å) |
| --- | --- | --- | --- | --- | --- | --- |
| 0.00 | 0.005 | 0.00 | 10.883 | P1 | 2.204 | 1.677 |
| 5.33 | 0.052 | 0.12 | 10.966 | P1 | 2.205 | 1.677 |
| 10.71 | 0.043 | 0.22 | 11.036 | P1 | 2.206 | 1.677 |

At step 2 the atoms were still moving when the relaxation stopped, with a force of 218 meV/Å, so that row is no relaxed state. In the relaxed steps the other five stresses stay within 0.003 GPa of the unstrained cell's. The first step's rise in stress over its strain is 0.9 GPa, where the elastic tensor, calculated separately, gives 1.0 for a very small one. The work of a step is the mean of stress times volume at its two ends, times its logarithmic strain, summed over the components. Up to step 1 that comes to 0.1 meV per atom, against a rise in energy of 0.1.

The stress was at its highest in the last relaxed step, and the next step did not settle, so that stress, 0.05 GPa at a strain of 5.3%, is only a lower bound on this path's strength.

### All the loads

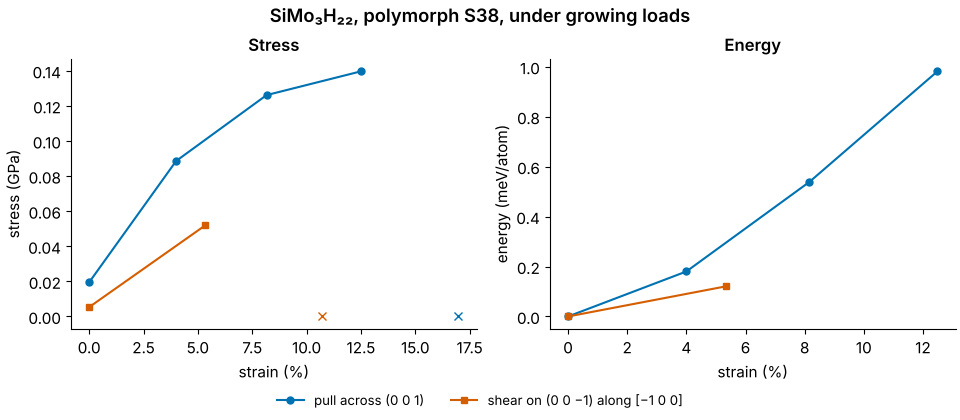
The stress (left) and the energy (right) of polymorph S38 along each load, with the other strains and the atoms relaxed at every step. A curve that ends without a peak gives only a lower bound on its strength. A cross at zero stress marks the strain of a further step, which isn't drawn since its atoms didn't settle.

In the pull across (0 0 1), the atoms were still moving when the last step stopped, with a force of 100 meV/Å. By then the volume had changed by +4.1% in that step, so the structure may have been changing into another. In the shear on (0 0 −1) along [−1 0 0], the atoms were still moving when the last step stopped, with a force of 218 meV/Å. These strengths are for a perfect crystal at 0 K, with its symmetry kept, and along these loads alone. The weakest direction may be another, and vibrations and flaws would lower them all. Their ranges come from the steps' size alone, and leave out the k-mesh and the functional's error.

## Powder patterns and thermal motion of polymorph S38

DFT here is VASP in r²SCAN+rVV10.

The phonons here are calculated in the learned interatomic potential that was used for the structure search.

A powder pattern is how a laboratory would recognise the phase. The lines' places follow from the cell by Bragg's law, λ = 2d sin θ, and their strengths from the structure factor F = Σ f·exp(−2π² g·U·g)·exp(2πi g·r), summed over the atoms. Here g is the reciprocal vector of length 1/d, r an atom's place, U its tensor of mean square displacements, and f its scattering strength. For X-rays f starts at the atomic number and falls with sin θ/λ, and for neutrons it's a fixed length, which doesn't grow with the atomic number. Both come from standard tables for neutral, natural atoms. The wavelength is set to λ = 1.5406 Å (copper Kα₁) throughout.

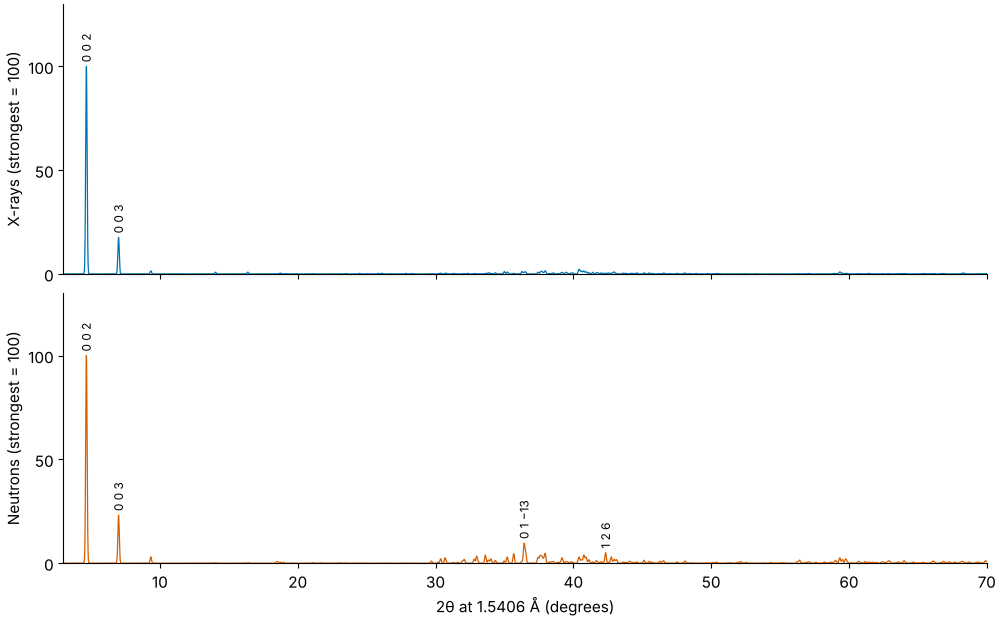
The calculated powder pattern of S38, for X-rays (top) and neutrons (bottom). Lines are given a full width of 0.12°, and some strong peaks are labelled, in the conventional cell of S38, by the reflection that adds the most at their top.

### Polymorph S38

DFT's static cell, in P1, has a = 3.114, b = 5.049 and c = 37.887 Å, with α = 88.1°, β = 87.7° and γ = 72.0°. No thermal expansion could be calculated for it, so that cell is used, and a warm sample's lines would shift.

Its harmonic phonons in the learned potential aren't all real as interpolated, so no thermal factors are applied, and the lines at high angles are too strong.

#### The strongest X-ray line, worked through

For 0 0 2, d = 18.9237 Å, so 2θ = 4.67° and sin θ/λ = 0.0264 per Å. Each element's sum is over its atoms in the calculated cell of 52, and holds their phases.

| Element | f (electrons) | Sum, real part | Imaginary part |
| --- | --- | --- | --- |
| H | 0.99 | −5.699 | 0.534 |
| Si | 13.83 | 1.415 | −0.646 |
| Mo | 41.69 | 4.476 | 0.108 |

Adding f times each sum gives |F| = 200.6 electrons. The line's strength is |F|² times the number of equivalent reflections, 2, times the Lorentz and polarisation factor (1 + cos²2θ)/(sin²θ·cos θ) = 1204.1. Neutrons have the same form without the factor 1 + cos²2θ.

#### Lines

From 2θ = 3.1° to 70°, 41 distinct reflections reach 1% of the strongest for X-rays or for neutrons. Reflections that overlap are listed apart.

| h k l | d (Å) | 2θ (°) | Equivalents | X-ray F (electrons) | X-ray strength (strongest = 100) | Neutron F (fm) | Neutron strength (strongest = 100) |
| --- | --- | --- | --- | --- | --- | --- | --- |
| 0 0 2 | 18.9237 | 4.67 | 2 | 200.6 | 100.0 | 57.4 | 100.0 |
| 0 0 3 | 12.6158 | 7.00 | 2 | 126.3 | 17.6 | 41.3 | 23.1 |
| 0 0 4 | 9.4619 | 9.34 | 2 | 49.1 | 1.5 | 20.0 | 3.0 |
| 0 1 10 | 3.0057 | 29.70 | 2 | 41.9 | 0.1 | 35.8 | 1.0 |
| 0 1 −10 | 2.9404 | 30.37 | 2 | 48.8 | 0.1 | 41.1 | 1.3 |
| 1 1 3 | 2.9101 | 30.70 | 2 | 33.3 | 0.1 | 40.0 | 1.2 |
| 1 1 −4 | 2.7891 | 32.07 | 2 | 41.3 | 0.1 | 38.8 | 1.0 |
| 1 0 −5 | 2.7291 | 32.79 | 2 | 51.7 | 0.1 | 44.6 | 1.3 |
| 1 0 6 | 2.7125 | 33.00 | 2 | 20.9 | 0.0 | 62.4 | 2.5 |
| 0 1 12 | 2.6640 | 33.61 | 2 | 83.3 | 0.3 | 78.7 | 3.9 |
| 1 1 7 | 2.6461 | 33.85 | 2 | 89.1 | 0.3 | 43.3 | 1.2 |
| 1 1 −6 | 2.6342 | 34.01 | 2 | 59.1 | 0.1 | 51.2 | 1.6 |
| 0 1 −12 | 2.6093 | 34.34 | 2 | 115.0 | 0.6 | 45.6 | 1.3 |
| 1 1 −7 | 2.5484 | 35.19 | 2 | 112.9 | 0.5 | 64.1 | 2.4 |
| 0 1 13 | 2.5149 | 35.67 | 2 | 92.4 | 0.3 | 90.2 | 4.6 |
| 0 1 −13 | 2.4650 | 36.42 | 2 | 111.2 | 0.5 | 125.1 | 8.5 |
| 1 1 −8 | 2.4599 | 36.50 | 2 | 126.4 | 0.6 | 65.6 | 2.3 |
| 1 0 9 | 2.4568 | 36.55 | 2 | 124.7 | 0.6 | 84.4 | 3.8 |
| 0 2 0 | 2.4011 | 37.42 | 2 | 110.6 | 0.4 | 66.8 | 2.3 |
| 0 2 −1 | 2.3928 | 37.56 | 2 | 63.5 | 0.1 | 71.5 | 2.6 |
| 0 2 2 | 2.3887 | 37.63 | 2 | 113.7 | 0.4 | 51.9 | 1.4 |
| 1 0 −9 | 2.3867 | 37.66 | 2 | 133.8 | 0.6 | 44.4 | 1.0 |
| 1 1 10 | 2.3835 | 37.71 | 2 | 129.4 | 0.6 | 63.7 | 2.1 |
| 0 1 14 | 2.3789 | 37.79 | 2 | 123.2 | 0.5 | 49.6 | 1.2 |
| 1 1 −9 | 2.3708 | 37.92 | 2 | 133.9 | 0.6 | 70.7 | 2.5 |
| 1 0 10 | 2.3676 | 37.97 | 2 | 135.7 | 0.6 | 57.1 | 1.6 |
| 1 0 −10 | 2.2980 | 39.17 | 2 | 117.4 | 0.4 | 65.6 | 2.0 |
| 1 −1 1 | 2.2301 | 40.41 | 2 | 140.1 | 0.6 | 56.4 | 1.4 |
| 1 2 −1 | 2.2206 | 40.59 | 2 | 147.5 | 0.6 | 49.4 | 1.1 |
| 0 2 7 | 2.2131 | 40.74 | 2 | 138.3 | 0.5 | 51.2 | 1.2 |
| 1 0 −11 | 2.2109 | 40.78 | 2 | 103.0 | 0.3 | 54.6 | 1.3 |
| 1 2 −2 | 2.2036 | 40.92 | 2 | 133.9 | 0.5 | 53.0 | 1.2 |
| 1 −1 3 | 2.2030 | 40.93 | 2 | 134.1 | 0.5 | 57.1 | 1.4 |
| −1 1 3 | 2.1934 | 41.12 | 2 | 68.0 | 0.1 | 48.2 | 1.0 |
| −1 1 5 | 2.1338 | 42.32 | 2 | 84.5 | 0.2 | 67.4 | 1.9 |
| 1 2 6 | 2.1325 | 42.35 | 2 | 81.3 | 0.2 | 89.9 | 3.3 |
| 1 2 −5 | 2.1142 | 42.74 | 2 | 84.2 | 0.2 | 62.5 | 1.6 |
| 1 −1 6 | 2.1128 | 42.76 | 2 | 84.6 | 0.2 | 57.9 | 1.4 |
| 0 0 18 | 2.1026 | 42.98 | 2 | 139.1 | 0.5 | 52.8 | 1.1 |
| −1 1 6 | 2.0961 | 43.12 | 2 | 69.3 | 0.1 | 61.4 | 1.5 |
| 2 1 1 | 1.5570 | 59.31 | 2 | 189.2 | 0.4 | 84.8 | 1.7 |

### Limits

Texture, absorption, anomalous scattering and diffuse scattering are left out. The peaks' angles have no error bar, since the learned potential's relaxed structure is too far from DFT's for their lines to be compared. No thermal factors or expansion could be calculated for S38, since too many of its interpolated phonons in the learned potential are imaginary. Ordinary hydrogen gives neutrons a large incoherent background, and the deuteride's strengths would differ.

## Optical properties of SiMo3H22 in polymorph S38

It is one ordered structure, in space group P1.

#### Set-up

The cell has 52 atoms, and these vectors in Å, which fix the axes x, y and z and all fractional coordinates: a₁ = (3.1139, -0.0001, 0.0005); a₂ = (-1.5569, 4.8034, -0.0051); a₃ = (-1.5072, -0.8178, 37.8481). The ground state is that of r²SCAN+rVV10 in VASP, at 600 eV on an 11×7×1 mesh, with 136 valence electrons.

```
       N       E                     dE             d eps       ncg     rms          rms(c)
DAV:   1    -0.328652990625E+03   -0.32865E+03   -0.93025E+00 12592   0.177E+01    0.774E+00
DAV:   2    -0.331046397878E+03   -0.23934E+01   -0.22263E+01 14984   0.200E+01    0.125E+01
DAV:   3    -0.326466787359E+03    0.45796E+01   -0.10782E+01 14536   0.136E+01    0.217E+00
DAV:   4    -0.326876796973E+03   -0.41001E+00   -0.12155E+00 12992   0.404E+00    0.163E+00
DAV:   5    -0.326874520591E+03    0.22764E-02   -0.21325E-01 14520   0.225E+00    0.109E+00
DAV:   6    -0.326868635336E+03    0.58853E-02   -0.76824E-02 14560   0.153E+00    0.609E-01
DAV:   7    -0.326868444499E+03    0.19084E-03   -0.48577E-02 15008   0.144E+00    0.439E-01
DAV:   8    -0.326862450392E+03    0.59941E-02   -0.15063E-02 14400   0.800E-01    0.134E-01
DAV:   9    -0.326862177050E+03    0.27334E-03   -0.27723E-03 14248   0.327E-01    0.127E-01
DAV:  10    -0.326861268293E+03    0.90876E-03   -0.69325E-04 15504   0.215E-01    0.989E-02
DAV:  11    -0.326859940834E+03    0.13275E-02   -0.37352E-04 15184   0.136E-01    0.744E-02
DAV:  12    -0.326858599150E+03    0.13417E-02   -0.35679E-04 12360   0.139E-01    0.566E-02
DAV:  13    -0.326857787990E+03    0.81116E-03   -0.40768E-04 12104   0.152E-01    0.551E-02
DAV:  14    -0.326855993319E+03    0.17947E-02   -0.58711E-04 13736   0.226E-01    0.389E-02
DAV:  15    -0.326854926472E+03    0.10668E-02   -0.71031E-04 12104   0.175E-01    0.266E-02
DAV:  16    -0.326854268325E+03    0.65815E-03   -0.59260E-04 11904   0.156E-01    0.197E-02
DAV:  17    -0.326853918711E+03    0.34961E-03   -0.64549E-04  9424   0.104E-01    0.190E-02
DAV:  18    -0.326853538206E+03    0.38050E-03   -0.15337E-04 10992   0.964E-02    0.142E-02
DAV:  19    -0.326853200099E+03    0.33811E-03   -0.14700E-04 10896   0.111E-01    0.153E-02
DAV:  20    -0.326853135782E+03    0.64317E-04   -0.49284E-04  8856   0.721E-02    0.117E-02
DAV:  21    -0.326853095613E+03    0.40169E-04   -0.18717E-04  9608   0.495E-02    0.911E-03
DAV:  22    -0.326853072801E+03    0.22812E-04   -0.92382E-05  8944   0.380E-02    0.669E-03
DAV:  23    -0.326853076065E+03   -0.32640E-05   -0.11230E-04  8952   0.268E-02
   1 F= -.32685308E+03 E0= -.32684084E+03  d E =-.244626E-01
```

Its density was then held while many empty bands were found on other meshes. ε₂ is the sum of the squared dipoles of all the vertical transitions at each energy, broadened by Gaussians of 0.2 eV, and ε₁ follows from it by the Kramers–Kronig relation. This treats electrons and holes as independent, so it has no excitons, no local fields and no transitions that need a phonon. These are the optical run's main settings.

```
ENCUT = 600
NBANDS = 235
ISMEAR = 0
SIGMA = 0.2
METAGGA = R2SCAN
LUSE_VDW = True
BPARAM = 11.95
CPARAM = 0.0093
ICHARG = 11
LOPTICS = True
OMEGAMAX = 120
NEDOS = 12001
CSHIFT = 0.01
```

#### Convergence

Bands cross the Fermi level, so there is no gap, and the free electrons screen light with a plasma energy ωp, which their velocities at the Fermi level set. The run has no spin. Magnetic order or a larger cell, which it doesn't allow, could open a gap. A run is complete up to its top band's lowest level, measured from the Fermi level, and VASP rounds the number of bands up to suit its processors.

On the 12×7×2 mesh VASP gives this tensor of ωp², in eV²:

```
 plasma frequency squared (from intraband transitions)
       3.084       0.052       0.000
       0.052       0.627      -0.001
       0.000      -0.001       0.000
```

On the 12×8×2 mesh VASP gives this tensor of ωp², in eV²:

```
 plasma frequency squared (from intraband transitions)
       3.085       0.016       0.000
       0.016       0.677      -0.001
       0.000      -0.001       0.000
```

On the 13×8×2 mesh VASP gives this tensor of ωp², in eV²:

```
 plasma frequency squared (from intraband transitions)
       3.011       0.023       0.000
       0.023       0.645      -0.001
       0.000      -0.001       0.000
```

| Mesh | Distinct points | Bands | Complete to (eV) | ωp² along x (eV²) | Along y | Along z |
| --- | --- | --- | --- | --- | --- | --- |
| 12×7×2 | 86 | 240 | 23.57 | 3.08 | 0.63 | 0.00 |
| 12×8×2 | 100 | 240 | 23.62 | 3.08 | 0.68 | 0.00 |
| 13×8×2 | 106 | 240 | 23.62 | 3.01 | 0.65 | 0.00 |

A metal's sums are rough, so the meshes are averaged. The free electrons add −ωp² / (ω (ω + iγ)) to the tensor, with an assumed damping γ of 0.1 eV. VASP's mean ωp² is 1.237 eV², whose root is 1.11 eV. That is rough, and its filling is smeared by 0.2 eV. The calculation of the carriers, which interpolates the bands to a far denser mesh, gave principal plasma energies of under 0.01, 0.828 and 1.749 eV. Those are used from here on, along their own axes: under 0.01 eV along (0.00, 0.00, 1.00), 0.828 eV along (0.00, 1.00, 0.00) and 1.749 eV along (1.00, 0.00, 0.00).

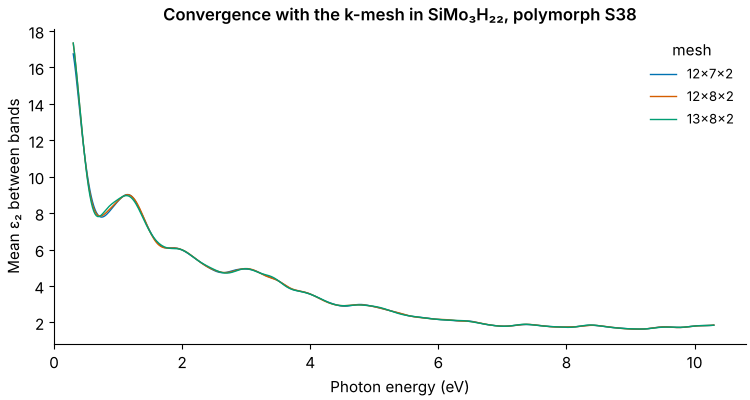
The mean ε₂ of transitions between bands on each k-mesh, as calculated, with no shift and no further smoothing.

#### The spectrum

 These are rows of VASP's imaginary part, every 0.1 eV and then every 0.5, on the 13×8×2 mesh, which has only the transitions between bands.

```
  frequency dependent IMAGINARY DIELECTRIC FUNCTION (independent particle, no local field effects) density-density
     E(ev)      X         Y         Z
    0.100000   23.948455   11.326200    0.532504
    0.200000   33.199773   19.250521    1.098735
    0.300000   28.560582   21.898536    1.602660
    0.400000   19.932878   19.811930    2.001869
    0.500000   13.556070   15.353452    2.424240
    0.600000   10.354606   11.646444    2.970717
    0.700000    9.556104   10.347214    3.529788
    0.800000   10.053010   10.454692    3.908638
    0.900000   10.750092   10.582003    4.170411
    1.000000   11.048762   10.668045    4.561680
    1.100000   10.900410   10.951345    4.998686
    1.200000   10.394256   11.031328    5.172251
    1.300000    9.617160   10.397182    5.130784
    1.400000    8.723709    9.123340    5.122691
    1.500000    7.950925    7.779459    5.157594
    1.600000    7.451055    6.813104    5.152128
    1.700000    7.074487    6.338401    5.148727
    1.800000    6.654628    6.338467    5.221498
    1.900000    6.254770    6.565440    5.339633
    2.000000    5.914871    6.640790    5.393081
    2.100000    5.536207    6.520222    5.288603
    2.200000    5.112726    6.436916    5.004347
    2.300000    4.761854    6.456871    4.619742
    2.400000    4.525317    6.424744    4.296322
    2.500000    4.355807    6.241869    4.119719
    2.600000    4.222860    6.011087    4.049897
    2.700000    4.157873    5.888352    4.080085
    2.800000    4.192023    5.885122    4.248996
    2.900000    4.287123    5.907496    4.492669
    3.000000    4.358059    5.867778    4.629380
    3.100000    4.338572    5.711040    4.568320
    3.200000    4.278045    5.485331    4.420239
    3.300000    4.276525    5.290789    4.294449
    3.400000    4.277155    5.114844    4.131774
    3.500000    4.135546    4.875195    3.875361
    3.600000    3.863311    4.591367    3.631392
    3.700000    3.607516    4.395430    3.494995
    3.800000    3.446988    4.346889    3.408424
    3.900000    3.352462    4.335356    3.282828
    4.000000    3.286406    4.240650    3.118625
    4.100000    3.200123    4.049448    2.968501
    4.200000    3.037618    3.805295    2.863769
    4.300000    2.850073    3.568682    2.804996
    4.400000    2.748072    3.373500    2.775545
    4.500000    2.756414    3.230533    2.770518
    4.600000    2.825880    3.162565    2.796064
    4.700000    2.893846    3.152713    2.821732
    4.800000    2.917491    3.136197    2.812274
    4.900000    2.887602    3.092034    2.796608
    5.000000    2.799872    3.037273    2.807708
    5.100000    2.670916    2.965451    2.792415
    5.200000    2.556122    2.873405    2.675667
    5.300000    2.494157    2.768850    2.471655
    5.400000    2.479379    2.648494    2.275063
    5.500000    2.485032    2.523278    2.155932
    5.600000    2.480243    2.429609    2.092757
    5.700000    2.441936    2.380899    2.038993
    5.800000    2.365343    2.353962    1.999184
    5.900000    2.260255    2.339859    1.990499
    6.000000    2.152320    2.341051    1.992570
    6.100000    2.081909    2.347031    1.981297
    6.200000    2.051772    2.357247    1.963541
    6.300000    2.020149    2.377924    1.949201
    6.400000    1.971854    2.382622    1.928719
    6.500000    1.920329    2.316864    1.906024
    6.600000    1.869873    2.173544    1.908766
    6.700000    1.816371    2.015738    1.930989
    6.800000    1.765037    1.899205    1.926743
    6.900000    1.741186    1.834058    1.870036
    7.000000    1.759498    1.821652    1.785437
    7.100000    1.801258    1.870763    1.729387
    7.200000    1.854196    1.955014    1.733475
    7.300000    1.913044    2.001360    1.763651
    7.400000    1.942236    1.971592    1.766128
    7.500000    1.914758    1.909005    1.736807
    7.600000    1.849216    1.870361    1.711747
    7.700000    1.776690    1.858143    1.716923
    7.800000    1.712645    1.842097    1.742927
    7.900000    1.663256    1.809537    1.764030
    8.000000    1.643044    1.762159    1.782807
    8.100000    1.686448    1.698658    1.831947
    8.200000    1.805183    1.631877    1.922916
    8.300000    1.916681    1.590818    2.019236
    8.400000    1.909898    1.589232    2.071316
    8.500000    1.791077    1.616591    2.055350
    8.600000    1.657708    1.649584    1.995225
    8.700000    1.574908    1.657707    1.939266
    8.800000    1.544882    1.629190    1.897405
    8.900000    1.546373    1.586113    1.862385
    9.000000    1.561009    1.542753    1.848389
    9.100000    1.580115    1.489357    1.854398
    9.200000    1.613782    1.433815    1.872075
    9.300000    1.672965    1.404080    1.914691
    9.400000    1.735826    1.407688    1.976669
    9.500000    1.767004    1.427634    2.019924
    9.600000    1.754102    1.450700    2.023721
    9.700000    1.704452    1.472489    2.020157
    9.800000    1.641551    1.490706    2.066793
    9.900000    1.596739    1.511420    2.174407
   10.000000    1.576995    1.539430    2.288945
   10.100000    1.555501    1.565362    2.360224
   10.200000    1.514582    1.586775    2.395020
   10.300000    1.481318    1.627090    2.433035
   10.500000    1.587367    1.880633    2.620929
   11.000000    2.620400    3.447115    3.447071
   11.500000    3.172685    3.797225    3.858037
   12.000000    2.522392    2.657052    2.925522
   12.500000    1.961826    2.017927    2.220242
   13.000000    1.472721    1.641876    1.860784
   13.500000    1.316585    1.368787    1.361834
   14.000000    1.125431    1.119500    1.151756
   14.500000    1.108354    0.976586    1.049274
   15.000000    1.067105    0.914498    1.036360
   15.500000    0.975965    0.860593    0.935204
   16.000000    0.865503    0.783483    0.879534
   16.500000    0.806507    0.686906    0.771798
   17.000000    0.709186    0.634815    0.673095
   17.500000    0.630696    0.604963    0.627070
   18.000000    0.583443    0.562711    0.578671
   18.500000    0.535857    0.538918    0.536321
   19.000000    0.491345    0.516013    0.474664
   19.500000    0.446327    0.459401    0.446914
   20.000000    0.403758    0.418730    0.413429
   20.500000    0.370696    0.382717    0.367687
   21.000000    0.348559    0.344547    0.352608
   21.500000    0.323290    0.306776    0.337547
   22.000000    0.297624    0.280138    0.313553
   22.500000    0.280100    0.267386    0.287835
   23.000000    0.256250    0.253378    0.266400
   23.500000    0.245257    0.232524    0.238417
```

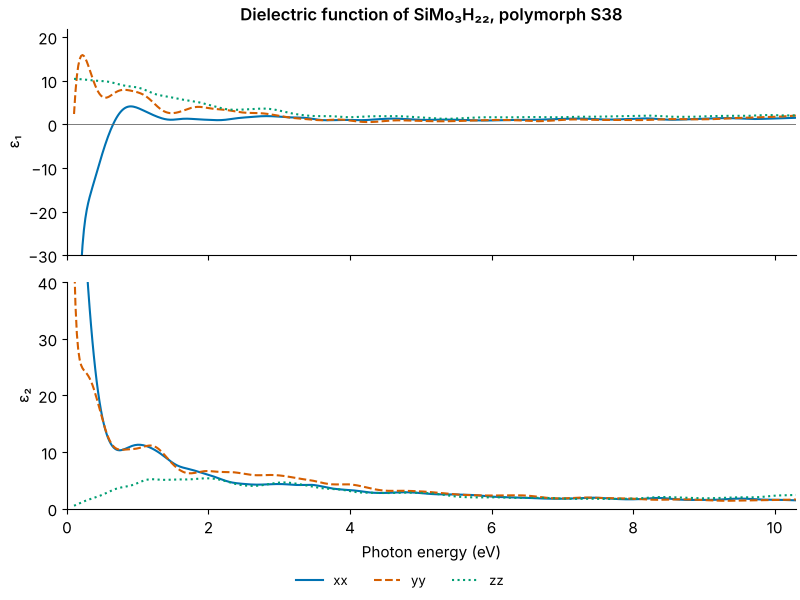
The real (top) and imaginary (bottom) diagonal parts of the dielectric tensor from independent transitions in r²SCAN+rVV10, with the free electrons' term. It is drawn from 0.1 eV, with the scales cut.

The table gives the tensor that results, in the axes above, each value as a mean over 0.02 eV. The complex index is n + ik = √ε, the absorption coefficient is α = 4πk/λ, and the reflectance face on is |(√ε − 1)/(√ε + 1)|². In the table n, k and α are those of the mean of the tensor's diagonal, and R is the mean over its three principal polarisations.

| Energy (eV) | ε₁ xx | ε₁ yy | ε₁ zz | ε₂ xx | ε₂ yy | ε₂ zz | n | k | α (1/µm) | R (%) |
| --- | --- | --- | --- | --- | --- | --- | --- | --- | --- | --- |
| 0.2 | -32.72 | 15.67 | 10.32 | 63.33 | 25.35 | 1.09 | 3.726 | 4.016 | 8.14 | 52.9 |
| 0.3 | -18.03 | 13.50 | 10.15 | 38.85 | 23.48 | 1.58 | 3.410 | 3.123 | 9.50 | 50.5 |
| 0.4 | -12.21 | 8.87 | 10.00 | 24.63 | 20.34 | 1.99 | 3.003 | 2.606 | 10.57 | 48.1 |
| 0.5 | -6.72 | 6.30 | 9.91 | 16.14 | 15.81 | 2.46 | 2.744 | 2.090 | 10.59 | 44.2 |
| 0.6 | -1.99 | 6.38 | 9.70 | 11.94 | 12.15 | 3.04 | 2.729 | 1.657 | 10.08 | 38.8 |
| 0.7 | 1.48 | 7.43 | 9.31 | 10.43 | 10.60 | 3.54 | 2.852 | 1.436 | 10.19 | 35.1 |
| 0.8 | 3.50 | 7.89 | 8.90 | 10.46 | 10.42 | 3.84 | 2.951 | 1.395 | 11.31 | 34.1 |
| 0.9 | 4.10 | 7.71 | 8.65 | 10.99 | 10.50 | 4.09 | 2.978 | 1.432 | 13.06 | 34.4 |
| 1.0 | 3.74 | 7.32 | 8.42 | 11.29 | 10.66 | 4.53 | 2.954 | 1.494 | 15.14 | 34.8 |
| 1.1 | 3.02 | 6.59 | 7.90 | 11.14 | 11.00 | 5.03 | 2.882 | 1.571 | 17.52 | 35.1 |
| 1.2 | 2.26 | 5.28 | 7.20 | 10.65 | 11.13 | 5.21 | 2.754 | 1.634 | 19.87 | 35.1 |
| 1.3 | 1.59 | 3.77 | 6.69 | 9.92 | 10.50 | 5.13 | 2.592 | 1.643 | 21.64 | 34.5 |
| 1.4 | 1.14 | 2.78 | 6.39 | 8.99 | 9.20 | 5.10 | 2.442 | 1.589 | 22.55 | 33.4 |
| 1.5 | 1.05 | 2.56 | 6.09 | 8.06 | 7.82 | 5.16 | 2.340 | 1.498 | 22.77 | 31.6 |
| 1.6 | 1.21 | 2.89 | 5.75 | 7.42 | 6.79 | 5.17 | 2.295 | 1.407 | 22.82 | 29.8 |
| 1.7 | 1.28 | 3.47 | 5.49 | 7.07 | 6.29 | 5.17 | 2.288 | 1.350 | 23.25 | 28.7 |
| 1.8 | 1.19 | 3.92 | 5.24 | 6.75 | 6.32 | 5.24 | 2.287 | 1.334 | 24.34 | 28.4 |
| 1.9 | 1.09 | 3.96 | 4.90 | 6.36 | 6.56 | 5.35 | 2.264 | 1.345 | 25.91 | 28.4 |
| 2.0 | 1.02 | 3.72 | 4.46 | 5.98 | 6.65 | 5.36 | 2.214 | 1.355 | 27.46 | 28.1 |
| 2.1 | 0.95 | 3.50 | 4.02 | 5.57 | 6.55 | 5.26 | 2.153 | 1.346 | 28.64 | 27.5 |
| 2.2 | 0.98 | 3.36 | 3.62 | 5.11 | 6.49 | 5.01 | 2.097 | 1.320 | 29.43 | 26.6 |
| 2.3 | 1.16 | 3.16 | 3.37 | 4.72 | 6.47 | 4.65 | 2.054 | 1.286 | 29.97 | 25.6 |
| 2.4 | 1.39 | 2.89 | 3.32 | 4.50 | 6.37 | 4.32 | 2.024 | 1.251 | 30.43 | 24.6 |
| 2.5 | 1.55 | 2.68 | 3.38 | 4.38 | 6.16 | 4.12 | 2.005 | 1.218 | 30.87 | 23.9 |
| 2.6 | 1.68 | 2.60 | 3.48 | 4.28 | 5.97 | 4.03 | 2.001 | 1.190 | 31.37 | 23.4 |
| 2.7 | 1.81 | 2.57 | 3.57 | 4.25 | 5.91 | 4.07 | 2.009 | 1.180 | 32.28 | 23.3 |
| 2.8 | 1.87 | 2.45 | 3.59 | 4.29 | 5.94 | 4.23 | 2.016 | 1.195 | 33.92 | 23.6 |
| 2.9 | 1.85 | 2.22 | 3.45 | 4.34 | 5.95 | 4.45 | 2.003 | 1.227 | 36.08 | 24.0 |
| 3.0 | 1.75 | 1.93 | 3.15 | 4.36 | 5.88 | 4.62 | 1.966 | 1.259 | 38.29 | 24.4 |
| 3.1 | 1.64 | 1.66 | 2.78 | 4.31 | 5.72 | 4.63 | 1.912 | 1.278 | 40.16 | 24.5 |
| 3.2 | 1.56 | 1.44 | 2.43 | 4.22 | 5.50 | 4.50 | 1.856 | 1.278 | 41.43 | 24.2 |
| 3.3 | 1.53 | 1.30 | 2.17 | 4.19 | 5.29 | 4.30 | 1.810 | 1.268 | 42.41 | 23.8 |
| 3.4 | 1.42 | 1.16 | 1.99 | 4.22 | 5.10 | 4.07 | 1.767 | 1.264 | 43.55 | 23.6 |
| 3.5 | 1.18 | 1.01 | 1.89 | 4.17 | 4.89 | 3.83 | 1.712 | 1.254 | 44.48 | 23.3 |
| 3.6 | 0.98 | 0.93 | 1.87 | 3.94 | 4.60 | 3.62 | 1.659 | 1.222 | 44.58 | 22.6 |
| 3.7 | 0.93 | 1.00 | 1.87 | 3.68 | 4.36 | 3.52 | 1.631 | 1.181 | 44.28 | 21.7 |
| 3.8 | 0.96 | 1.08 | 1.80 | 3.49 | 4.29 | 3.46 | 1.619 | 1.156 | 44.54 | 21.1 |
| 3.9 | 1.00 | 1.04 | 1.68 | 3.37 | 4.31 | 3.33 | 1.599 | 1.148 | 45.36 | 20.8 |
| 4.0 | 0.99 | 0.87 | 1.62 | 3.28 | 4.29 | 3.11 | 1.566 | 1.136 | 46.06 | 20.5 |
| 4.1 | 0.96 | 0.66 | 1.69 | 3.17 | 4.12 | 2.91 | 1.529 | 1.112 | 46.21 | 20.0 |
| 4.2 | 0.96 | 0.53 | 1.79 | 3.00 | 3.85 | 2.83 | 1.500 | 1.075 | 45.78 | 19.3 |
| 4.3 | 1.05 | 0.52 | 1.84 | 2.85 | 3.56 | 2.82 | 1.486 | 1.035 | 45.10 | 18.4 |
| 4.4 | 1.17 | 0.62 | 1.85 | 2.78 | 3.32 | 2.79 | 1.486 | 0.999 | 44.53 | 17.6 |
| 4.5 | 1.26 | 0.76 | 1.87 | 2.79 | 3.18 | 2.77 | 1.497 | 0.973 | 44.38 | 17.0 |
| 4.6 | 1.30 | 0.88 | 1.89 | 2.84 | 3.15 | 2.78 | 1.513 | 0.967 | 45.06 | 16.8 |
| 4.7 | 1.27 | 0.91 | 1.86 | 2.89 | 3.17 | 2.83 | 1.517 | 0.977 | 46.55 | 17.0 |
| 4.8 | 1.18 | 0.88 | 1.77 | 2.91 | 3.16 | 2.85 | 1.502 | 0.989 | 48.11 | 17.2 |
| 4.9 | 1.09 | 0.84 | 1.68 | 2.86 | 3.11 | 2.82 | 1.478 | 0.991 | 49.24 | 17.2 |
| 5.0 | 1.02 | 0.79 | 1.60 | 2.76 | 3.06 | 2.79 | 1.453 | 0.988 | 50.05 | 17.1 |
| 5.1 | 1.00 | 0.73 | 1.49 | 2.65 | 2.98 | 2.75 | 1.426 | 0.979 | 50.59 | 16.8 |
| 5.2 | 1.04 | 0.70 | 1.37 | 2.56 | 2.86 | 2.65 | 1.399 | 0.962 | 50.72 | 16.4 |
| 5.3 | 1.07 | 0.69 | 1.28 | 2.53 | 2.74 | 2.49 | 1.377 | 0.940 | 50.51 | 15.8 |
| 5.4 | 1.07 | 0.70 | 1.26 | 2.53 | 2.63 | 2.31 | 1.360 | 0.915 | 50.07 | 15.2 |
| 5.5 | 1.04 | 0.75 | 1.32 | 2.51 | 2.52 | 2.16 | 1.350 | 0.888 | 49.48 | 14.6 |
| 5.6 | 1.00 | 0.81 | 1.41 | 2.48 | 2.45 | 2.06 | 1.348 | 0.864 | 49.02 | 14.0 |
| 5.7 | 0.95 | 0.86 | 1.49 | 2.43 | 2.40 | 2.01 | 1.348 | 0.847 | 48.93 | 13.7 |
| 5.8 | 0.90 | 0.90 | 1.56 | 2.36 | 2.37 | 2.00 | 1.346 | 0.833 | 48.97 | 13.4 |
| 5.9 | 0.87 | 0.94 | 1.60 | 2.25 | 2.33 | 2.00 | 1.344 | 0.817 | 48.88 | 13.1 |
| 6.0 | 0.89 | 0.98 | 1.62 | 2.15 | 2.33 | 2.02 | 1.345 | 0.805 | 48.94 | 12.8 |
| 6.1 | 0.94 | 1.00 | 1.59 | 2.08 | 2.35 | 2.01 | 1.346 | 0.797 | 49.29 | 12.5 |
| 6.2 | 0.97 | 0.98 | 1.58 | 2.04 | 2.36 | 1.96 | 1.343 | 0.790 | 49.65 | 12.4 |
| 6.3 | 0.99 | 0.95 | 1.61 | 2.01 | 2.37 | 1.92 | 1.341 | 0.783 | 49.97 | 12.2 |
| 6.4 | 1.00 | 0.89 | 1.65 | 1.98 | 2.36 | 1.91 | 1.337 | 0.779 | 50.56 | 12.2 |
| 6.5 | 1.00 | 0.80 | 1.66 | 1.93 | 2.31 | 1.92 | 1.325 | 0.776 | 51.12 | 12.2 |
| 6.6 | 1.02 | 0.72 | 1.66 | 1.87 | 2.19 | 1.92 | 1.309 | 0.762 | 50.98 | 11.9 |
| 6.7 | 1.06 | 0.72 | 1.64 | 1.81 | 2.04 | 1.92 | 1.300 | 0.739 | 50.21 | 11.3 |
| 6.8 | 1.12 | 0.80 | 1.62 | 1.78 | 1.91 | 1.90 | 1.301 | 0.716 | 49.36 | 10.7 |
| 6.9 | 1.18 | 0.90 | 1.60 | 1.76 | 1.84 | 1.85 | 1.308 | 0.695 | 48.62 | 10.2 |
| 7.0 | 1.23 | 1.01 | 1.61 | 1.77 | 1.82 | 1.79 | 1.321 | 0.679 | 48.14 | 9.8 |
| 7.1 | 1.28 | 1.09 | 1.66 | 1.79 | 1.87 | 1.75 | 1.341 | 0.672 | 48.35 | 9.7 |
| 7.2 | 1.31 | 1.11 | 1.72 | 1.84 | 1.93 | 1.75 | 1.357 | 0.678 | 49.51 | 10.0 |
| 7.3 | 1.30 | 1.08 | 1.74 | 1.90 | 1.98 | 1.77 | 1.360 | 0.692 | 51.21 | 10.3 |
| 7.4 | 1.23 | 1.02 | 1.73 | 1.95 | 1.96 | 1.76 | 1.349 | 0.701 | 52.55 | 10.5 |
| 7.5 | 1.15 | 1.00 | 1.74 | 1.93 | 1.92 | 1.74 | 1.336 | 0.697 | 52.96 | 10.4 |
| 7.6 | 1.10 | 1.00 | 1.78 | 1.86 | 1.88 | 1.71 | 1.328 | 0.685 | 52.75 | 10.2 |
| 7.7 | 1.09 | 1.01 | 1.83 | 1.77 | 1.86 | 1.72 | 1.327 | 0.672 | 52.45 | 9.9 |
| 7.8 | 1.13 | 1.00 | 1.87 | 1.70 | 1.85 | 1.73 | 1.331 | 0.661 | 52.29 | 9.7 |
| 7.9 | 1.19 | 0.98 | 1.91 | 1.66 | 1.82 | 1.76 | 1.337 | 0.653 | 52.31 | 9.6 |
| 8.0 | 1.27 | 0.96 | 1.94 | 1.66 | 1.77 | 1.79 | 1.345 | 0.647 | 52.50 | 9.5 |
| 8.1 | 1.33 | 0.96 | 1.98 | 1.71 | 1.70 | 1.84 | 1.356 | 0.645 | 52.96 | 9.5 |
| 8.2 | 1.35 | 1.00 | 1.99 | 1.80 | 1.63 | 1.93 | 1.368 | 0.652 | 54.19 | 9.6 |
| 8.3 | 1.28 | 1.07 | 1.95 | 1.88 | 1.59 | 2.02 | 1.371 | 0.668 | 56.17 | 9.8 |
| 8.4 | 1.15 | 1.14 | 1.86 | 1.89 | 1.59 | 2.07 | 1.358 | 0.680 | 57.91 | 10.0 |
| 8.5 | 1.06 | 1.18 | 1.77 | 1.80 | 1.62 | 2.05 | 1.340 | 0.679 | 58.53 | 9.9 |
| 8.6 | 1.05 | 1.19 | 1.72 | 1.67 | 1.65 | 1.99 | 1.328 | 0.667 | 58.18 | 9.6 |
| 8.7 | 1.11 | 1.16 | 1.71 | 1.59 | 1.66 | 1.94 | 1.324 | 0.653 | 57.60 | 9.3 |
| 8.8 | 1.18 | 1.13 | 1.72 | 1.56 | 1.63 | 1.89 | 1.324 | 0.640 | 57.06 | 9.0 |
| 8.9 | 1.24 | 1.13 | 1.75 | 1.55 | 1.58 | 1.85 | 1.328 | 0.626 | 56.47 | 8.7 |
| 9.0 | 1.29 | 1.14 | 1.81 | 1.56 | 1.53 | 1.84 | 1.338 | 0.614 | 56.02 | 8.5 |
| 9.1 | 1.34 | 1.17 | 1.86 | 1.56 | 1.48 | 1.86 | 1.350 | 0.605 | 55.79 | 8.4 |
| 9.2 | 1.39 | 1.23 | 1.90 | 1.60 | 1.43 | 1.89 | 1.367 | 0.599 | 55.89 | 8.4 |
| 9.3 | 1.42 | 1.32 | 1.93 | 1.67 | 1.40 | 1.93 | 1.385 | 0.602 | 56.77 | 8.5 |
| 9.4 | 1.39 | 1.40 | 1.94 | 1.75 | 1.42 | 1.98 | 1.398 | 0.614 | 58.47 | 8.8 |
| 9.5 | 1.33 | 1.45 | 1.93 | 1.78 | 1.44 | 2.01 | 1.399 | 0.625 | 60.13 | 9.0 |
| 9.6 | 1.25 | 1.49 | 1.93 | 1.77 | 1.46 | 2.01 | 1.396 | 0.625 | 60.86 | 9.0 |
| 9.7 | 1.21 | 1.54 | 1.99 | 1.70 | 1.48 | 2.01 | 1.400 | 0.617 | 60.67 | 8.9 |
| 9.8 | 1.23 | 1.59 | 2.07 | 1.63 | 1.49 | 2.07 | 1.415 | 0.611 | 60.65 | 8.9 |
| 9.9 | 1.28 | 1.65 | 2.11 | 1.59 | 1.51 | 2.19 | 1.434 | 0.614 | 61.65 | 9.1 |
| 10.0 | 1.32 | 1.71 | 2.09 | 1.58 | 1.53 | 2.30 | 1.446 | 0.623 | 63.17 | 9.2 |
| 10.1 | 1.34 | 1.78 | 2.04 | 1.56 | 1.55 | 2.36 | 1.454 | 0.627 | 64.16 | 9.3 |
| 10.2 | 1.40 | 1.88 | 2.02 | 1.52 | 1.58 | 2.39 | 1.468 | 0.623 | 64.41 | 9.4 |
| 10.5 | 1.78 | 2.28 | 2.12 | 1.58 | 1.89 | 2.62 | 1.573 | 0.644 | 68.59 | 10.6 |
| 11.0 | 2.02 | 2.02 | 1.77 | 2.63 | 3.46 | 3.46 | 1.682 | 0.946 | 105.45 | 16.8 |
| 11.5 | 0.73 | 0.45 | 0.44 | 3.17 | 3.78 | 3.85 | 1.445 | 1.245 | 145.16 | 23.2 |
| 12.0 | -0.13 | -0.46 | -0.47 | 2.53 | 2.65 | 2.92 | 1.089 | 1.241 | 150.91 | 26.2 |
| 12.5 | -0.20 | -0.37 | -0.44 | 1.96 | 2.02 | 2.22 | 0.938 | 1.102 | 139.59 | 24.5 |
| 13.0 | -0.21 | -0.39 | -0.52 | 1.48 | 1.64 | 1.86 | 0.815 | 1.020 | 134.34 | 24.7 |
| 13.5 | 0.01 | -0.33 | -0.39 | 1.31 | 1.36 | 1.36 | 0.750 | 0.896 | 122.63 | 22.5 |
| 14.0 | 0.07 | -0.20 | -0.24 | 1.15 | 1.12 | 1.15 | 0.714 | 0.799 | 113.34 | 20.3 |
| 14.5 | 0.16 | -0.06 | -0.04 | 1.08 | 0.98 | 1.04 | 0.726 | 0.713 | 104.75 | 16.9 |
| 15.0 | 0.15 | 0.01 | 0.02 | 1.07 | 0.92 | 1.05 | 0.732 | 0.691 | 105.06 | 15.9 |
| 15.5 | 0.12 | 0.06 | 0.02 | 0.98 | 0.86 | 0.93 | 0.705 | 0.655 | 102.92 | 15.5 |
| 16.0 | 0.13 | 0.07 | 0.04 | 0.86 | 0.78 | 0.88 | 0.680 | 0.617 | 100.13 | 15.1 |
| 16.5 | 0.17 | 0.14 | 0.05 | 0.81 | 0.69 | 0.77 | 0.667 | 0.568 | 95.04 | 14.1 |
| 17.0 | 0.16 | 0.17 | 0.10 | 0.71 | 0.64 | 0.67 | 0.645 | 0.521 | 89.82 | 13.4 |
| 17.5 | 0.22 | 0.23 | 0.17 | 0.64 | 0.60 | 0.62 | 0.656 | 0.474 | 84.06 | 11.6 |
| 18.0 | 0.23 | 0.26 | 0.20 | 0.58 | 0.57 | 0.58 | 0.651 | 0.444 | 80.97 | 10.9 |
| 18.5 | 0.28 | 0.28 | 0.22 | 0.53 | 0.53 | 0.53 | 0.651 | 0.408 | 76.49 | 10.0 |
| 19.0 | 0.30 | 0.30 | 0.27 | 0.49 | 0.51 | 0.48 | 0.656 | 0.379 | 72.93 | 9.1 |
| 19.5 | 0.32 | 0.30 | 0.29 | 0.45 | 0.46 | 0.45 | 0.650 | 0.348 | 68.84 | 8.6 |
| 20.0 | 0.35 | 0.32 | 0.32 | 0.40 | 0.42 | 0.41 | 0.655 | 0.313 | 63.36 | 7.7 |
| 20.5 | 0.39 | 0.35 | 0.36 | 0.37 | 0.39 | 0.37 | 0.666 | 0.282 | 58.68 | 6.7 |
| 21.0 | 0.41 | 0.36 | 0.38 | 0.35 | 0.34 | 0.35 | 0.671 | 0.259 | 55.07 | 6.1 |
| 21.5 | 0.43 | 0.39 | 0.40 | 0.32 | 0.31 | 0.34 | 0.681 | 0.238 | 51.79 | 5.5 |
| 22.0 | 0.45 | 0.43 | 0.41 | 0.30 | 0.28 | 0.31 | 0.690 | 0.215 | 47.88 | 4.9 |
| 22.5 | 0.47 | 0.45 | 0.43 | 0.28 | 0.27 | 0.29 | 0.701 | 0.199 | 45.47 | 4.4 |
| 23.0 | 0.50 | 0.47 | 0.45 | 0.25 | 0.25 | 0.27 | 0.710 | 0.181 | 42.16 | 4.0 |
| 23.5 | 0.52 | 0.49 | 0.46 | 0.25 | 0.23 | 0.24 | 0.719 | 0.167 | 39.77 | 3.6 |

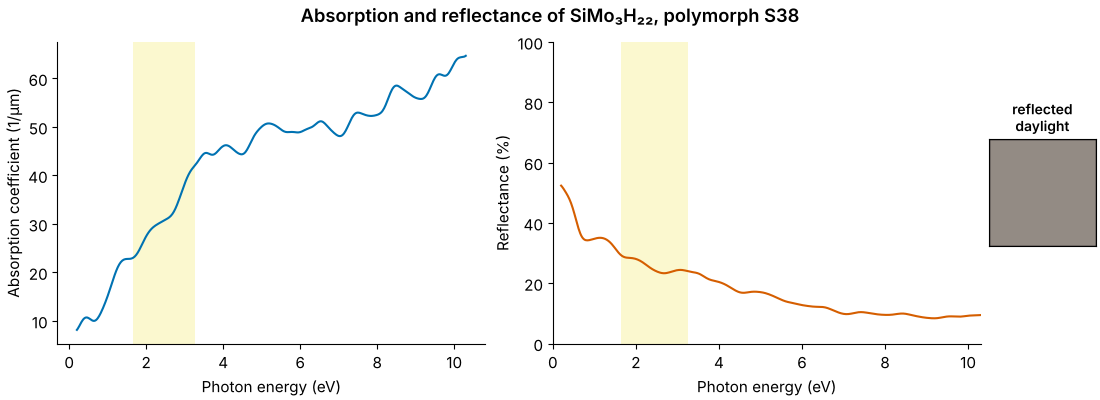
The absorption coefficient of the mean permittivity (left), and the reflectance face on as a mean over polarisations, smoothed by 0.05 eV (middle). Yellow marks the visible range. The square is the colour of reflected daylight.

Reflected daylight has the CIELAB coordinates L* 58, a* 2, b* 4, which is grey.

#### Energy loss and films

A fast electron loses energy in proportion to −Im(1/ε), which peaks at a plasmon, where ε₁ passes through zero. A peak at which ε₁ stays far from zero comes from transitions between bands, and the main plasmon can lie above the range shown. Local fields, which are left out, move such peaks.

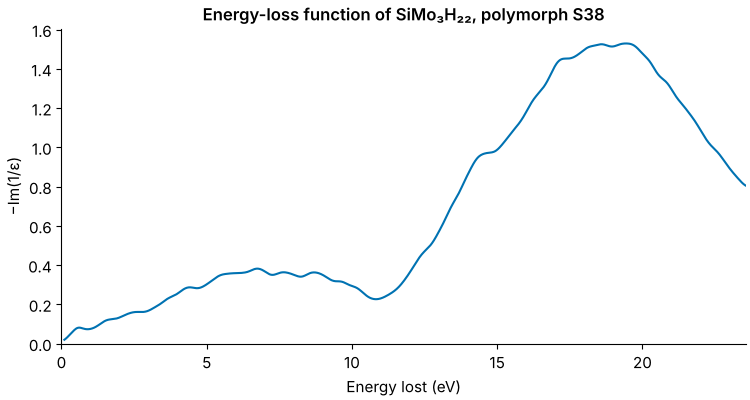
The loss function of the mean permittivity, as fast electrons would see it at small angles, smoothed by 0.1 eV.

| Peak (eV) | −Im(1/ε) | ε₁ there | ε₂ there |
| --- | --- | --- | --- |
| 6.74 | 0.38 | 1.16 | 1.90 |
| 19.44 | 1.53 | 0.30 | 0.46 |

A free-standing film of thickness d passes the share |(1 − r²) e^(iδ) / (1 − r² e^(2iδ))|² of the light, with r = (√ε − 1)/(√ε + 1) and δ = 2π √ε d/λ. The table gives it in %, for the mean permittivity.

| Wavelength (nm) | 5 nm | 20 nm | 50 nm |
| --- | --- | --- | --- |
| 193 | 73.1 | 34.8 | 8.4 |
| 248 | 71.6 | 32.9 | 8.4 |
| 355 | 70.5 | 32.1 | 9.6 |
| 405 | 70.4 | 32.3 | 10.9 |
| 486 | 74.8 | 38.0 | 15.4 |
| 589 | 75.0 | 38.2 | 15.8 |
| 656 | 76.0 | 39.7 | 17.0 |
| 1064 | 77.6 | 41.8 | 18.5 |
| 1550 | 84.9 | 54.8 | 28.4 |
| 2500 | 86.9 | 59.9 | 33.4 |

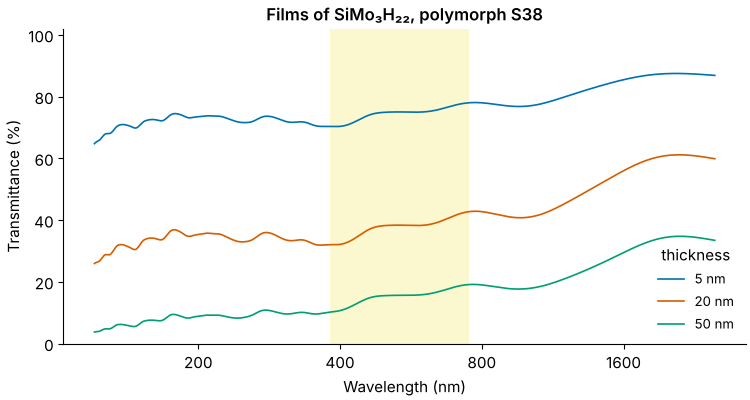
The transmittance of free-standing films of fine grains. Yellow marks the visible range.

#### Error bars

Each value was found again on each mesh alone. Its error bar is their standard deviation. The meshes are close to each other, and all have the same count along a₃, so that covers only part of the sampling's error, and not the smearing, the functional or the assumed damping. Every mesh has the carriers' plasma energies, whose own error is left out.

|  | Value | 12×7×2 | 12×8×2 | 13×8×2 | ± |
| --- | --- | --- | --- | --- | --- |
| Plasma edge along x, where ε₁ first rises through zero (eV) | 0.65 | 0.66 | 0.65 | 0.65 | 0.01 |
| Reflectance at 193 nm (%) | 12.2 | 12.2 | 12.1 | 12.3 | 0.1 |
| Reflectance at 450 nm (%) | 23.4 | 23.5 | 23.4 | 23.3 | 0.1 |
| Reflectance at 589 nm (%) | 27.5 | 27.5 | 27.5 | 27.4 | 0.0 |
| Reflectance at 1550 nm (%) | 34.1 | 33.9 | 34.1 | 34.4 | 0.2 |

#### Limits

n, k, α, the loss function and the films use the plain mean of ε, which is rough wherever ε₁ has unlike signs along the axes.



Further known sources of error: the limited number of empty bands.

## Fermi surface and conduction of SiMo3H22 (S38)

The bands are VASP's, in r²SCAN, with a Hubbard U where the polymorph has one.

The values are those of state S38, which stands for the polymorph.

The cell, in Å, is the one relaxed in r²SCAN+rVV10, with 52 atoms. Tensors are in its Cartesian frame.

```
    3.1139    -0.0001     0.0005
   -1.5569     4.8034    -0.0051
   -1.5072    -0.8178    37.8481
```

The density was found in r²SCAN without spin polarisation or U, in VASP, with plane waves to 500 eV on an 11×7×2 mesh. The levels were then calculated on a 22×14×4 mesh, at 620 distinct points, and BoltzTraP2's Fourier series carried them to a 165×105×15 one. All that took 9383 s on 16 CPUs (AMD EPYC). These are the levels of the 7 bands that come nearest to the Fermi level, in eV from VASP's value of it, at the 120 points where one is nearest.

| k | Band 66 | Band 67 | Band 68 | Band 69 | Band 70 | Band 71 | Band 72 |
| --- | --- | --- | --- | --- | --- | --- | --- |
| (0, 0.071, 0) | −0.916 | −0.819 | −0.403 | −0.275 | 0.001 | 0.112 | 0.439 |
| (−0.091, 0.357, 0) | −0.870 | −0.689 | −0.390 | −0.131 | −0.001 | 0.477 | 0.842 |
| (0, 0.071, 0.25) | −0.916 | −0.819 | −0.403 | −0.275 | 0.001 | 0.112 | 0.439 |
| (−0.091, 0.357, 0.25) | −0.870 | −0.689 | −0.390 | −0.131 | −0.001 | 0.477 | 0.842 |
| (0.091, −0.357, 0.25) | −0.870 | −0.689 | −0.390 | −0.131 | −0.001 | 0.477 | 0.842 |
| (0, −0.071, 0.25) | −0.916 | −0.819 | −0.403 | −0.275 | 0.001 | 0.112 | 0.439 |
| (0, 0.071, 0.5) | −0.916 | −0.819 | −0.403 | −0.275 | 0.001 | 0.112 | 0.439 |
| (−0.091, 0.357, 0.5) | −0.870 | −0.689 | −0.390 | −0.131 | −0.001 | 0.477 | 0.842 |
| (−0.318, 0.357, 0) | −0.939 | −0.741 | 0.002 | 0.232 | 0.792 | 0.966 | 1.333 |
| (−0.318, 0.357, 0.25) | −0.939 | −0.741 | 0.002 | 0.232 | 0.792 | 0.966 | 1.333 |
| (0.318, −0.357, 0.25) | −0.939 | −0.741 | 0.002 | 0.232 | 0.792 | 0.966 | 1.333 |
| (−0.318, 0.357, 0.5) | −0.939 | −0.741 | 0.002 | 0.232 | 0.792 | 0.966 | 1.333 |
| (0.227, 0.071, 0) | −1.021 | −0.846 | −0.375 | −0.006 | 0.406 | 0.747 | 1.009 |
| (0.091, 0.286, 0) | −0.867 | −0.688 | −0.397 | −0.128 | −0.006 | 0.472 | 0.842 |
| (−0.182, 0.429, 0) | −0.985 | −0.648 | −0.323 | −0.006 | 0.335 | 0.627 | 0.951 |
| (0.227, 0.071, 0.25) | −1.021 | −0.846 | −0.375 | −0.006 | 0.406 | 0.747 | 1.009 |
| (0.091, 0.286, 0.25) | −0.867 | −0.688 | −0.397 | −0.128 | −0.006 | 0.472 | 0.842 |
| (−0.182, 0.429, 0.25) | −0.984 | −0.648 | −0.323 | −0.006 | 0.335 | 0.627 | 0.951 |
| (0.182, −0.429, 0.25) | −0.985 | −0.648 | −0.323 | −0.006 | 0.336 | 0.627 | 0.951 |
| (−0.091, −0.286, 0.25) | −0.867 | −0.688 | −0.397 | −0.128 | −0.006 | 0.472 | 0.842 |
| (−0.227, −0.071, 0.25) | −1.021 | −0.846 | −0.375 | −0.006 | 0.406 | 0.747 | 1.009 |
| (0.227, 0.071, 0.5) | −1.021 | −0.846 | −0.375 | −0.006 | 0.406 | 0.747 | 1.009 |
| (0.091, 0.286, 0.5) | −0.867 | −0.688 | −0.397 | −0.128 | −0.006 | 0.472 | 0.842 |
| (−0.182, 0.429, 0.5) | −0.984 | −0.648 | −0.323 | −0.006 | 0.336 | 0.627 | 0.951 |
| (−0.182, 0.143, 0) | −1.174 | −0.970 | −0.598 | 0.007 | 0.151 | 0.573 | 0.723 |
| (−0.227, 0.286, 0) | −1.031 | −0.856 | −0.393 | −0.007 | 0.390 | 0.733 | 0.996 |
| (−0.182, 0.143, 0.25) | −1.174 | −0.970 | −0.598 | 0.007 | 0.151 | 0.573 | 0.723 |
| (−0.227, 0.286, 0.25) | −1.031 | −0.856 | −0.393 | −0.007 | 0.390 | 0.733 | 0.996 |
| (0.227, −0.286, 0.25) | −1.031 | −0.856 | −0.393 | −0.007 | 0.390 | 0.733 | 0.996 |
| (0.182, −0.143, 0.25) | −1.174 | −0.970 | −0.598 | 0.007 | 0.151 | 0.573 | 0.723 |
| (−0.182, 0.143, 0.5) | −1.174 | −0.970 | −0.598 | 0.007 | 0.151 | 0.573 | 0.723 |
| (−0.227, 0.286, 0.5) | −1.031 | −0.856 | −0.393 | −0.007 | 0.390 | 0.733 | 0.996 |
| (0.227, 0, 0) | −1.098 | −0.859 | −0.481 | 0.009 | 0.320 | 0.660 | 0.932 |
| (0.136, 0.357, 0) | −0.874 | −0.644 | −0.425 | −0.009 | 0.115 | 0.464 | 0.916 |
| (0.227, 0, 0.25) | −1.098 | −0.859 | −0.481 | 0.009 | 0.320 | 0.660 | 0.932 |
| (−0.227, 0, 0.25) | −1.098 | −0.859 | −0.481 | 0.009 | 0.320 | 0.660 | 0.932 |
| (0.136, 0.357, 0.25) | −0.874 | −0.644 | −0.425 | −0.009 | 0.115 | 0.464 | 0.916 |
| (−0.136, −0.357, 0.25) | −0.874 | −0.644 | −0.425 | −0.009 | 0.115 | 0.464 | 0.916 |
| (0.227, 0, 0.5) | −1.098 | −0.859 | −0.481 | 0.009 | 0.320 | 0.660 | 0.932 |
| (0.136, 0.357, 0.5) | −0.874 | −0.644 | −0.425 | −0.009 | 0.115 | 0.464 | 0.916 |
| (0.182, 0, 0) | −1.141 | −0.963 | −0.564 | −0.011 | 0.166 | 0.605 | 0.764 |
| (−0.045, 0.143, 0) | −0.991 | −0.811 | −0.397 | −0.123 | −0.011 | 0.283 | 0.478 |
| (0.182, 0, 0.25) | −1.141 | −0.963 | −0.564 | −0.011 | 0.166 | 0.605 | 0.764 |
| (−0.182, 0, 0.25) | −1.141 | −0.963 | −0.564 | −0.011 | 0.166 | 0.605 | 0.764 |
| (−0.045, 0.143, 0.25) | −0.991 | −0.811 | −0.397 | −0.123 | −0.011 | 0.283 | 0.478 |
| (0.045, −0.143, 0.25) | −0.991 | −0.811 | −0.397 | −0.123 | −0.011 | 0.283 | 0.478 |
| (0.182, 0, 0.5) | −1.141 | −0.963 | −0.564 | −0.011 | 0.166 | 0.605 | 0.764 |
| (−0.045, 0.143, 0.5) | −0.991 | −0.811 | −0.397 | −0.123 | −0.011 | 0.283 | 0.478 |
| (0.136, 0.5, 0) | −0.871 | −0.643 | −0.426 | −0.013 | 0.126 | 0.457 | 0.914 |
| (0.136, 0.5, 0.25) | −0.871 | −0.643 | −0.426 | −0.013 | 0.126 | 0.457 | 0.914 |
| (−0.136, 0.5, 0.25) | −0.871 | −0.643 | −0.426 | −0.013 | 0.126 | 0.457 | 0.914 |
| (0.136, 0.5, 0.5) | −0.871 | −0.643 | −0.426 | −0.013 | 0.126 | 0.457 | 0.914 |
| (−0.182, 0.071, 0) | −1.187 | −0.972 | −0.615 | 0.016 | 0.148 | 0.553 | 0.709 |
| (0.227, 0.357, 0) | −1.032 | −0.622 | −0.016 | 0.255 | 0.648 | 0.770 | 1.007 |
| (−0.182, 0.071, 0.25) | −1.187 | −0.972 | −0.615 | 0.016 | 0.148 | 0.553 | 0.709 |
| (0.227, 0.357, 0.25) | −1.032 | −0.622 | −0.016 | 0.255 | 0.648 | 0.770 | 1.007 |
| (−0.227, −0.357, 0.25) | −1.032 | −0.622 | −0.016 | 0.255 | 0.648 | 0.770 | 1.007 |
| (0.182, −0.071, 0.25) | −1.187 | −0.972 | −0.615 | 0.016 | 0.148 | 0.553 | 0.709 |
| (−0.182, 0.071, 0.5) | −1.187 | −0.972 | −0.615 | 0.016 | 0.148 | 0.553 | 0.709 |
| (0.227, 0.357, 0.5) | −1.032 | −0.622 | −0.016 | 0.255 | 0.648 | 0.770 | 1.007 |
| (−0.227, 0.214, 0) | −1.114 | −0.850 | −0.502 | 0.019 | 0.303 | 0.642 | 0.922 |
| (−0.227, 0.214, 0.25) | −1.114 | −0.850 | −0.502 | 0.019 | 0.303 | 0.642 | 0.922 |
| (0.227, −0.214, 0.25) | −1.114 | −0.850 | −0.502 | 0.019 | 0.303 | 0.642 | 0.922 |
| (−0.227, 0.214, 0.5) | −1.114 | −0.850 | −0.502 | 0.019 | 0.303 | 0.642 | 0.922 |
| (0.227, 0.429, 0) | −1.039 | −0.620 | −0.021 | 0.246 | 0.647 | 0.770 | 1.008 |
| (0.227, 0.429, 0.25) | −1.039 | −0.620 | −0.021 | 0.246 | 0.647 | 0.770 | 1.008 |
| (−0.227, −0.429, 0.25) | −1.039 | −0.620 | −0.021 | 0.246 | 0.647 | 0.770 | 1.008 |
| (0.227, 0.429, 0.5) | −1.039 | −0.620 | −0.021 | 0.246 | 0.647 | 0.770 | 1.008 |
| (−0.227, 0.357, 0) | −1.018 | −0.761 | −0.298 | 0.023 | 0.471 | 0.790 | 1.030 |
| (−0.227, 0.357, 0.25) | −1.018 | −0.761 | −0.298 | 0.023 | 0.471 | 0.790 | 1.030 |
| (0.227, −0.357, 0.25) | −1.018 | −0.761 | −0.298 | 0.023 | 0.471 | 0.790 | 1.030 |
| (−0.227, 0.357, 0.5) | −1.018 | −0.761 | −0.298 | 0.023 | 0.471 | 0.790 | 1.030 |
| (−0.182, 0.214, 0) | −1.103 | −0.949 | −0.531 | −0.026 | 0.187 | 0.623 | 0.822 |
| (−0.182, 0.214, 0.25) | −1.103 | −0.949 | −0.531 | −0.026 | 0.187 | 0.623 | 0.822 |
| (0.182, −0.214, 0.25) | −1.103 | −0.949 | −0.531 | −0.026 | 0.187 | 0.623 | 0.822 |
| (−0.182, 0.214, 0.5) | −1.103 | −0.949 | −0.531 | −0.026 | 0.187 | 0.623 | 0.822 |
| (0.182, 0.214, 0) | −0.979 | −0.689 | −0.356 | −0.029 | 0.326 | 0.640 | 0.941 |
| (0.182, 0.214, 0.25) | −0.979 | −0.689 | −0.356 | −0.029 | 0.326 | 0.641 | 0.941 |
| (−0.182, −0.214, 0.25) | −0.979 | −0.689 | −0.356 | −0.029 | 0.326 | 0.640 | 0.941 |
| (0.182, 0.214, 0.5) | −0.979 | −0.689 | −0.356 | −0.029 | 0.326 | 0.640 | 0.941 |
| (0.091, 0.214, 0) | −0.894 | −0.700 | −0.410 | −0.128 | 0.033 | 0.475 | 0.826 |
| (0.091, 0.214, 0.25) | −0.894 | −0.700 | −0.410 | −0.128 | 0.033 | 0.475 | 0.826 |
| (−0.091, −0.214, 0.25) | −0.894 | −0.700 | −0.410 | −0.128 | 0.033 | 0.475 | 0.826 |
| (0.091, 0.214, 0.5) | −0.894 | −0.700 | −0.410 | −0.128 | 0.033 | 0.475 | 0.826 |
| (0.227, 0.143, 0) | −1.026 | −0.739 | −0.281 | 0.034 | 0.485 | 0.797 | 1.027 |
| (0.227, 0.143, 0.25) | −1.026 | −0.739 | −0.281 | 0.034 | 0.485 | 0.797 | 1.027 |
| (−0.227, −0.143, 0.25) | −1.026 | −0.739 | −0.281 | 0.034 | 0.485 | 0.797 | 1.027 |
| (0.227, 0.143, 0.5) | −1.026 | −0.739 | −0.281 | 0.034 | 0.485 | 0.797 | 1.027 |
| (0.182, 0.286, 0) | −0.975 | −0.623 | −0.289 | 0.036 | 0.344 | 0.606 | 0.964 |
| (0.182, 0.286, 0.25) | −0.975 | −0.623 | −0.289 | 0.036 | 0.344 | 0.606 | 0.964 |
| (−0.182, −0.286, 0.25) | −0.975 | −0.623 | −0.289 | 0.036 | 0.344 | 0.606 | 0.964 |
| (0.182, 0.286, 0.5) | −0.975 | −0.623 | −0.289 | 0.036 | 0.344 | 0.606 | 0.964 |
| (0.136, 0.429, 0) | −0.862 | −0.632 | −0.436 | −0.038 | 0.192 | 0.414 | 0.897 |
| (0.136, 0.429, 0.25) | −0.862 | −0.632 | −0.436 | −0.038 | 0.192 | 0.414 | 0.897 |
| (−0.136, −0.429, 0.25) | −0.862 | −0.632 | −0.436 | −0.038 | 0.192 | 0.414 | 0.897 |
| (0.136, 0.429, 0.5) | −0.862 | −0.632 | −0.436 | −0.038 | 0.192 | 0.414 | 0.897 |
| (−0.136, 0.429, 0) | −0.892 | −0.648 | −0.418 | −0.039 | 0.078 | 0.524 | 0.937 |
| (−0.136, 0.429, 0.25) | −0.892 | −0.648 | −0.418 | −0.039 | 0.078 | 0.524 | 0.937 |
| (0.136, −0.429, 0.25) | −0.892 | −0.648 | −0.418 | −0.039 | 0.078 | 0.524 | 0.937 |
| (−0.136, 0.429, 0.5) | −0.892 | −0.648 | −0.418 | −0.039 | 0.078 | 0.524 | 0.937 |
| (−0.273, 0.429, 0) | −1.058 | −0.677 | −0.040 | 0.200 | 0.747 | 0.978 | 1.194 |
| (−0.091, 0.429, 0) | −0.860 | −0.675 | −0.438 | −0.170 | 0.040 | 0.439 | 0.845 |
| (−0.273, 0.429, 0.25) | −1.058 | −0.677 | −0.040 | 0.200 | 0.747 | 0.978 | 1.194 |
| (−0.091, 0.429, 0.25) | −0.860 | −0.675 | −0.438 | −0.170 | 0.040 | 0.439 | 0.845 |
| (0.091, −0.429, 0.25) | −0.860 | −0.675 | −0.438 | −0.170 | 0.040 | 0.439 | 0.845 |
| (0.273, −0.429, 0.25) | −1.058 | −0.677 | −0.040 | 0.200 | 0.747 | 0.978 | 1.194 |
| (−0.273, 0.429, 0.5) | −1.058 | −0.677 | −0.040 | 0.200 | 0.747 | 0.978 | 1.194 |
| (−0.091, 0.429, 0.5) | −0.860 | −0.675 | −0.438 | −0.170 | 0.040 | 0.439 | 0.845 |
| (0.182, 0.071, 0) | −1.043 | −0.924 | −0.492 | −0.041 | 0.222 | 0.635 | 0.907 |
| (0.182, 0.071, 0.25) | −1.043 | −0.924 | −0.492 | −0.041 | 0.222 | 0.635 | 0.907 |
| (−0.182, −0.071, 0.25) | −1.043 | −0.924 | −0.492 | −0.041 | 0.222 | 0.635 | 0.907 |
| (0.182, 0.071, 0.5) | −1.043 | −0.924 | −0.492 | −0.041 | 0.222 | 0.635 | 0.907 |
| (−0.091, 0.286, 0) | −0.911 | −0.714 | −0.425 | −0.117 | 0.043 | 0.469 | 0.806 |
| (−0.091, 0.286, 0.25) | −0.911 | −0.714 | −0.425 | −0.117 | 0.043 | 0.469 | 0.806 |
| (0.091, −0.286, 0.25) | −0.911 | −0.714 | −0.425 | −0.117 | 0.043 | 0.469 | 0.806 |
| (−0.091, 0.286, 0.5) | −0.911 | −0.714 | −0.425 | −0.117 | 0.043 | 0.469 | 0.806 |
| (−0.182, 0.357, 0) | −0.967 | −0.761 | −0.394 | −0.044 | 0.307 | 0.646 | 0.941 |
| (−0.182, 0.357, 0.25) | −0.967 | −0.761 | −0.394 | −0.044 | 0.307 | 0.646 | 0.941 |
| (0.182, −0.357, 0.25) | −0.967 | −0.761 | −0.394 | −0.044 | 0.307 | 0.646 | 0.941 |
| (−0.182, 0.357, 0.5) | −0.967 | −0.761 | −0.394 | −0.044 | 0.307 | 0.646 | 0.941 |

For the density VASP printed:

```
       N       E                     dE             d eps       ncg     rms          rms(c)
DAV:   1    -0.331702127518E+03   -0.33170E+03   -0.92081E+00 26608   0.160E+01    0.796E+00
DAV:   2    -0.334222723330E+03   -0.25206E+01   -0.21240E+01 32584   0.187E+01    0.129E+01
DAV:   3    -0.329398461250E+03    0.48243E+01   -0.10053E+01 31016   0.125E+01    0.209E+00
DAV:   4    -0.329828181036E+03   -0.42972E+00   -0.10704E+00 27648   0.355E+00    0.161E+00
DAV:   5    -0.329824186701E+03    0.39943E-02   -0.21614E-01 31688   0.208E+00    0.113E+00
DAV:   6    -0.329819133424E+03    0.50533E-02   -0.93460E-02 32504   0.153E+00    0.639E-01
DAV:   7    -0.329817440348E+03    0.16931E-02   -0.60009E-02 32696   0.137E+00    0.437E-01
DAV:   8    -0.329811749751E+03    0.56906E-02   -0.15015E-02 31336   0.740E-01    0.148E-01
DAV:   9    -0.329811447673E+03    0.30208E-03   -0.25162E-03 30776   0.307E-01    0.124E-01
DAV:  10    -0.329810400501E+03    0.10472E-02   -0.74494E-04 32952   0.212E-01    0.917E-02
DAV:  11    -0.329809173135E+03    0.12274E-02   -0.33613E-04 25568   0.124E-01    0.706E-02
DAV:  12    -0.329807915444E+03    0.12577E-02   -0.25943E-04 25104   0.115E-01    0.528E-02
DAV:  13    -0.329806900280E+03    0.10152E-02   -0.40017E-04 24496   0.151E-01    0.566E-02
DAV:  14    -0.329805284196E+03    0.16161E-02   -0.56180E-04 29856   0.207E-01    0.402E-02
DAV:  15    -0.329804097476E+03    0.11867E-02   -0.63164E-04 25160   0.185E-01    0.232E-02
DAV:  16    -0.329803726816E+03    0.37066E-03   -0.85151E-04 20560   0.111E-01    0.201E-02
DAV:  17    -0.329803459984E+03    0.26683E-03   -0.35596E-04 20752   0.768E-02    0.189E-02
DAV:  18    -0.329802988581E+03    0.47140E-03   -0.14630E-04 24752   0.997E-02    0.167E-02
DAV:  19    -0.329802776750E+03    0.21183E-03   -0.16869E-04 20096   0.761E-02    0.157E-02
DAV:  20    -0.329802666521E+03    0.11023E-03   -0.13073E-04 20096   0.578E-02    0.145E-02
DAV:  21    -0.329802585482E+03    0.81039E-04   -0.11093E-04 20208   0.543E-02    0.965E-03
DAV:  22    -0.329802554306E+03    0.31175E-04   -0.80792E-05 20312   0.463E-02    0.704E-03
DAV:  23    -0.329802565757E+03   -0.11451E-04   -0.21094E-04 18856   0.291E-02    0.999E-03
DAV:  24    -0.329802568189E+03   -0.24318E-05   -0.17676E-05 13984   0.107E-02
   1 F= -.32980257E+03 E0= -.32979030E+03  d E =-.245290E-01
```

### The Fermi surface

Counting the electrons on the fine mesh at 300 K puts the Fermi level −3 meV from VASP's. The sheets are:

| Band | Share of the zone filled | States per eV and cell | Speed (10⁶ m/s) | Width (eV) |
| --- | --- | --- | --- | --- |
| 68 | 0.585 | 0.785 | 0.42 | 1.24 |
| 69 | 0.368 | 2.40 | 0.17 | 1.12 |
| 70 | 0.046 | 1.26 | 0.23 | 1.50 |

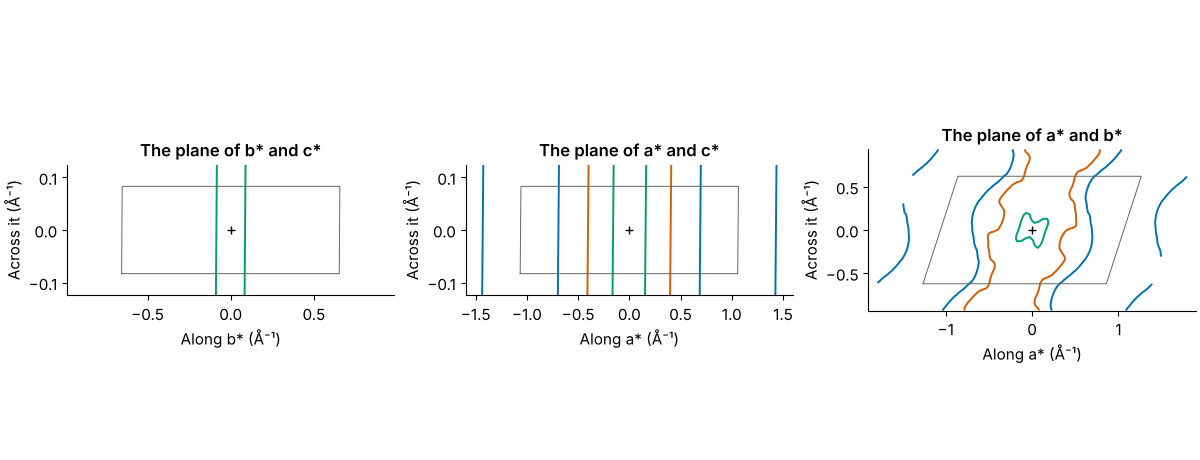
The Fermi surface of SiMo3H22 (S38), cut by three planes through Γ, which the cross marks. The grey outline is one cell of the reciprocal lattice, whose a*, b* and c* lie along the Cartesian directions (0.95, 0.31, 0.04), (0.00, 1.00, 0.02) and (0.00, 0.00, 1.00). A long, thin plane is stretched, so its two axes have different scales. Colours tell the bands apart.

### Conduction

With one time τ between collisions, σ/τ = e² ∑ vv (−∂f/∂E) over a unit volume. At 300 K, in 10¹⁹ S/(m s), it is:

```
    6.251    -0.008     0.001
   -0.008     1.400    -0.001
    0.001    -0.001     0.000
```

Each principal value gives a plasma energy ħ√(σ/τε₀). With one free path λ instead, σ/λ is the same sum with each term over its speed. In 10¹⁴ S/m² it is:

```
    2.051    -0.001     0.000
   -0.001     0.600    -0.001
    0.000    -0.001     0.000
```

3 bands cross the Fermi level, with 0.086 states per eV and atom and a root mean square speed of 0.25×10⁶ m/s. The unscreened plasma energies along the principal axes are under 0.01, 0.83 and 1.7 eV. The product of the resistivity and the free path is 110×10⁻¹⁶ Ω m², the inverse of the mean σ/λ, which is for grains side by side.

| T (K) | Fermi level (meV) | States per eV and atom | σ/τ (S/(m s)) | σ/τ on the coarser mesh | S (μV/K) | S on the coarser mesh |
| --- | --- | --- | --- | --- | --- | --- |
| 300 | −3 | 0.0856 | 2.55×10¹⁹ | 2.22×10¹⁹ | −14.4 | −18.3 |
| 600 | −9 | 0.0892 | 2.60×10¹⁹ | 2.29×10¹⁹ | −20.8 | −26.4 |
| 900 | −16 | 0.0884 | 2.59×10¹⁹ | 2.31×10¹⁹ | −27.4 | −33.5 |

### Limits

The crystal conducts over twenty times worse along (0.00, 0.00, 1.00) than across it, so band transport hardly applies that way. A mesh twice as coarse, on the same density, changes the mean σ/τ by 13%, and a Fourier series smooths the places where bands cross. Spin–orbit coupling is left out. The time between collisions wasn't calculated, since that needs the coupling to phonons, so no resistivity is predicted. One time for all carriers often gives a metal's Seebeck coefficient the wrong sign.

## Electron–phonon coupling and superconductivity of SiMo3H22 in polymorph S38

Structure: S38 (P1), 52 atoms

Phonons scatter a metal's electrons between states at the Fermi level, and the strength λ of that scattering sets their extra mass and whether they pair. It is λ = N Σ ⟨|∂H/∂q|²⟩/ω², summed over the modes of a supercell, where N is its density of states for one spin, q is a mode's mass-weighted amplitude, and the mean is over pairs of states at the Fermi level.

The modes are sorted by frequency into groups. A group's modes are displaced together, each by A/ω with a random sign, so that the mean square change ΔH of the Hamiltonian is A² times the group's sum, apart from cross terms that average out over patterns of signs. A is set so that no atom moves by more than 0.04 Å. VASP calculates each arrangement forward and reversed. Its Hamiltonian is rebuilt among the states at rest within 2 eV of the Fermi level, from its levels and the overlaps of the smooth orbitals, and ΔH is half the difference of the two.

Gaussians stand for the Fermi surface, and their width is their standard deviation. S is the weighted sum of |ΔH|² over pairs of different states, and P their weight. Pairs that lie too close in wave vector for the supercell to tell apart have the rest of the weight, n² − P, where n is the mesh's own density of states. They take D, the variance of the states' own shifts. So the mean square is [S + (n² − P) D]/n², or S/P where P exceeds n².

The modes are those of the learned potential PET-MAD. The same runs correct their stiffness: r is DFT's restoring work on a group, −Σ F·u over the atoms' forces and displacements, over the potential's, which is A² for each mode. A group's coupling is then λ = N × mean square/(A² r), and its frequency is the potential's times √r.

### The density of states

The electron density of the primitive cell of 52 atoms was converged on a mesh of 9×5×1, in r²SCAN+rVV10:

```
ENCUT = 500
EDIFF = 5.199999999999999e-06
NBANDS = 115
ISMEAR = 0
SIGMA = 0.15
METAGGA = R2SCAN
LUSE_VDW = True
BPARAM = 11.95
CPARAM = 0.0093
ISYM = -1
```

```
       N       E                     dE             d eps       ncg     rms          rms(c)
DAV:   1    -0.329455186669E+03   -0.32946E+03   -0.19150E+01  8055   0.193E+01    0.886E+00
DAV:   2    -0.332208570289E+03   -0.27534E+01   -0.48347E+01  9600   0.205E+01    0.146E+01
DAV:   3    -0.326154198638E+03    0.60544E+01   -0.22458E+01  9510   0.155E+01    0.263E+00
DAV:   4    -0.326657293736E+03   -0.50310E+00   -0.20503E+00  7800   0.462E+00    0.176E+00
DAV:   5    -0.326657709781E+03   -0.41605E-03   -0.37130E-01  8820   0.233E+00    0.133E+00
DAV:   6    -0.326643429002E+03    0.14281E-01   -0.14512E-01  9270   0.164E+00    0.802E-01
DAV:   7    -0.326641070768E+03    0.23582E-02   -0.13546E-01  9615   0.177E+00    0.566E-01
DAV:   8    -0.326629250955E+03    0.11820E-01   -0.46528E-02  9270   0.101E+00    0.180E-01
DAV:   9    -0.326628649508E+03    0.60145E-03   -0.62433E-03  8745   0.398E-01    0.182E-01
DAV:  10    -0.326626356597E+03    0.22929E-02   -0.26300E-03  9585   0.306E-01    0.143E-01
DAV:  11    -0.326623249671E+03    0.31069E-02   -0.13447E-03  8850   0.193E-01    0.112E-01
DAV:  12    -0.326620490158E+03    0.27595E-02   -0.93953E-04  8190   0.176E-01    0.852E-02
DAV:  13    -0.326618040357E+03    0.24498E-02   -0.11890E-03  8670   0.238E-01    0.831E-02
DAV:  14    -0.326614828496E+03    0.32119E-02   -0.17077E-03  9390   0.303E-01    0.515E-02
DAV:  15    -0.326612357779E+03    0.24707E-02   -0.15794E-03  7965   0.267E-01    0.337E-02
DAV:  16    -0.326611453477E+03    0.90430E-03   -0.16220E-03  7080   0.161E-01    0.288E-02
DAV:  17    -0.326610578240E+03    0.87524E-03   -0.51284E-04  7620   0.127E-01    0.232E-02
DAV:  18    -0.326609519714E+03    0.10585E-02   -0.38128E-04  7965   0.167E-01    0.230E-02
DAV:  19    -0.326609263254E+03    0.25646E-03   -0.72761E-04  6420   0.938E-02    0.182E-02
DAV:  20    -0.326609018508E+03    0.24475E-03   -0.19607E-04  7125   0.868E-02    0.113E-02
DAV:  21    -0.326608902186E+03    0.11632E-03   -0.21355E-04  6375   0.750E-02    0.924E-03
DAV:  22    -0.326608911143E+03   -0.89563E-05   -0.40978E-04  5685   0.448E-02    0.885E-03
DAV:  23    -0.326608915789E+03   -0.46459E-05   -0.87034E-05  6240   0.185E-02    0.108E-02
DAV:  24    -0.326608914637E+03    0.11512E-05   -0.26073E-06  5220   0.592E-03
   1 F= -.32660891E+03 E0= -.32658143E+03  d E =-.549615E-01
 E-fermi :  -0.1448
```

With that density and the kinetic-energy density held, the levels were found again on a mesh of 17×10×2, where the electrons fill them to −0.1377 eV. That mesh gives:

| Gaussians' width (eV) | States per eV, spin and cell at the Fermi level |
| --- | --- |
| 0.05 | 2.3236 |
| 0.1 | 2.3936 |
| 0.15 | 2.3004 |
| 0.2 | 2.2692 |
| 0.3 | 2.3389 |

With Gaussians of 0.1 eV, from −1 to +1 eV about the Fermi level in steps of 0.05 eV, it is:

```
3.369 3.493 3.468 3.418 3.487 3.658 3.722 3.486 2.987 2.451 2.065 1.847 1.719 1.622 1.555 1.542 1.609 1.761 1.971 2.193 2.394 2.544 2.618 2.618 2.602 2.649 2.784 2.973 3.175 3.355 3.473 3.485 3.381 3.197 3.006 2.892 2.926 3.122 3.408 3.675 3.866
```

λ and the Sommerfeld coefficient take the density of states at 0.05 eV, 0.089 per eV and atom, the narrowest width that agrees within a tenth with the 0.086 of the carriers' calculation, which interpolates the bands and smears them as at 300 K. Their difference is taken as its error, which that choice keeps under a tenth.

### The main supercell, of 52 atoms

Its vectors are 3.11, 5.05 and 37.89 Å long. The potential's phonons, in THz, are:

```
1.73i 0.67i 0.50 0.82 0.89 1.00 1.17 1.28 1.57 1.71 1.75 1.92 2.10 2.30 2.37 2.58
2.68 2.78 2.90 2.96 2.98 3.16 3.42 3.50 3.53 3.67 3.72 3.76 3.83 3.87 3.88 3.99
4.09 4.14 4.21 4.26 4.30 4.44 4.48 4.61 4.78 4.92 4.93 4.93 5.21 5.22 5.29 5.33
5.38 5.46 5.48 5.51 5.64 5.71 5.72 5.75 5.84 5.94 6.06 6.11 6.16 6.19 6.23 6.39
6.41 6.53 6.67 6.78 6.79 6.86 6.98 7.00 7.05 7.16 7.17 7.25 7.30 7.35 7.42 7.55
7.59 7.80 7.86 7.91 7.94 8.12 8.24 8.31 8.42 8.46 8.56 8.82 8.86 8.89 8.92 9.01
9.14 9.19 9.28 9.31 9.59 9.68 9.90 10.00 10.22 10.53 10.83 11.02 11.06 12.21 12.90 13.89
14.72 17.57 19.80 21.01 22.05 22.21 23.31 26.63 27.60 28.14 28.22 29.63 31.45 32.26 34.85 34.96
35.58 39.00 40.17 41.63 42.16 42.19 56.65 130.47 130.78 130.94 130.98 131.12 131.25 131.36 131.54 131.64
131.75 131.76 131.83 131.87 131.91 131.98 132.00 132.04 132.07
```

| Group | Modes | From (THz) | To (THz) | Geometric mean (THz) | Share on H | Share on Si | Share on Mo |
| --- | --- | --- | --- | --- | --- | --- | --- |
| 1 | 11 | 0.50 | 2.10 | 1.24 | 0.92 | 0.00 | 0.08 |
| 2 | 39 | 2.30 | 5.51 | 3.96 | 0.75 | 0.01 | 0.24 |
| 3 | 61 | 5.64 | 14.72 | 8.00 | 0.84 | 0.08 | 0.08 |
| 4 | 22 | 17.57 | 56.65 | 30.39 | 0.99 | 0.00 | 0.01 |
| 5 | 18 | 130.47 | 132.07 | 131.52 | 1.00 | 0.00 | 0.00 |

At rest, on a 9×5×1 mesh of 23 distinct wave vectors, VASP gave the lines below. Each batch of displaced runs had its own run at rest, so n and P can differ in their last digits from those shown.

```
       N       E                     dE             d eps       ncg     rms          rms(c)
DAV:   1    -0.329444200639E+03   -0.32944E+03   -0.19013E+01  8100   0.193E+01    0.886E+00
DAV:   2    -0.332175605237E+03   -0.27314E+01   -0.47983E+01  9600   0.205E+01    0.145E+01
DAV:   3    -0.326154735432E+03    0.60209E+01   -0.21956E+01  9450   0.154E+01    0.261E+00
DAV:   4    -0.326657003465E+03   -0.50227E+00   -0.20140E+00  7770   0.459E+00    0.175E+00
DAV:   5    -0.326657154391E+03   -0.15093E-03   -0.37395E-01  8895   0.233E+00    0.133E+00
DAV:   6    -0.326642885650E+03    0.14269E-01   -0.14959E-01  9300   0.165E+00    0.802E-01
DAV:   7    -0.326640403619E+03    0.24820E-02   -0.13579E-01  9630   0.176E+00    0.563E-01
DAV:   8    -0.326628748528E+03    0.11655E-01   -0.45819E-02  9255   0.100E+00    0.179E-01
DAV:   9    -0.326628117669E+03    0.63086E-03   -0.62279E-03  8790   0.399E-01    0.180E-01
DAV:  10    -0.326625873076E+03    0.22446E-02   -0.26288E-03  9570   0.304E-01    0.142E-01
DAV:  11    -0.326622844628E+03    0.30284E-02   -0.12846E-03  8820   0.190E-01    0.112E-01
DAV:  12    -0.326620071513E+03    0.27731E-02   -0.94648E-04  8250   0.178E-01    0.853E-02
DAV:  13    -0.326617674988E+03    0.23965E-02   -0.11789E-03  8520   0.235E-01    0.823E-02
DAV:  14    -0.326614477249E+03    0.31977E-02   -0.16776E-03  9300   0.299E-01    0.514E-02
DAV:  15    -0.326611962188E+03    0.25151E-02   -0.15784E-03  7995   0.273E-01    0.332E-02
DAV:  16    -0.326611122904E+03    0.83928E-03   -0.17183E-03  7215   0.156E-01    0.292E-02
DAV:  17    -0.326610328322E+03    0.79458E-03   -0.47858E-04  7650   0.118E-01    0.235E-02
DAV:  18    -0.326609204250E+03    0.11241E-02   -0.39434E-04  8220   0.172E-01    0.239E-02
DAV:  19    -0.326608974482E+03    0.22977E-03   -0.71667E-04  6270   0.873E-02    0.191E-02
DAV:  20    -0.326608720708E+03    0.25377E-03   -0.15773E-04  7380   0.837E-02    0.123E-02
DAV:  21    -0.326608572350E+03    0.14836E-03   -0.17161E-04  6450   0.814E-02    0.984E-03
DAV:  22    -0.326608579462E+03   -0.71117E-05   -0.41845E-04  5625   0.460E-02    0.846E-03
DAV:  23    -0.326608582823E+03   -0.33613E-05   -0.96927E-05  6330   0.200E-02    0.992E-03
DAV:  24    -0.326608581452E+03    0.13715E-05   -0.48668E-06  5850   0.729E-03
   1 F= -.32660858E+03 E0= -.32658110E+03  d E =-.549561E-01
 E-fermi :  -0.1446
```

The root mean square force is 0.023 eV/Å. The levels within 0.45 eV of the Fermi level, measured from it, are:

```
Γ: −0.449 −0.279 −0.077 0.119
(0, 0.2, 0): −0.249 −0.104 0.195 0.215
(0, 0.4, 0): −0.199 0.253 0.303
(0.111, −0.4, 0): −0.158 0.149 0.421
(0.111, −0.2, 0): −0.438 −0.096 0.079
(0.111, 0, 0): −0.179 0.161 0.445
(0.111, 0.2, 0): −0.096 0.117
(0.111, 0.4, 0): −0.405 −0.045 −0.006
(0.222, −0.4, 0): −0.029 0.268
(0.222, −0.2, 0): −0.201 0.086
(0.222, 0, 0): 0.028 0.314
(0.222, 0.2, 0): 0.044 0.287
(0.222, 0.4, 0): −0.234 0.066
(0.333, −0.2, 0): 0.387
(0.333, 0, 0): 0.051 0.281
(0.333, 0.2, 0): −0.078 0.251
(0.333, 0.4, 0): 0.139 0.352
(0.444, 0, 0): 0.442
(0.444, 0.2, 0): 0.421
(0.444, 0.4, 0): 0.430
```

With Gaussians of 0.15 eV this mesh has n = 2.3613 states per eV and spin, and its pairs of different states have the weight P = 4.0271 per eV².

As an example of the elements, these are the sizes in meV of pattern 1's ΔH among the levels nearest the Fermi level at (0.111, 0.4, 0), which lie at −0.855, −0.650, −0.405, −0.045, −0.006 and 0.520 eV:

```
Group 1
   0.55    1.44    1.10    1.24    1.26    1.60
   1.44    0.45    0.38    0.28    0.98    0.79
   1.10    0.38    2.10    0.59    0.17    1.12
   1.24    0.28    0.59    0.60    0.46    1.72
   1.26    0.98    0.17    0.46    2.40    0.67
   1.60    0.79    1.12    1.72    0.67    0.85
Group 2
   3.45    3.18    1.04    0.99    0.62    1.23
   3.18    0.90    1.94    0.46    2.65    2.82
   1.04    1.94    1.25    0.56    2.04    1.70
   0.99    0.46    0.56    1.15    0.38    0.93
   0.62    2.65    2.04    0.38    2.25    1.10
   1.23    2.82    1.70    0.93    1.10    1.65
Group 3
   3.15    3.14    1.03    3.38    1.41    1.45
   3.14    6.30    2.36    2.55    1.34    1.05
   1.03    2.36    1.10    2.49    2.32    3.99
   3.38    2.55    2.49    3.31    3.69    3.78
   1.41    1.34    2.32    3.69    2.36    1.41
   1.45    1.05    3.99    3.78    1.41    1.65
Group 4
   0.60    5.40    1.69    7.86    5.78    2.56
   5.40    1.45    9.23    4.91    3.98    3.80
   1.69    9.23   12.06    3.62    8.07    1.58
   7.86    4.91    3.62    0.15    2.67    1.88
   5.78    3.98    8.07    2.67    5.21    4.71
   2.56    3.80    1.58    1.88    4.71    3.90
Group 5
   3.90    0.20    0.55    0.56    0.13    0.31
   0.20    3.85    0.44    0.30    0.04    0.18
   0.55    0.44    4.10    0.40    0.43    0.07
   0.56    0.30    0.40    3.50    0.22    0.25
   0.13    0.04    0.43    0.22    3.90    0.20
   0.31    0.18    0.07    0.25    0.20    4.00
```

Pattern 1. VASP's last line for each group, forward and then reversed:

```
   1 F= -.32660854E+03 E0= -.32658095E+03  d E =-.551778E-01
   1 F= -.32660842E+03 E0= -.32658104E+03  d E =-.547466E-01
   1 F= -.32660802E+03 E0= -.32658048E+03  d E =-.550815E-01
   1 F= -.32660828E+03 E0= -.32658086E+03  d E =-.548370E-01
   1 F= -.32660705E+03 E0= -.32657954E+03  d E =-.550271E-01
   1 F= -.32660678E+03 E0= -.32657934E+03  d E =-.548797E-01
   1 F= -.32659722E+03 E0= -.32656981E+03  d E =-.548103E-01
   1 F= -.32659720E+03 E0= -.32656964E+03  d E =-.551310E-01
   1 F= -.32627259E+03 E0= -.32624511E+03  d E =-.549539E-01
   1 F= -.32626788E+03 E0= -.32624039E+03  d E =-.549676E-01
```

| Group | A² (meV) | DFT's work (meV) | S (meV²/eV²) | D (meV²) | Mean square (meV²) | Its λ |
| --- | --- | --- | --- | --- | --- | --- |
| 1 | 0.0134 | 0.17 | 3.647 | 2.692 | 1.402 | 0.1796 |
| 2 | 0.0275 | 0.86 | 15.731 | 2.935 | 3.636 | 0.3377 |
| 3 | 0.0896 | 4.26 | 36.668 | 8.225 | 8.861 | 0.2933 |
| 4 | 0.9716 | 22.75 | 53.748 | 12.296 | 13.055 | 0.0300 |
| 5 | 37.3565 | 686.24 | 0.451 | 0.136 | 0.119 | 0.0000 |

Pattern 2. VASP's last line for each group, forward and then reversed:

```
   1 F= -.32660858E+03 E0= -.32658099E+03  d E =-.551821E-01
   1 F= -.32660844E+03 E0= -.32658107E+03  d E =-.547454E-01
   1 F= -.32660769E+03 E0= -.32658015E+03  d E =-.550807E-01
   1 F= -.32660788E+03 E0= -.32658046E+03  d E =-.548449E-01
   1 F= -.32660701E+03 E0= -.32657970E+03  d E =-.546263E-01
   1 F= -.32660663E+03 E0= -.32657898E+03  d E =-.552953E-01
   1 F= -.32659619E+03 E0= -.32656884E+03  d E =-.547012E-01
   1 F= -.32659816E+03 E0= -.32657061E+03  d E =-.550982E-01
   1 F= -.32624834E+03 E0= -.32622087E+03  d E =-.549442E-01
   1 F= -.32618951E+03 E0= -.32616201E+03  d E =-.549832E-01
```

| Group | A² (meV) | DFT's work (meV) | S (meV²/eV²) | D (meV²) | Mean square (meV²) | Its λ |
| --- | --- | --- | --- | --- | --- | --- |
| 1 | 0.0066 | 0.08 | 4.075 | 2.816 | 1.513 | 0.3944 |
| 2 | 0.0358 | 1.56 | 14.862 | 3.803 | 3.722 | 0.2655 |
| 3 | 0.0960 | 4.78 | 28.856 | 8.517 | 7.541 | 0.2330 |
| 4 | 1.0392 | 22.81 | 178.808 | 27.639 | 39.745 | 0.0854 |
| 5 | 43.0771 | 787.87 | 0.246 | 0.060 | 0.061 | 0.0000 |

Pattern 3. VASP's last line for each group, forward and then reversed:

```
   1 F= -.32660832E+03 E0= -.32658093E+03  d E =-.547682E-01
   1 F= -.32660866E+03 E0= -.32658107E+03  d E =-.551614E-01
   1 F= -.32660771E+03 E0= -.32658039E+03  d E =-.546467E-01
   1 F= -.32660773E+03 E0= -.32658009E+03  d E =-.552857E-01
   1 F= -.32660682E+03 E0= -.32657933E+03  d E =-.549688E-01
   1 F= -.32660738E+03 E0= -.32657992E+03  d E =-.549301E-01
   1 F= -.32659820E+03 E0= -.32657085E+03  d E =-.547099E-01
   1 F= -.32659705E+03 E0= -.32656944E+03  d E =-.552208E-01
   1 F= -.32633915E+03 E0= -.32631167E+03  d E =-.549534E-01
   1 F= -.32638061E+03 E0= -.32635312E+03  d E =-.549724E-01
```

| Group | A² (meV) | DFT's work (meV) | S (meV²/eV²) | D (meV²) | Mean square (meV²) | Its λ |
| --- | --- | --- | --- | --- | --- | --- |
| 1 | 0.0078 | 0.15 | 3.365 | 2.412 | 1.273 | 0.2806 |
| 2 | 0.0526 | 1.65 | 14.515 | 5.678 | 4.180 | 0.2032 |
| 3 | 0.0789 | 3.63 | 29.356 | 4.799 | 6.598 | 0.2482 |
| 4 | 0.9386 | 21.91 | 81.044 | 19.604 | 19.980 | 0.0475 |
| 5 | 27.4483 | 503.65 | 0.029 | 0.011 | 0.008 | 0.0000 |

Here N = 1 × 2.3236 = 2.3236 per eV, which is kept at every width. Averaged over the patterns:

| Group | r | Frequency times √r (THz) | λ at 0.05 eV | λ at 0.1 eV | λ at 0.15 eV | λ at 0.2 eV | λ at 0.3 eV |
| --- | --- | --- | --- | --- | --- | --- | --- |
| 1 | 1.351 | 1.44 | 0.1497 | 0.2581 | 0.2849 | 0.2845 | 0.2783 |
| 2 | 0.909 | 3.77 | 0.1289 | 0.2587 | 0.2688 | 0.2673 | 0.2720 |
| 3 | 0.783 | 7.08 | 0.3343 | 0.2684 | 0.2582 | 0.2578 | 0.2507 |
| 4 | 1.041 | 31.01 | 0.0819 | 0.0600 | 0.0543 | 0.0533 | 0.0548 |
| 5 | 1.019 | 132.74 | 0.0000 | 0.0000 | 0.0000 | 0.0000 | 0.0000 |
| Sum |  |  | 0.6949 | 0.8453 | 0.8661 | 0.8629 | 0.8558 |

### The coupling and the temperature

| Gaussians' width (eV) | States per eV and atom at the Fermi level | λ in 52 atoms, at a fixed density of states |
| --- | --- | --- |
| 0.05 | 0.0894 | 0.695 |
| 0.1 | 0.0921 | 0.845 |
| 0.15 | 0.0885 | 0.866 |
| 0.2 | 0.0873 | 0.863 |
| 0.3 | 0.0900 | 0.856 |

The main supercell's patterns give 0.841, 0.978 and 0.780 at 0.15 eV, and their mean is λ = 0.866. Each group's standard deviation over the patterns, as a share of its mean, is 0.38, 0.25, 0.12, 0.52 and 0.89. Times its part of λ and over √3, these give 0.0620, 0.0389, 0.0181, 0.0163 and 0.0000, which in quadrature are the sampling error. The other errors are the average's largest change over the widths at which its mesh keeps half its density of states, and the density of states' error, given above:

| Sampling | Difference from the smaller cell, its sampling included | Gaussians' width in the average | In the density of states | In quadrature |
| --- | --- | --- | --- | --- |
| 0.077 | not tested | 0.171 | 0.036 | 0.191 |

At 47.99 K for each THz the groups' frequencies are 69, 181, 340, 1488 and 6370 K. Weighted by their parts of λ, their logarithmic mean is ω_log = 181 K and their root mean square is ω₂ = 430 K.

Allen and Dynes's formula is Tc = f₁ f₂ (ω_log/1.2) exp[−1.04 (1 + λ)/(λ − μ* (1 + 0.62 λ))], with f₁ = [1 + (λ/(2.46 (1 + 3.8 μ*)))^(3/2)]^(1/3) and f₂ = 1 + (ω₂/ω_log − 1) λ²/(λ² + (1.82 (1 + 6.3 μ*) ω₂/ω_log)²). It is zero where the denominator isn't positive. For μ* = 0.1 the denominator is 0.712, f₁ = 1.041 and f₂ = 1.020. In K, at λ and at the two ends of its bar:

| Coulomb repulsion μ*, a setting | At λ = 0.87 | At λ = 0.67 | At λ = 1.06 |
| --- | --- | --- | --- |
| 0 | 18.0 | 12.4 | 23.4 |
| 0.1 | 10.5 | 6.0 | 14.9 |
| 0.13 | 8.7 | 4.5 | 12.8 |
| 0.16 | 6.9 | 3.2 | 10.8 |

The electrons' heat capacity is γT, with γ = (π²k²/3) × 0.0894 per eV and atom × (1 + λ) = 0.393 mJ/K² for a mole of atoms.

The density's relative error, 0.042, moves both factors, and λ's other errors come to 0.188, so γ's bar is 0.211 × √(0.188² + [0.042 × (1 + 2λ)]²) = 0.046 mJ/K².

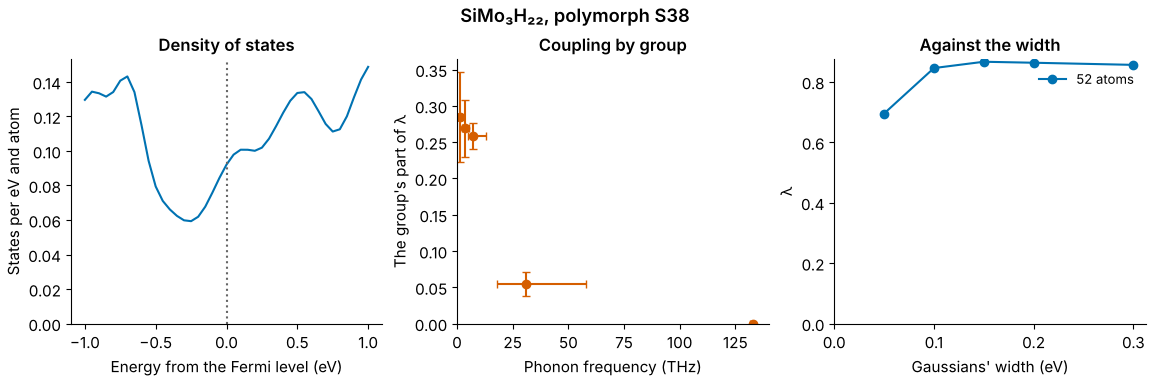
The density of states of both spins, with Gaussians of 0.1 eV (left). Each group of phonons' part of the coupling λ in the main supercell, with its range of frequencies and its sampling error (middle). The whole of λ against the width of the Gaussians that stand for the Fermi surface, at a fixed density of states (right).

### Limits

The supercell is the primitive cell, so only the phonons at Γ are sampled, and no acoustic ones. No bar covers that, and it may be the largest error.

A supercell of 156 atoms wasn't run, so λ's change with the cell's size is untested.

The Coulomb repulsion μ* wasn't calculated, so the temperature is given for several settings, and always with the same mean phonon.

Every mode takes its group's mean correction to the stiffness, though the coupling itself softens the modes that couple most. Using the mean therefore tends to underestimate λ, which no bar covers.

The theory is isotropic and harmonic. Spin polarisation, spin fluctuations and spin–orbit coupling are left out, and no bar covers those or the functional's error.

Relaxed in PET-MAD the atoms moved by up to 0.32 Å, so its curvatures were taken at DFT's positions.

Modes that are imaginary or under 0.25 THz in PET-MAD, which need not be so in DFT, are left out: 2 of the supercell's 153.

### Wall time and hardware

Phonons by finite displacements in PET-MAD, supercells of 156 and 52 atoms: 155 s of wall time on 16 virtual x86-64 CPUs (Intel(R) Xeon(R) Processor), loading included
VASP, r²SCAN+rVV10, 52 atoms on 170 wave vectors: 1204 s of wall time on 60 virtual x86-64 CPUs
VASP, r²SCAN+rVV10, displaced supercell of 52 atoms on 23 wave vectors: a median of 179 s of wall time each over 30 runs, on 60 virtual x86-64 CPUs

Further known sources of error: the electrons' incomplete convergence.

## Ion migration in SiMo3H22, polymorph S38

Barriers to a vacancy's hops by the climbing-image nudged elastic band, and its diffusion by molecular dynamics, in a learned interatomic potential that is given the cell's charge. It asks whether any ion moves easily enough to conduct. Only single vacancies are followed. Interstitials, the cost of making a vacancy, its trapping by dopants, grain boundaries and electronic conduction are left out, and the nuclei are classical. In the r²SCAN+rVV10 relaxation this structure had no gap, though a hybrid functional may open one. In a true metal the charges are only nominal, and a real vacancy would be screened. Runs with vacancies were made only for H, which needn't be the most mobile ion. No barrier was checked in DFT.

### The cell

The hops below are between the numbered atoms of the cell as the potential relaxed it.

Relaxed again in the learned potential, the cell has 52 atoms, with a = 3.100, b = 5.029 and c = 40.073 Å, α = 90.6°, β = 92.1° and γ = 107.9°. Its volume is 11.416 Å³ per atom, 4.9% more than in r²SCAN+rVV10. This is the smallest cell with its shortest edges, and all directions below refer to it.

(This table is printed above, under “Molecular dynamics of SiMo3H22, polymorph S38”.)

### Hops of an H vacancy

Taking out one H ion leaves a cell of charge +1, by the nominal charges, and that was given to the potential. The box was 3×2×1 cells, with 312 sites and a width of 8.8 Å. All energies are differences at one charge. In P1 the cell's 44 H sites are of 44 kinds, with 1972 distinct hops of up to 6.5 Å. The shortest, and any others needed to join the sites, were calculated, 58 in all. A longer hop, or a way through another element's sites, can be easier, so the barriers below are upper bounds in that respect.

For each hop both ends were relaxed, and a band of seven images between them was relaxed with its highest image climbing to the saddle, until no nudged force was over 0.03 eV/Å. Each band follows, with the moving ion's fractional coordinates. Energies are measured from the lowest point of all the bands, which is the vacancy's lowest form and can lie between two sites. A band can settle on a ridge or fail to converge, so those that failed, and those within 0.25 eV of the highest crossing, were tried twice more from other starts. The lowest is kept.

In hops 1, 2, 3, 4, 5, 6, 7, 8, 9, 10, 11, 12, 13, 14, 15, 16, 17 and 18 the ends merged: once they were relaxed, no atom differed by 0.5 Å between them. There is then no real hop, since the two sites share one split vacancy, and such a pair counts as joined.

Hop 19 takes the ion from the site of atom 35 in cell [0 0 0] to that of atom 24. At the highest image its neighbours are Si at 1.71, Mo at 1.89, H at 2.01, Mo at 2.29, H at 2.48, H at 2.61 Å. The tries that converged had saddles at 0.514, 0.512 and 0.513 eV.

| Path (Å) | x | y | z | Energy (eV) |
| --- | --- | --- | --- | --- |
| 0.00 | 0.500 | 0.569 | 0.380 | 0.137 |
| 0.35 | 0.504 | 0.571 | 0.380 | 0.128 |
| 0.71 | 0.599 | 0.601 | 0.382 | 0.150 |
| 1.06 | 0.701 | 0.602 | 0.384 | 0.246 |
| 1.41 | 0.791 | 0.586 | 0.387 | 0.423 |
| 1.76 | 0.869 | 0.562 | 0.390 | 0.512 |
| 2.15 | 0.922 | 0.508 | 0.393 | 0.470 |
| 2.55 | 0.891 | 0.429 | 0.392 | 0.463 |
| 2.94 | 0.870 | 0.373 | 0.393 | 0.458 |

Hop 20 takes the ion from the site of atom 35 in cell [1 0 0] to that of atom 24. At the highest image its neighbours are Si at 1.71, Mo at 1.89, H at 2.01, Mo at 2.29, H at 2.48, H at 2.60 Å. The tries that converged had saddles at 0.513, 0.513 and 0.515 eV.

| Path (Å) | x | y | z | Energy (eV) |
| --- | --- | --- | --- | --- |
| 0.00 | 1.434 | 0.569 | 0.380 | 0.137 |
| 0.36 | 1.438 | 0.568 | 0.380 | 0.128 |
| 0.73 | 1.368 | 0.600 | 0.382 | 0.152 |
| 1.08 | 1.269 | 0.604 | 0.384 | 0.252 |
| 1.43 | 1.166 | 0.585 | 0.387 | 0.428 |
| 1.76 | 1.070 | 0.563 | 0.390 | 0.513 |
| 2.17 | 0.963 | 0.506 | 0.393 | 0.471 |
| 2.56 | 0.914 | 0.427 | 0.392 | 0.462 |
| 2.95 | 0.882 | 0.374 | 0.393 | 0.458 |

Hop 21 takes the ion from the site of atom 34 in cell [0 0 0] to that of atom 12. At the highest image its neighbours are Mo at 1.80, Mo at 1.80, H at 2.00, H at 2.01, H at 2.23, Mo at 2.35 Å. The tries that converged had saddles at 0.475, 0.477 and 0.478 eV.

| Path (Å) | x | y | z | Energy (eV) |
| --- | --- | --- | --- | --- |
| 0.00 | 0.398 | 0.251 | 0.564 | 0.331 |
| 0.32 | 0.395 | 0.246 | 0.564 | 0.324 |
| 0.63 | 0.380 | 0.212 | 0.570 | 0.389 |
| 0.95 | 0.376 | 0.197 | 0.577 | 0.475 |
| 1.28 | 0.370 | 0.178 | 0.585 | 0.401 |
| 1.62 | 0.359 | 0.149 | 0.592 | 0.237 |
| 1.98 | 0.342 | 0.107 | 0.599 | 0.119 |
| 2.33 | 0.319 | 0.057 | 0.602 | 0.102 |
| 2.68 | 0.327 | 0.075 | 0.602 | 0.109 |

Hop 22 takes the ion from the site of atom 26 in cell [0 0 0] to that of atom 24. At the highest image its neighbours are Mo at 1.76, H at 1.83, H at 2.10, Si at 2.27, Mo at 2.47, H at 2.56 Å. The tries that converged had saddles at 0.570, 0.569 and 0.569 eV.

| Path (Å) | x | y | z | Energy (eV) |
| --- | --- | --- | --- | --- |
| 0.00 | 0.279 | 0.109 | 0.388 | 0.137 |
| 0.35 | 0.259 | 0.107 | 0.388 | 0.133 |
| 0.68 | 0.342 | 0.122 | 0.388 | 0.154 |
| 1.01 | 0.444 | 0.152 | 0.389 | 0.294 |
| 1.33 | 0.543 | 0.193 | 0.390 | 0.485 |
| 1.64 | 0.640 | 0.233 | 0.391 | 0.569 |
| 1.92 | 0.723 | 0.264 | 0.393 | 0.520 |
| 2.21 | 0.800 | 0.300 | 0.395 | 0.438 |
| 2.50 | 0.827 | 0.321 | 0.395 | 0.435 |

Hop 23 takes the ion from the site of atom 26 in cell [1 0 0] to that of atom 24. At the highest image its neighbours are Mo at 1.76, H at 1.83, H at 2.09, Si at 2.28, Mo at 2.45, H at 2.49 Å. The tries that converged had saddles at 0.571, 0.570 and 0.570 eV.

| Path (Å) | x | y | z | Energy (eV) |
| --- | --- | --- | --- | --- |
| 0.00 | 1.205 | 0.108 | 0.388 | 0.137 |
| 0.39 | 1.195 | 0.113 | 0.388 | 0.129 |
| 0.78 | 1.110 | 0.138 | 0.389 | 0.225 |
| 1.17 | 1.035 | 0.185 | 0.390 | 0.457 |
| 1.56 | 0.967 | 0.235 | 0.391 | 0.570 |
| 1.84 | 0.916 | 0.266 | 0.393 | 0.515 |
| 2.12 | 0.876 | 0.302 | 0.395 | 0.437 |
| 2.40 | 0.875 | 0.333 | 0.394 | 0.430 |
| 2.70 | 0.872 | 0.322 | 0.394 | 0.435 |

Hop 24 takes the ion from the site of atom 23 in cell [1 0 0] to that of atom 7. At the highest image its neighbours are Mo at 1.76, H at 2.08, H at 2.23, Mo at 2.44, H at 2.44, H at 2.56 Å. The tries that converged had saddles at 0.766 and 0.767 eV.

| Path (Å) | x | y | z | Energy (eV) |
| --- | --- | --- | --- | --- |
| 0.00 | 1.593 | 0.659 | 0.588 | 0.569 |
| 0.67 | 1.586 | 0.654 | 0.588 | 0.555 |
| 1.33 | 1.559 | 0.654 | 0.588 | 0.537 |
| 1.97 | 1.476 | 0.650 | 0.591 | 0.545 |
| 2.62 | 1.296 | 0.578 | 0.597 | 0.766 |
| 3.13 | 1.185 | 0.488 | 0.598 | 0.512 |
| 3.64 | 1.051 | 0.408 | 0.598 | 0.144 |
| 4.15 | 1.005 | 0.391 | 0.598 | 0.101 |
| 4.66 | 0.984 | 0.391 | 0.599 | 0.006 |

Hop 25 takes the ion from the site of atom 23 in cell [0 0 0] to that of atom 7. At the highest image its neighbours are Mo at 1.76, H at 2.07, H at 2.24, H at 2.44, Mo at 2.45, H at 2.46 Å. The tries that converged had saddles at 0.775 and 0.775 eV.

| Path (Å) | x | y | z | Energy (eV) |
| --- | --- | --- | --- | --- |
| 0.00 | 0.631 | 0.658 | 0.588 | 0.573 |
| 0.60 | 0.659 | 0.655 | 0.588 | 0.582 |
| 1.20 | 0.760 | 0.649 | 0.592 | 0.570 |
| 1.79 | 0.854 | 0.574 | 0.597 | 0.775 |
| 2.23 | 0.874 | 0.499 | 0.598 | 0.585 |
| 2.65 | 0.906 | 0.427 | 0.598 | 0.207 |
| 3.07 | 0.970 | 0.393 | 0.598 | 0.112 |
| 3.49 | 0.974 | 0.391 | 0.598 | 0.070 |
| 3.91 | 0.982 | 0.391 | 0.599 | 0.008 |

Hop 26 takes the ion from the site of atom 34 in cell [0 0 0] to that of atom 23. At the highest image its neighbours are Mo at 1.81, Mo at 1.81, H at 1.87, H at 1.87, H at 2.18, Mo at 2.58 Å. The tries that converged had saddles at 0.317 and 0.318 eV.

| Path (Å) | x | y | z | Energy (eV) |
| --- | --- | --- | --- | --- |
| 0.00 | 0.419 | 0.291 | 0.564 | 0.007 |
| 0.40 | 0.418 | 0.289 | 0.564 | 0.000 |
| 0.80 | 0.443 | 0.339 | 0.565 | 0.033 |
| 1.19 | 0.479 | 0.407 | 0.570 | 0.221 |
| 1.58 | 0.512 | 0.467 | 0.577 | 0.317 |
| 2.32 | 0.582 | 0.600 | 0.585 | 0.179 |
| 3.04 | 0.575 | 0.643 | 0.586 | 0.080 |
| 3.76 | 0.576 | 0.657 | 0.588 | 0.077 |
| 4.46 | 0.611 | 0.654 | 0.587 | 0.109 |

Hop 27 takes the ion from the site of atom 34 in cell [1 0 0] to that of atom 7. At the highest image its neighbours are H at 1.75, Mo at 1.80, Mo at 1.80, H at 1.91, H at 2.21, Mo at 2.36 Å. The tries that converged had saddles at 0.686, 0.686 and 0.686 eV.

| Path (Å) | x | y | z | Energy (eV) |
| --- | --- | --- | --- | --- |
| 0.00 | 1.370 | 0.287 | 0.564 | 0.568 |
| 0.34 | 1.377 | 0.285 | 0.564 | 0.559 |
| 0.68 | 1.322 | 0.303 | 0.568 | 0.609 |
| 1.01 | 1.282 | 0.323 | 0.575 | 0.686 |
| 1.38 | 1.231 | 0.343 | 0.582 | 0.574 |
| 1.75 | 1.167 | 0.360 | 0.588 | 0.343 |
| 2.12 | 1.087 | 0.373 | 0.594 | 0.160 |
| 2.50 | 1.001 | 0.381 | 0.597 | 0.099 |
| 2.90 | 1.006 | 0.384 | 0.597 | 0.111 |

Hop 28 takes the ion from the site of atom 34 in cell [0 0 0] to that of atom 7. At the highest image its neighbours are H at 1.74, Mo at 1.79, Mo at 1.80, H at 1.91, H at 2.21, Mo at 2.36 Å. The tries that converged had saddles at 0.690, 0.689 and 0.691 eV.

| Path (Å) | x | y | z | Energy (eV) |
| --- | --- | --- | --- | --- |
| 0.00 | 0.453 | 0.286 | 0.564 | 0.572 |
| 0.39 | 0.430 | 0.280 | 0.563 | 0.569 |
| 0.78 | 0.518 | 0.299 | 0.567 | 0.594 |
| 1.17 | 0.599 | 0.323 | 0.575 | 0.689 |
| 1.53 | 0.673 | 0.343 | 0.581 | 0.583 |
| 1.88 | 0.756 | 0.359 | 0.588 | 0.359 |
| 2.24 | 0.851 | 0.372 | 0.593 | 0.173 |
| 2.60 | 0.947 | 0.381 | 0.596 | 0.100 |
| 2.99 | 0.956 | 0.383 | 0.597 | 0.109 |

Hop 29 takes the ion from the site of atom 35 in cell [0 0 0] to that of atom 26. At the highest image its neighbours are H at 1.68, H at 1.69, Mo at 1.75, Si at 2.31, H at 2.56, H at 2.78 Å. The tries that converged had saddles at 0.679, 0.677 and 0.678 eV.

| Path (Å) | x | y | z | Energy (eV) |
| --- | --- | --- | --- | --- |
| 0.00 | 0.427 | 0.491 | 0.377 | 0.435 |
| 0.28 | 0.417 | 0.471 | 0.377 | 0.431 |
| 0.54 | 0.392 | 0.421 | 0.376 | 0.457 |
| 0.80 | 0.368 | 0.370 | 0.376 | 0.510 |
| 1.05 | 0.344 | 0.321 | 0.377 | 0.579 |
| 1.29 | 0.321 | 0.274 | 0.379 | 0.646 |
| 1.53 | 0.300 | 0.230 | 0.382 | 0.677 |
| 1.96 | 0.263 | 0.151 | 0.386 | 0.551 |
| 2.40 | 0.237 | 0.097 | 0.388 | 0.460 |

Hop 30 takes the ion from the site of atom 12 in cell [1 0 0] to that of atom 7. At the highest image its neighbours are Mo at 1.75, H at 2.01, H at 2.44, H at 2.48, H at 2.54, H at 2.63 Å. The tries that converged had saddles at 0.863 and 0.864 eV.

| Path (Å) | x | y | z | Energy (eV) |
| --- | --- | --- | --- | --- |
| 0.00 | 1.317 | 0.056 | 0.604 | 0.568 |
| 0.36 | 1.306 | 0.091 | 0.605 | 0.587 |
| 0.72 | 1.241 | 0.131 | 0.607 | 0.764 |
| 1.08 | 1.165 | 0.165 | 0.610 | 0.863 |
| 1.45 | 1.094 | 0.207 | 0.611 | 0.816 |
| 1.82 | 1.044 | 0.259 | 0.609 | 0.708 |
| 2.19 | 1.015 | 0.314 | 0.605 | 0.548 |
| 2.56 | 0.990 | 0.366 | 0.600 | 0.347 |
| 2.94 | 0.963 | 0.381 | 0.599 | 0.333 |

Hop 31 takes the ion from the site of atom 12 in cell [0 0 0] to that of atom 7. At the highest image its neighbours are Mo at 1.75, H at 2.03, H at 2.42, H at 2.45, H at 2.56, H at 2.64 Å. The tries that converged had saddles at 0.863 and 0.864 eV.

| Path (Å) | x | y | z | Energy (eV) |
| --- | --- | --- | --- | --- |
| 0.00 | 0.318 | 0.053 | 0.604 | 0.572 |
| 0.37 | 0.312 | 0.044 | 0.604 | 0.561 |
| 0.73 | 0.376 | 0.096 | 0.605 | 0.595 |
| 1.08 | 0.485 | 0.132 | 0.608 | 0.780 |
| 1.44 | 0.594 | 0.162 | 0.611 | 0.863 |
| 1.90 | 0.734 | 0.220 | 0.611 | 0.792 |
| 2.36 | 0.844 | 0.290 | 0.607 | 0.639 |
| 2.82 | 0.930 | 0.356 | 0.601 | 0.374 |
| 3.30 | 0.990 | 0.382 | 0.599 | 0.339 |

Hop 32 takes the ion from the site of atom 23 in cell [0 −1 0] to that of atom 12. At the highest image its neighbours are Mo at 1.88, Mo at 1.89, H at 2.04, Mo at 2.09, H at 2.18, H at 2.19 Å. The tries that converged had saddles at 0.338, 0.340 and 0.339 eV.

| Path (Å) | x | y | z | Energy (eV) |
| --- | --- | --- | --- | --- |
| 0.00 | 0.594 | -0.325 | 0.590 | 0.338 |
| 0.33 | 0.538 | -0.303 | 0.594 | 0.323 |
| 0.66 | 0.480 | -0.273 | 0.597 | 0.268 |
| 1.00 | 0.421 | -0.235 | 0.600 | 0.202 |
| 1.35 | 0.362 | -0.193 | 0.601 | 0.163 |
| 1.70 | 0.304 | -0.150 | 0.599 | 0.128 |
| 2.05 | 0.281 | -0.136 | 0.598 | 0.106 |
| 2.40 | 0.259 | -0.125 | 0.598 | 0.008 |
| 2.74 | 0.250 | -0.119 | 0.597 | 0.007 |

Hop 33 takes the ion from the site of atom 23 in cell [−1 −1 0] to that of atom 12. At the highest image its neighbours are Mo at 1.88, Mo at 1.89, H at 2.05, Mo at 2.08, H at 2.18, H at 2.18 Å. The tries that converged had saddles at 0.339, 0.338 and 0.341 eV.

| Path (Å) | x | y | z | Energy (eV) |
| --- | --- | --- | --- | --- |
| 0.00 | -0.353 | -0.325 | 0.590 | 0.338 |
| 0.34 | -0.269 | -0.303 | 0.594 | 0.327 |
| 0.68 | -0.174 | -0.272 | 0.598 | 0.273 |
| 1.02 | -0.072 | -0.234 | 0.600 | 0.208 |
| 1.37 | 0.031 | -0.191 | 0.601 | 0.168 |
| 1.71 | 0.129 | -0.149 | 0.599 | 0.131 |
| 2.06 | 0.165 | -0.136 | 0.598 | 0.111 |
| 2.40 | 0.191 | -0.127 | 0.598 | 0.011 |
| 2.74 | 0.207 | -0.120 | 0.598 | 0.007 |

Hop 34 takes the ion from the site of atom 8 in cell [0 0 0] to that of atom 4. At the highest image its neighbours are H at 0.91, H at 0.96, H at 2.50, H at 2.59, H at 2.71, H at 2.74 Å.

| Path (Å) | x | y | z | Energy (eV) |
| --- | --- | --- | --- | --- |
| 0.00 | 0.583 | 0.909 | 0.330 | 2.379 |
| 0.52 | 0.650 | 0.864 | 0.327 | 2.377 |
| 1.04 | 0.719 | 0.821 | 0.323 | 2.404 |
| 1.55 | 0.760 | 0.790 | 0.319 | 2.515 |
| 2.06 | 0.784 | 0.745 | 0.316 | 2.783 |
| 2.52 | 0.805 | 0.698 | 0.313 | 2.537 |
| 2.98 | 0.812 | 0.654 | 0.310 | 2.417 |
| 3.43 | 0.818 | 0.597 | 0.307 | 2.392 |
| 3.90 | 0.842 | 0.554 | 0.304 | 2.391 |

Hop 35 takes the ion from the site of atom 8 in cell [1 0 0] to that of atom 4. At the highest image its neighbours are H at 0.91, H at 0.95, H at 2.45, H at 2.69, H at 2.72, H at 2.78 Å.

| Path (Å) | x | y | z | Energy (eV) |
| --- | --- | --- | --- | --- |
| 0.00 | 1.557 | 0.908 | 0.332 | 2.379 |
| 0.46 | 1.473 | 0.883 | 0.327 | 2.376 |
| 0.92 | 1.408 | 0.840 | 0.322 | 2.402 |
| 1.39 | 1.357 | 0.802 | 0.319 | 2.522 |
| 1.86 | 1.295 | 0.759 | 0.316 | 2.776 |
| 2.36 | 1.219 | 0.711 | 0.313 | 2.516 |
| 2.86 | 1.133 | 0.667 | 0.311 | 2.409 |
| 3.36 | 1.015 | 0.615 | 0.308 | 2.389 |
| 3.85 | 0.889 | 0.572 | 0.304 | 2.391 |

Hop 36 takes the ion from the site of atom 40 in cell [0 1 0] to that of atom 1. At the highest image its neighbours are H at 0.92, H at 0.95, H at 2.91, H at 2.97, H at 3.06, H at 3.18 Å.

| Path (Å) | x | y | z | Energy (eV) |
| --- | --- | --- | --- | --- |
| 0.00 | 0.769 | 1.047 | 0.699 | 2.402 |
| 0.44 | 0.731 | 0.990 | 0.693 | 2.398 |
| 0.88 | 0.728 | 0.942 | 0.685 | 2.406 |
| 1.31 | 0.748 | 0.901 | 0.679 | 2.432 |
| 1.74 | 0.739 | 0.862 | 0.676 | 2.556 |
| 2.16 | 0.716 | 0.814 | 0.673 | 2.779 |
| 2.71 | 0.690 | 0.757 | 0.670 | 2.484 |
| 3.24 | 0.634 | 0.700 | 0.668 | 2.387 |
| 3.79 | 0.578 | 0.622 | 0.665 | 2.381 |

Hop 37 takes the ion from the site of atom 13 in cell [0 0 0] to that of atom 2. At the highest image its neighbours are H at 0.91, H at 0.95, H at 2.85, H at 3.00, H at 3.03, H at 3.05 Å.

| Path (Å) | x | y | z | Energy (eV) |
| --- | --- | --- | --- | --- |
| 0.00 | 0.952 | 0.461 | 0.293 | 2.392 |
| 0.54 | 0.942 | 0.404 | 0.302 | 2.386 |
| 1.07 | 0.886 | 0.358 | 0.312 | 2.395 |
| 1.62 | 0.813 | 0.301 | 0.316 | 2.479 |
| 2.18 | 0.779 | 0.236 | 0.318 | 2.755 |
| 2.60 | 0.757 | 0.188 | 0.320 | 2.535 |
| 3.03 | 0.748 | 0.154 | 0.322 | 2.410 |
| 3.47 | 0.767 | 0.104 | 0.326 | 2.378 |
| 3.91 | 0.756 | 0.056 | 0.331 | 2.377 |

Hop 38 takes the ion from the site of atom 38 in cell [1 0 0] to that of atom 9. At the highest image its neighbours are H at 0.93, H at 0.94, H at 2.61, H at 2.78, H at 2.83, H at 3.06 Å.

| Path (Å) | x | y | z | Energy (eV) |
| --- | --- | --- | --- | --- |
| 0.00 | 1.204 | 0.612 | 0.813 | 2.369 |
| 0.55 | 1.140 | 0.537 | 0.820 | 2.368 |
| 1.11 | 1.073 | 0.481 | 0.830 | 2.385 |
| 1.66 | 1.040 | 0.442 | 0.835 | 2.478 |
| 2.19 | 1.011 | 0.382 | 0.839 | 2.763 |
| 2.63 | 0.987 | 0.331 | 0.841 | 2.514 |
| 3.08 | 0.973 | 0.288 | 0.843 | 2.393 |
| 3.51 | 0.954 | 0.229 | 0.845 | 2.372 |
| 3.96 | 0.954 | 0.189 | 0.850 | 2.375 |

Hop 39 takes the ion from the site of atom 35 in cell [0 0 0] to that of atom 8. At the highest image its neighbours are H at 1.66, Mo at 1.73, H at 1.91, H at 1.91, H at 2.21, Si at 2.57 Å.

| Path (Å) | x | y | z | Energy (eV) |
| --- | --- | --- | --- | --- |
| 0.00 | 0.453 | 0.543 | 0.377 | 2.391 |
| 0.48 | 0.454 | 0.544 | 0.377 | 2.384 |
| 0.96 | 0.453 | 0.543 | 0.377 | 2.398 |
| 1.43 | 0.459 | 0.554 | 0.377 | 2.428 |
| 2.16 | 0.489 | 0.625 | 0.363 | 0.733 |
| 2.90 | 0.513 | 0.671 | 0.352 | 0.541 |
| 3.63 | 0.545 | 0.757 | 0.344 | 0.475 |
| 4.38 | 0.565 | 0.851 | 0.338 | 0.450 |
| 5.13 | 0.564 | 0.917 | 0.331 | 0.460 |

Hop 40 takes the ion from the site of atom 42 in cell [0 0 0] to that of atom 20. At the highest image its neighbours are H at 0.93, H at 0.94, H at 2.62, H at 2.78, H at 2.90, H at 2.99 Å.

| Path (Å) | x | y | z | Energy (eV) |
| --- | --- | --- | --- | --- |
| 0.00 | 0.428 | 0.123 | 0.929 | 2.368 |
| 0.57 | 0.456 | 0.185 | 0.924 | 2.369 |
| 1.13 | 0.507 | 0.252 | 0.922 | 2.458 |
| 1.69 | 0.535 | 0.314 | 0.918 | 2.753 |
| 2.14 | 0.559 | 0.364 | 0.915 | 2.506 |
| 2.59 | 0.573 | 0.400 | 0.912 | 2.389 |
| 3.04 | 0.563 | 0.441 | 0.906 | 2.365 |
| 3.48 | 0.554 | 0.489 | 0.898 | 2.356 |
| 3.93 | 0.566 | 0.546 | 0.892 | 2.360 |

Hop 41 takes the ion from the site of atom 26 in cell [1 0 0] to that of atom 2. At the highest image its neighbours are Si at 1.67, Mo at 1.88, H at 1.97, H at 1.97, H at 2.03, H at 2.14 Å.

| Path (Å) | x | y | z | Energy (eV) |
| --- | --- | --- | --- | --- |
| 0.00 | 1.235 | 0.100 | 0.388 | 2.394 |
| 0.66 | 1.234 | 0.101 | 0.387 | 2.395 |
| 1.32 | 1.236 | 0.107 | 0.387 | 2.435 |
| 1.95 | 1.140 | 0.059 | 0.379 | 2.055 |
| 2.57 | 1.064 | 0.035 | 0.366 | 0.832 |
| 3.19 | 1.004 | 0.035 | 0.356 | 0.604 |
| 3.82 | 0.934 | 0.043 | 0.347 | 0.478 |
| 4.44 | 0.844 | 0.043 | 0.341 | 0.433 |
| 5.07 | 0.757 | 0.051 | 0.334 | 0.434 |

Hop 42 takes the ion from the site of atom 32 in cell [0 0 0] to that of atom 21. At the highest image its neighbours are H at 0.93, H at 0.93, H at 2.70, H at 2.80, H at 2.85, H at 3.03 Å.

| Path (Å) | x | y | z | Energy (eV) |
| --- | --- | --- | --- | --- |
| 0.00 | 0.072 | 0.080 | 0.093 | 2.365 |
| 0.53 | 0.093 | 0.151 | 0.101 | 2.364 |
| 1.07 | 0.091 | 0.211 | 0.110 | 2.379 |
| 1.60 | 0.099 | 0.256 | 0.115 | 2.470 |
| 2.14 | 0.128 | 0.314 | 0.118 | 2.748 |
| 2.57 | 0.155 | 0.364 | 0.121 | 2.510 |
| 3.01 | 0.181 | 0.403 | 0.123 | 2.383 |
| 3.46 | 0.237 | 0.467 | 0.125 | 2.360 |
| 3.91 | 0.283 | 0.514 | 0.129 | 2.362 |

Hop 43 takes the ion from the site of atom 33 in cell [−1 0 1] to that of atom 11. At the highest image its neighbours are H at 0.93, H at 0.94, H at 2.65, H at 2.80, H at 2.88, H at 3.05 Å.

| Path (Å) | x | y | z | Energy (eV) |
| --- | --- | --- | --- | --- |
| 0.00 | -0.047 | 0.064 | 1.008 | 2.356 |
| 0.57 | -0.027 | 0.133 | 1.003 | 2.359 |
| 1.11 | -0.018 | 0.197 | 1.001 | 2.448 |
| 1.67 | 0.014 | 0.258 | 0.998 | 2.744 |
| 2.11 | 0.037 | 0.308 | 0.995 | 2.503 |
| 2.56 | 0.060 | 0.344 | 0.992 | 2.382 |
| 3.00 | 0.107 | 0.385 | 0.985 | 2.358 |
| 3.44 | 0.154 | 0.429 | 0.977 | 2.350 |
| 3.89 | 0.185 | 0.484 | 0.970 | 2.353 |

Hop 44 takes the ion from the site of atom 16 in cell [0 1 0] to that of atom 5. At the highest image its neighbours are H at 0.93, H at 0.94, H at 2.67, H at 2.81, H at 2.86, H at 2.92 Å.

| Path (Å) | x | y | z | Energy (eV) |
| --- | --- | --- | --- | --- |
| 0.00 | 0.866 | 1.070 | 0.864 | 2.365 |
| 0.45 | 0.875 | 1.035 | 0.869 | 2.364 |
| 0.89 | 0.849 | 0.975 | 0.872 | 2.386 |
| 1.33 | 0.821 | 0.933 | 0.873 | 2.508 |
| 1.77 | 0.793 | 0.883 | 0.876 | 2.756 |
| 2.29 | 0.760 | 0.826 | 0.879 | 2.481 |
| 2.83 | 0.752 | 0.787 | 0.886 | 2.386 |
| 3.35 | 0.761 | 0.729 | 0.894 | 2.368 |
| 3.88 | 0.747 | 0.652 | 0.901 | 2.369 |

Hop 45 takes the ion from the site of atom 41 in cell [0 0 0] to that of atom 15. At the highest image its neighbours are H at 0.93, H at 0.94, H at 2.60, H at 2.87, H at 2.90, H at 2.97 Å.

| Path (Å) | x | y | z | Energy (eV) |
| --- | --- | --- | --- | --- |
| 0.00 | 0.224 | 0.118 | 0.252 | 2.370 |
| 0.45 | 0.223 | 0.166 | 0.247 | 2.370 |
| 0.89 | 0.218 | 0.224 | 0.244 | 2.394 |
| 1.33 | 0.224 | 0.265 | 0.242 | 2.520 |
| 1.76 | 0.248 | 0.314 | 0.239 | 2.770 |
| 2.27 | 0.277 | 0.370 | 0.236 | 2.483 |
| 2.79 | 0.326 | 0.417 | 0.232 | 2.380 |
| 3.30 | 0.380 | 0.471 | 0.223 | 2.363 |
| 3.82 | 0.418 | 0.533 | 0.215 | 2.364 |

Hop 46 takes the ion from the site of atom 36 in cell [−1 0 0] to that of atom 3. At the highest image its neighbours are H at 0.92, H at 0.94, H at 2.63, H at 2.84, H at 2.87, H at 2.92 Å.

| Path (Å) | x | y | z | Energy (eV) |
| --- | --- | --- | --- | --- |
| 0.00 | -0.042 | 0.147 | 0.690 | 2.371 |
| 0.56 | -0.016 | 0.228 | 0.698 | 2.371 |
| 1.10 | -0.023 | 0.288 | 0.707 | 2.387 |
| 1.65 | -0.026 | 0.330 | 0.714 | 2.483 |
| 2.19 | 0.010 | 0.391 | 0.717 | 2.775 |
| 2.62 | 0.036 | 0.442 | 0.720 | 2.538 |
| 3.05 | 0.071 | 0.488 | 0.721 | 2.412 |
| 3.50 | 0.116 | 0.551 | 0.723 | 2.386 |
| 3.95 | 0.119 | 0.595 | 0.727 | 2.387 |

Hop 47 takes the ion from the site of atom 27 in cell [0 1 0] to that of atom 22. At the highest image its neighbours are H at 0.92, H at 0.95, H at 2.60, H at 2.84, H at 2.93, H at 2.93 Å.

| Path (Å) | x | y | z | Energy (eV) |
| --- | --- | --- | --- | --- |
| 0.00 | 0.401 | 1.013 | 0.942 | 2.356 |
| 0.58 | 0.350 | 0.953 | 0.948 | 2.356 |
| 1.16 | 0.319 | 0.884 | 0.951 | 2.440 |
| 1.74 | 0.291 | 0.818 | 0.954 | 2.745 |
| 2.17 | 0.272 | 0.771 | 0.956 | 2.507 |
| 2.62 | 0.258 | 0.734 | 0.960 | 2.388 |
| 3.06 | 0.220 | 0.696 | 0.966 | 2.363 |
| 3.50 | 0.168 | 0.648 | 0.974 | 2.355 |
| 3.95 | 0.128 | 0.592 | 0.980 | 2.360 |

Hop 48 takes the ion from the site of atom 20 in cell [1 0 0] to that of atom 9. At the highest image its neighbours are H at 0.93, H at 0.93, H at 2.54, H at 2.76, H at 2.80, H at 2.80 Å.

| Path (Å) | x | y | z | Energy (eV) |
| --- | --- | --- | --- | --- |
| 0.00 | 1.564 | 0.559 | 0.889 | 2.369 |
| 0.60 | 1.475 | 0.506 | 0.884 | 2.374 |
| 1.20 | 1.384 | 0.437 | 0.882 | 2.461 |
| 1.79 | 1.299 | 0.380 | 0.878 | 2.769 |
| 2.24 | 1.234 | 0.338 | 0.875 | 2.529 |
| 2.68 | 1.181 | 0.304 | 0.871 | 2.403 |
| 3.12 | 1.119 | 0.271 | 0.865 | 2.373 |
| 3.56 | 1.049 | 0.235 | 0.859 | 2.362 |
| 4.01 | 0.969 | 0.197 | 0.852 | 2.367 |

Hop 49 takes the ion from the site of atom 17 in cell [0 0 0] to that of atom 15. At the highest image its neighbours are H at 0.92, H at 0.94, H at 2.54, H at 2.70, H at 2.72, H at 2.81 Å.

| Path (Å) | x | y | z | Energy (eV) |
| --- | --- | --- | --- | --- |
| 0.00 | 0.555 | 0.171 | 0.172 | 2.371 |
| 0.53 | 0.545 | 0.234 | 0.181 | 2.371 |
| 1.06 | 0.538 | 0.284 | 0.190 | 2.391 |
| 1.59 | 0.518 | 0.320 | 0.195 | 2.490 |
| 2.14 | 0.493 | 0.370 | 0.199 | 2.777 |
| 2.57 | 0.475 | 0.412 | 0.203 | 2.532 |
| 3.01 | 0.460 | 0.453 | 0.204 | 2.404 |
| 3.47 | 0.436 | 0.504 | 0.207 | 2.373 |
| 3.94 | 0.417 | 0.545 | 0.212 | 2.370 |

Hop 50 takes the ion from the site of atom 43 in cell [0 0 0] to that of atom 32. At the highest image its neighbours are H at 0.93, H at 0.94, H at 2.55, H at 2.72, H at 2.74, H at 2.84 Å.

| Path (Å) | x | y | z | Energy (eV) |
| --- | --- | --- | --- | --- |
| 0.00 | 0.573 | 0.423 | 0.051 | 2.363 |
| 0.53 | 0.491 | 0.371 | 0.059 | 2.363 |
| 1.06 | 0.428 | 0.322 | 0.068 | 2.383 |
| 1.60 | 0.382 | 0.286 | 0.074 | 2.482 |
| 2.13 | 0.311 | 0.239 | 0.078 | 2.763 |
| 2.58 | 0.249 | 0.196 | 0.081 | 2.515 |
| 3.04 | 0.190 | 0.154 | 0.083 | 2.387 |
| 3.50 | 0.105 | 0.105 | 0.085 | 2.360 |
| 3.97 | 0.068 | 0.067 | 0.090 | 2.359 |

Hop 51 takes the ion from the site of atom 29 in cell [0 −1 0] to that of atom 18. At the highest image its neighbours are H at 0.92, H at 0.94, H at 2.67, H at 2.72, H at 2.84, H at 2.96 Å.

| Path (Å) | x | y | z | Energy (eV) |
| --- | --- | --- | --- | --- |
| 0.00 | 0.161 | -0.293 | 0.742 | 2.374 |
| 0.44 | 0.202 | -0.250 | 0.747 | 2.375 |
| 0.89 | 0.237 | -0.190 | 0.750 | 2.398 |
| 1.34 | 0.250 | -0.146 | 0.751 | 2.523 |
| 1.78 | 0.273 | -0.096 | 0.754 | 2.782 |
| 2.32 | 0.298 | -0.039 | 0.758 | 2.487 |
| 2.85 | 0.335 | 0.004 | 0.765 | 2.389 |
| 3.38 | 0.397 | 0.063 | 0.774 | 2.372 |
| 3.92 | 0.445 | 0.144 | 0.782 | 2.371 |

Hop 52 takes the ion from the site of atom 25 in cell [0 0 0] to that of atom 7. At the highest image its neighbours are Mo at 1.83, Mo at 1.85, H at 2.08, H at 2.08, H at 2.12, H at 2.12 Å.

| Path (Å) | x | y | z | Energy (eV) |
| --- | --- | --- | --- | --- |
| 0.00 | 0.585 | 0.499 | 0.653 | 0.568 |
| 1.43 | 0.808 | 0.491 | 0.647 | 0.572 |
| 2.88 | 0.964 | 0.480 | 0.648 | 0.605 |
| 4.33 | 0.947 | 0.372 | 0.628 | 0.392 |
| 5.79 | 0.950 | 0.375 | 0.608 | 0.115 |
| 7.23 | 0.974 | 0.387 | 0.598 | 2.425 |
| 7.88 | 0.974 | 0.384 | 0.598 | 2.398 |
| 8.52 | 0.975 | 0.382 | 0.598 | 2.389 |
| 9.17 | 0.979 | 0.383 | 0.598 | 2.401 |

Hop 53 takes the ion from the site of atom 44 in cell [0 0 0] to that of atom 28. At the highest image its neighbours are H at 0.93, H at 0.93, H at 2.61, H at 2.73, H at 2.82, H at 2.98 Å.

| Path (Å) | x | y | z | Energy (eV) |
| --- | --- | --- | --- | --- |
| 0.00 | 0.843 | 0.952 | 0.021 | 2.361 |
| 0.57 | 0.858 | 0.889 | 0.027 | 2.365 |
| 1.14 | 0.823 | 0.819 | 0.029 | 2.452 |
| 1.72 | 0.790 | 0.758 | 0.033 | 2.753 |
| 2.18 | 0.761 | 0.706 | 0.036 | 2.496 |
| 2.64 | 0.751 | 0.676 | 0.040 | 2.382 |
| 3.09 | 0.763 | 0.636 | 0.048 | 2.359 |
| 3.53 | 0.773 | 0.589 | 0.055 | 2.352 |
| 3.97 | 0.744 | 0.528 | 0.062 | 2.354 |

Hop 54 takes the ion from the site of atom 10 in cell [0 1 0] to that of atom 6. At the highest image its neighbours are H at 0.93, H at 0.94, H at 2.60, H at 2.79, H at 2.81, H at 2.98 Å.

| Path (Å) | x | y | z | Energy (eV) |
| --- | --- | --- | --- | --- |
| 0.00 | 0.618 | 1.068 | 0.183 | 2.368 |
| 0.57 | 0.549 | 1.000 | 0.174 | 2.363 |
| 1.13 | 0.471 | 0.946 | 0.164 | 2.374 |
| 1.72 | 0.443 | 0.895 | 0.158 | 2.453 |
| 2.31 | 0.414 | 0.832 | 0.154 | 2.757 |
| 2.76 | 0.387 | 0.779 | 0.151 | 2.510 |
| 3.21 | 0.362 | 0.735 | 0.149 | 2.390 |
| 3.67 | 0.316 | 0.674 | 0.146 | 2.367 |
| 4.13 | 0.264 | 0.627 | 0.143 | 2.371 |

Hop 55 takes the ion from the site of atom 37 in cell [1 1 0] to that of atom 4. At the highest image its neighbours are H at 0.93, H at 0.94, H at 2.57, H at 2.68, H at 2.83, H at 2.84 Å.

| Path (Å) | x | y | z | Energy (eV) |
| --- | --- | --- | --- | --- |
| 0.00 | 1.059 | 1.009 | 0.264 | 2.377 |
| 0.45 | 1.083 | 0.966 | 0.269 | 2.380 |
| 0.89 | 1.076 | 0.903 | 0.271 | 2.407 |
| 1.33 | 1.066 | 0.856 | 0.273 | 2.530 |
| 1.77 | 1.045 | 0.805 | 0.275 | 2.772 |
| 2.32 | 1.019 | 0.743 | 0.279 | 2.468 |
| 2.88 | 0.983 | 0.695 | 0.284 | 2.374 |
| 3.46 | 0.925 | 0.636 | 0.293 | 2.361 |
| 4.03 | 0.865 | 0.567 | 0.302 | 2.366 |

Hop 56 takes the ion from the site of atom 31 in cell [0 −1 0] to that of atom 18. At the highest image its neighbours are H at 0.93, H at 0.94, H at 2.50, H at 2.90, H at 2.93, H at 3.06 Å.

| Path (Å) | x | y | z | Energy (eV) |
| --- | --- | --- | --- | --- |
| 0.00 | 0.123 | -0.288 | 0.823 | 2.375 |
| 0.57 | 0.184 | -0.216 | 0.814 | 2.372 |
| 1.14 | 0.261 | -0.156 | 0.805 | 2.390 |
| 1.68 | 0.282 | -0.116 | 0.799 | 2.487 |
| 2.22 | 0.307 | -0.058 | 0.795 | 2.778 |
| 2.67 | 0.327 | -0.009 | 0.792 | 2.519 |
| 3.11 | 0.348 | 0.035 | 0.791 | 2.395 |
| 3.57 | 0.394 | 0.093 | 0.787 | 2.372 |
| 4.03 | 0.453 | 0.148 | 0.783 | 2.372 |

Hop 57 takes the ion from the site of atom 30 in cell [0 0 0] to that of atom 26. At the highest image its neighbours are Si at 1.60, Mo at 1.79, Mo at 1.88, H at 2.14, Mo at 2.33, H at 2.49 Å.

| Path (Å) | x | y | z | Energy (eV) |
| --- | --- | --- | --- | --- |
| 0.00 | 0.375 | 0.297 | 0.469 | 0.432 |
| 0.53 | 0.363 | 0.278 | 0.465 | 0.486 |
| 1.04 | 0.327 | 0.219 | 0.455 | 1.001 |
| 1.54 | 0.288 | 0.155 | 0.445 | 1.413 |
| 2.04 | 0.238 | 0.111 | 0.435 | 1.573 |
| 2.55 | 0.149 | 0.104 | 0.426 | 1.752 |
| 3.21 | 0.075 | 0.096 | 0.411 | 1.408 |
| 3.88 | 0.136 | 0.098 | 0.396 | 0.585 |
| 4.54 | 0.239 | 0.103 | 0.388 | 0.286 |

A hop's forward barrier is its saddle less its start, and its backward one the saddle less its end. The last column is the furthest that any other atom ends from where it began, which is large when the hop rearranges its surroundings.

| Hop | Length (Å) | Start (eV) | Saddle (eV) | End (eV) | Forward (eV) | Back (eV) | Steps | Others move (Å) |
| --- | --- | --- | --- | --- | --- | --- | --- | --- |
| 1 | 0.74 | 2.369 | ends merged | 2.369 |  |  |  | 0.11 |
| 2 | 0.74 | 2.368 | ends merged | 2.365 |  |  |  | 0.08 |
| 3 | 0.74 | 2.360 | ends merged | 2.362 |  |  |  | 0.12 |
| 4 | 0.74 | 2.352 | ends merged | 2.354 |  |  |  | 0.08 |
| 5 | 0.74 | 2.363 | ends merged | 2.365 |  |  |  | 0.07 |
| 6 | 0.74 | 2.374 | ends merged | 2.376 |  |  |  | 0.09 |
| 7 | 0.74 | 2.372 | ends merged | 2.371 |  |  |  | 0.08 |
| 8 | 0.74 | 2.357 | ends merged | 2.357 |  |  |  | 0.08 |
| 9 | 0.74 | 2.360 | ends merged | 2.361 |  |  |  | 0.08 |
| 10 | 0.74 | 2.365 | ends merged | 2.368 |  |  |  | 0.08 |
| 11 | 0.74 | 2.370 | ends merged | 2.370 |  |  |  | 0.11 |
| 12 | 0.74 | 2.365 | ends merged | 2.365 |  |  |  | 0.09 |
| 13 | 0.74 | 2.371 | ends merged | 2.371 |  |  |  | 0.09 |
| 14 | 0.74 | 2.376 | ends merged | 2.372 |  |  |  | 0.11 |
| 15 | 0.74 | 2.380 | ends merged | 2.377 |  |  |  | 0.09 |
| 16 | 0.74 | 2.386 | ends merged | 2.381 |  |  |  | 0.09 |
| 17 | 0.74 | 2.393 | ends merged | 2.391 |  |  |  | 0.09 |
| 18 | 0.74 | 2.402 | ends merged | 2.399 |  |  |  | 0.06 |
| 19 | 1.91 | 0.137 | 0.512 | 0.458 | 0.375 | 0.054 | 83 | 0.22 |
| 20 | 1.91 | 0.137 | 0.513 | 0.458 | 0.376 | 0.056 | 85 | 0.22 |
| 21 | 1.98 | 0.331 | 0.475 | 0.109 | 0.144 | 0.366 | 89 | 0.16 |
| 22 | 1.98 | 0.137 | 0.569 | 0.435 | 0.432 | 0.134 | 89 | 0.41 |
| 23 | 1.98 | 0.137 | 0.570 | 0.435 | 0.432 | 0.135 | 66 | 0.40 |
| 24 | 2.09 | 0.569 | 0.766 | 0.006 | 0.197 | 0.760 | 186 | 0.81 |
| 25 | 2.09 | 0.573 | 0.775 | 0.008 | 0.202 | 0.767 | 81 | 0.80 |
| 26 | 2.10 | 0.007 | 0.317 | 0.109 | 0.310 | 0.208 | 280 | 0.79 |
| 27 | 2.13 | 0.568 | 0.686 | 0.111 | 0.117 | 0.575 | 93 | 0.15 |
| 28 | 2.13 | 0.572 | 0.689 | 0.109 | 0.117 | 0.580 | 93 | 0.15 |
| 29 | 2.16 | 0.435 | 0.677 | 0.460 | 0.242 | 0.218 | 76 | 0.25 |
| 30 | 2.26 | 0.568 | 0.863 | 0.333 | 0.296 | 0.531 | 37 | 0.23 |
| 31 | 2.26 | 0.572 | 0.863 | 0.339 | 0.291 | 0.525 | 70 | 0.21 |
| 32 | 2.47 | 0.338 | 0.338 | 0.007 | 0.000 | 0.332 | 103 | 0.81 |
| 33 | 2.47 | 0.338 | 0.338 | 0.007 | 0.000 | 0.331 | 94 | 0.82 |
| 34 | 2.53 | 2.379 | 2.783 | 2.391 | 0.404 | 0.392 | 101 | 0.28 |
| 35 | 2.58 | 2.379 | 2.776 | 2.391 | 0.397 | 0.385 | 87 | 0.26 |
| 36 | 2.60 | 2.402 | 2.779 | 2.381 | 0.376 | 0.398 | 75 | 0.39 |
| 37 | 2.60 | 2.392 | 2.755 | 2.377 | 0.363 | 0.378 | 104 | 0.29 |
| 38 | 2.62 | 2.369 | 2.763 | 2.375 | 0.394 | 0.388 | 86 | 0.17 |
| 39 | 2.63 | 2.391 | 2.428 | 0.460 | 0.037 | 1.968 | 146 | 0.26 |
| 40 | 2.64 | 2.368 | 2.753 | 2.360 | 0.385 | 0.393 | 101 | 0.17 |
| 41 | 2.64 | 2.394 | 2.435 | 0.434 | 0.041 | 2.001 | 116 | 0.25 |
| 42 | 2.64 | 2.365 | 2.748 | 2.362 | 0.383 | 0.386 | 100 | 0.23 |
| 43 | 2.65 | 2.356 | 2.744 | 2.353 | 0.388 | 0.391 | 95 | 0.17 |
| 44 | 2.65 | 2.365 | 2.756 | 2.369 | 0.391 | 0.387 | 94 | 0.22 |
| 45 | 2.65 | 2.370 | 2.770 | 2.364 | 0.400 | 0.406 | 84 | 0.22 |
| 46 | 2.65 | 2.371 | 2.775 | 2.387 | 0.404 | 0.388 | 71 | 0.16 |
| 47 | 2.66 | 2.356 | 2.745 | 2.360 | 0.389 | 0.385 | 92 | 0.17 |
| 48 | 2.67 | 2.369 | 2.769 | 2.367 | 0.400 | 0.403 | 81 | 0.17 |
| 49 | 2.68 | 2.371 | 2.777 | 2.370 | 0.406 | 0.407 | 69 | 0.21 |
| 50 | 2.69 | 2.363 | 2.763 | 2.359 | 0.400 | 0.404 | 92 | 0.19 |
| 51 | 2.70 | 2.374 | 2.782 | 2.371 | 0.407 | 0.411 | 79 | 0.22 |
| 52 | 2.70 | 0.568 | 2.425 | 2.401 | 1.857 | 0.024 | 305 | 0.32 |
| 53 | 2.70 | 2.361 | 2.753 | 2.354 | 0.393 | 0.399 | 67 | 0.13 |
| 54 | 2.71 | 2.368 | 2.757 | 2.371 | 0.389 | 0.386 | 103 | 0.16 |
| 55 | 2.71 | 2.377 | 2.772 | 2.366 | 0.394 | 0.405 | 86 | 0.23 |
| 56 | 2.73 | 2.375 | 2.778 | 2.372 | 0.403 | 0.406 | 102 | 0.21 |
| 57 | 3.38 | 0.432 | 1.752 | 0.286 | 1.320 | 1.465 | 90 | 0.25 |
| 58 | 3.77 | did not converge |  |  |  |  |  |  |

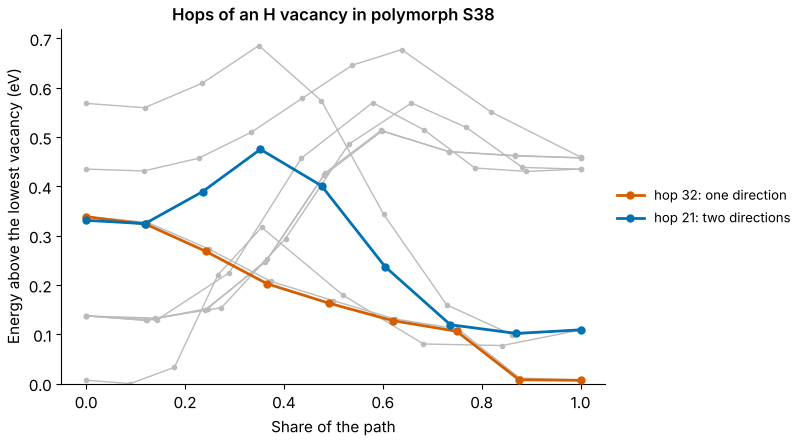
The energy along the ten lowest hops of an H vacancy in polymorph S38, with a point for each image of the band. Those whose ends merged are left out. The coloured ones are those that first open a way across the crystal.

The ends also give a vacancy's energy on each kind of site. Where the lowest and highest differ, the vacancy can relax in more than one way.

| Atoms | Lowest end (eV) | Highest end (eV) |
| --- | --- | --- |
| 23 | 0.006 | 0.008 |
| 34 | 0.109 | 0.111 |
| 24 | 0.137 | 0.137 |
| 30 | 0.286 | 0.286 |
| 12 | 0.331 | 0.339 |
| 26 | 0.432 | 0.435 |
| 35 | 0.458 | 0.460 |
| 7 | 0.568 | 0.573 |
| 33 | 2.352 | 2.353 |
| 44 | 2.354 | 2.354 |
| 22 | 2.356 | 2.357 |
| 11 | 2.356 | 2.357 |
| 43 | 2.359 | 2.361 |
| 27 | 2.360 | 2.360 |
| 28 | 2.360 | 2.361 |
| 42 | 2.360 | 2.362 |
| 32 | 2.362 | 2.363 |
| 41 | 2.364 | 2.365 |
| 21 | 2.365 | 2.365 |
| 39 | 2.365 | 2.365 |
| 37 | 2.365 | 2.366 |
| 5 | 2.365 | 2.365 |
| 20 | 2.367 | 2.368 |
| 6 | 2.368 | 2.368 |
| 16 | 2.369 | 2.369 |
| 9 | 2.369 | 2.369 |
| 3 | 2.370 | 2.371 |
| 29 | 2.370 | 2.371 |
| 15 | 2.370 | 2.371 |
| 17 | 2.370 | 2.371 |
| 10 | 2.371 | 2.372 |
| 19 | 2.371 | 2.371 |
| 18 | 2.372 | 2.375 |
| 31 | 2.372 | 2.374 |
| 38 | 2.375 | 2.376 |
| 14 | 2.376 | 2.376 |
| 13 | 2.377 | 2.377 |
| 4 | 2.377 | 2.380 |
| 40 | 2.381 | 2.381 |
| 36 | 2.386 | 2.387 |
| 8 | 2.391 | 2.391 |
| 2 | 2.392 | 2.394 |
| 25 | 2.399 | 2.401 |
| 1 | 2.402 | 2.402 |

An easy hop may only rattle a vacancy between two sites. So the hops and their copies under the symmetry were added in order of their saddles, until they joined a site to its own image in another cell. That saddle, measured from the lowest vacancy, is the barrier to crossing the crystal.

| Crosses | Barrier (eV) | Set by hop |
| --- | --- | --- |
| along [1 0 0] | 0.338 | 32 |
| within the (0 0 1) planes | 0.475 | 21 |

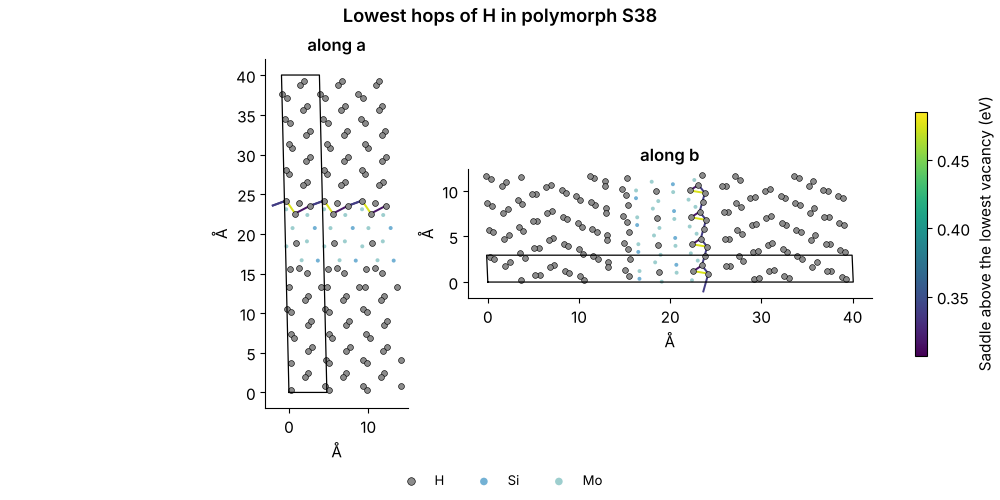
The H sites of polymorph S38 (outlined) and the hops between them whose saddles lie at most 0.48 eV above the lowest vacancy, drawn as straight lines and coloured by that height. They cross the crystal within the (0 0 1) planes. The black outline is the smallest cell (a, b, c = 3.10, 5.03, 40.07 Å; α, β, γ = 91°, 92°, 108°), whose axes needn't be the conventional cell's. Hops that overlap in projection may lie at different depths.

A vacancy's strain and charge reach its images, so the limiting hops were found again in 5×4×1 cells (1040 sites, 14.7 Å wide). The largest of the changes in a hop's forward barrier, its backward barrier and its saddle's height above the band's lowest point is taken as the error, or 0.01 eV if it's less.

| Hop | The band's energies in the larger box (eV) | Forward and back there (eV) | In the first box (eV) |
| --- | --- | --- | --- |
| 21 | 0.000, -0.018, -0.016, 0.025, 0.126, -0.010, -0.195, -0.242, -0.220 | 0.126, 0.346 | 0.144, 0.366 |
| 32 | 0.000, -0.017, -0.085, -0.154, -0.197, -0.234, -0.342, -0.385, -0.378 | 0.000, 0.378 | 0.000, 0.332 |

An H vacancy crosses the crystal along [1 0 0] over 0.34 ± 0.05 eV and within the (0 0 1) planes over 0.48 ± 0.02 eV. The error is the change in the limiting hop's own barrier in a larger box,
  though a way in more directions may need an earlier row's hop too, and share its error. It leaves out any change in that hop's height above the lowest vacancy, and the potential's own error. The barrier in the third direction isn't known, as the bands that would join the sites that way did not converge. Of the 58 bands, 1 did not converge and is left out, so an easier way may exist.

### Diffusion of H with vacancies

A perfect crystal this small has no vacancies, so 7 of its 352 H ions were taken out, the first at random and the rest far from it, and the cell was given a charge of +7. That stands for a doped sample whose dopants don't trap the vacancies. Each run had the lattice of the perfect crystal at its temperature, settled for 5 ps and was followed for 60 ps. D is a sixth of the slope of the mean squared displacement, between a tenth and four tenths of the run, with an error from resampling the ions. A hop is a move of over 1.8 Å in 2 ps. A run counts if under a tenth of the other atoms ended over 2 Å from where they began, and either D is over three times its error with ten ions beyond 2 Å, or over twice its error with five beyond 6 Å.

| Time (ps) | 460 K (Å²) | 550 K (Å²) | 640 K (Å²) |
| --- | --- | --- | --- |
| 0.1 | 3.154 | 3.566 | 4.136 |
| 0.2 | 7.418 | 8.560 | 10.051 |
| 0.3 | 12.038 | 13.989 | 16.491 |
| 0.5 | 21.631 | 25.252 | 29.969 |
| 0.8 | 36.386 | 42.714 | 50.969 |
| 1.3 | 61.843 | 72.874 | 86.958 |
| 2.2 | 109.563 | 130.245 | 154.099 |
| 3.6 | 184.448 | 222.128 | 261.952 |
| 6.0 | 313.516 | 377.649 | 443.749 |
| 9.0 | 475.388 | 567.692 | 661.708 |
| 12.0 | 644.065 | 751.669 | 878.205 |
| 15.0 | 813.935 | 934.814 | 1103.799 |
| 18.0 | 981.873 | 1112.849 | 1314.599 |
| 21.0 | 1144.601 | 1267.256 | 1523.694 |
| 24.0 | 1301.784 | 1395.705 | 1705.169 |

The Nernst–Einstein conductivity is σ = n q² D / kT, which takes the ions to move independently. The second conductivity uses the displacement of all the ions together over 5 ps, which includes their correlations but is noisier, and counts hops that are later undone. Where under two ions went beyond 6 Å, the motion may be only local, and both are upper limits.

| T (K) | Hops | Ions beyond 2 Å | Beyond 6 Å | Other atoms moved (%) | D (cm²/s) | Principal values of D (cm²/s) | σ, independent (S/cm) | σ, together (S/cm) |
| --- | --- | --- | --- | --- | --- | --- | --- | --- |
| 460 | 8015 | 308 | 291 | 0 | 9.21e-4 ± 4.29e-5 | 1.56e-3, 9.57e-4, 2.46e-4 | 2.21e2 | 4.32e3 ± 1.67e3 |
| 550 | 8183 | 320 | 303 | 0 | 9.55e-4 ± 4.22e-5 | 1.55e-3, 1.09e-3, 2.26e-4 | 1.89e2 | 5.46e3 ± 1.43e3 |
| 640 | 8262 | 322 | 303 | 0 | 1.18e-3 ± 5.66e-5 | 2.03e-3, 1.28e-3, 2.31e-4 | 1.96e2 | 4.29e3 ± 1.03e3 |

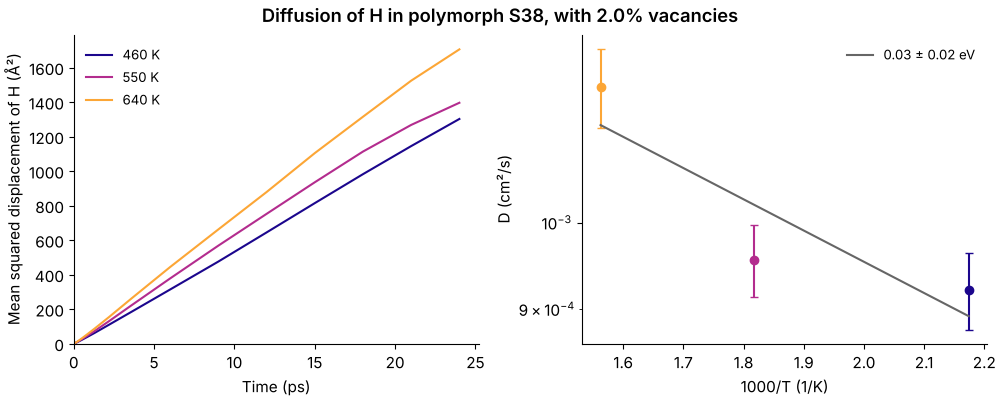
The mean squared displacement of H in polymorph S38 with 2.0% of its sites empty, and its diffusion coefficient against inverse temperature in the runs with a resolved D and an intact framework, with the fitted line.

At 640 K the slope is 70.77 Å²/ps, so D = 70.77/6 Å²/ps = 1.18 × 10⁻³ cm²/s. There n = 345/6020 Å³ = 5.73 × 10²² cm⁻³, q = e and kT = 0.0552 eV. So σ = 5.73 × 10²² × 1.602 × 10⁻¹⁹ × 1.18 × 10⁻³ / 0.0552 = 1.96 × 10² S/cm.

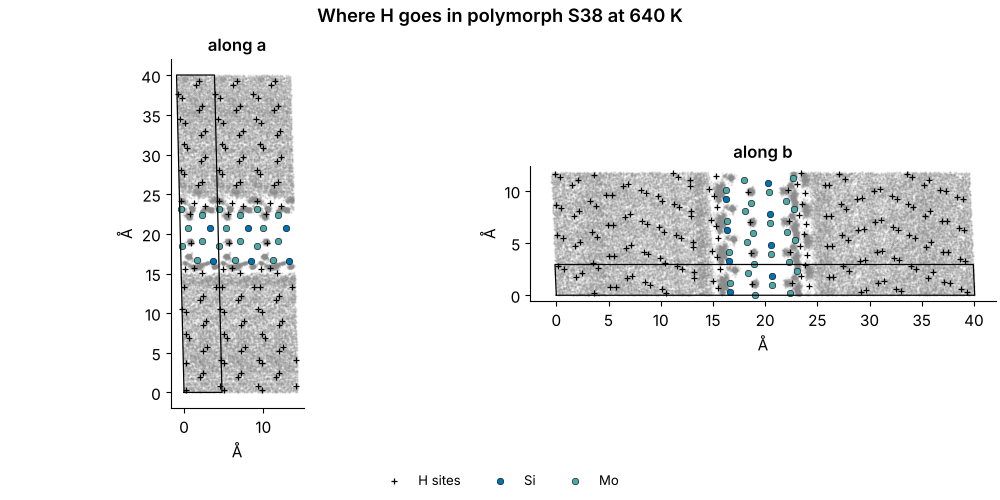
The positions that H took in polymorph S38 at 640 K (small dots), from 40 frames folded into one cell and repeated. Crosses are its sites at rest, and circles the other atoms.

A line through ln D against 1/kT, for the 3 runs that count and have two ions beyond 6 Å, gives D = 2.0 × 10⁻³ cm²/s × exp(−0.033 eV / kT), with χ² = 3.7 for each degree of freedom. The line's errors come from those of its points, enlarged if they scatter by more.

With 7 vacancies on 352 H sites (2.0%), H has a D of 1.2 × 10⁻³ cm²/s at 640 K, which by Nernst and Einstein would, if all that move were ions, be a conductivity of 2.0 × 10² S/cm. From the runs at 460, 550 and 640 K the activation energy is 0.03 ± 0.02 eV. That error takes the ions as independent, and so is too small where few vacancies make all the hops. The runs span too little to carry that line further. The number of vacancies was chosen and not calculated, and an undoped crystal would usually have far fewer and conduct less.

That activation energy is well below the least barrier to crossing, 0.34 eV, so at these temperatures the motion is not simply a vacancy's over the bands found at 0 K.

The potential refused 2 configurations in the runs with vacancies, and what depended on them is left out.

The bands of polymorph S38 start from the undistorted cell, and in molecular dynamics at 300 K the atoms leave this cell's arrangement (mean order 0.13), and 288 of 416 move over 2 Å once the run has settled.

36 of H's 44 sites are in H₂ molecules (0.74 Å long, with no other atom within 2.5 Å at rest), and the motion may be mostly theirs; a neutral molecule adds to D but carries no charge, so σ, which gives every H its nominal charge, isn't shown to be a conductivity.

## Field gradients at the nuclei of SiMo3H22, polymorph S38

A nucleus with a spin above 1/2 isn't spherical, so its energy depends on its direction in the gradient of the electric field at its site. That gradient is a traceless tensor, zero at a cubic site, and comes mostly from the atom's own p and d electrons close to the nucleus. It is therefore a sensitive mark of how a site is bonded. Its principal values are ordered so that |Vxx| ≤ |Vyy| ≤ |Vzz|, and it is described by Vzz and the asymmetry η = |Vxx − Vyy|/|Vzz|. The sign of Vzz means little where η is near 1.

VASP finds the tensor from the all-electron density that the PAW method rebuilds inside each atom. The structures are held as they were relaxed in r²SCAN+rVV10, and the dispersion term, which hardly touches the density, is left out here. Each run is made in r²SCAN and again in LAK, a meta-GGA of another design, and the difference is the error bar. Each functional has its own zero of total energy, so the two energies can't be compared. The bar shows how far a value hangs on the functional, and leaves out the error of the structure, vibrations and spin–orbit coupling. Like atoms' values are averaged. A gradient under 0.005×10²¹ V/m² is within the numerical noise, and gets no η or coupling.

The coupling C_Q = eQVzz/h sets the levels of H = h C_Q [3Iz² − I(I + 1) + η(Ix² − Iy²)]/(4I(2I − 1)), whose transitions in no magnetic field are the lines of quadrupole resonance. Nuclear constants, which are inputs: ²H, spin 1, Q = 2.858 mb; ⁹⁵Mo, spin 5/2, Q = -22 mb. The usual NMR nuclei of Si have no quadrupole moment, so their gradients split no NMR line.

Polymorph S38 has the space group P1 and 52 atoms in its cell. Taken as metals: SiMo3H22, SiMo3.

For reference, H2 and SiMo3 are relaxed in the same way and put through the same calculation. They made up the lowest mixture of competing phases at 0 K in the learned potential of the structure search. DFT may favour another mixture, so a sample that split could hold other phases, with other spectra.

### SiMo3H22, polymorph S38

Within 0.02 Å its space group is P1, and its cell of 52 atoms has these vectors in Å, which fix x, y and z: a₁ = (3.1139, -0.0001, 0.0005); a₂ = (-1.5569, 4.8034, -0.0051); a₃ = (-1.5072, -0.8178, 37.8481). Each atom's number in VASP's tables for this cell (a supercell has its own), its site and its fractional coordinates are:

```
  1 H1    0.59338 0.62423 0.66681
  2 H2    0.72775 0.06183 0.32597
  3 H3    0.13098 0.59806 0.72554
  4 H4    0.85687 0.54447 0.30574
  5 H5    0.73647 0.63385 0.90279
  6 H6    0.26259 0.62703 0.14400
  7 H7    0.98118 0.37277 0.60343
  8 H8    0.57440 0.91630 0.32682
  9 H9    0.93974 0.18000 0.84986
 10 H10   0.62942 0.08457 0.18638
 11 H11   0.18741 0.49194 0.96810
 12 H12   0.31801 0.04014 0.61042
 13 H13   0.95900 0.49835 0.29034
 14 H14   0.40201 0.24062 0.76726
 15 H15   0.42787 0.55169 0.21500
 16 H16   0.86083 0.07031 0.86317
 17 H17   0.55229 0.16640 0.17268
 18 H18   0.43899 0.15114 0.78181
 19 H19   0.34503 0.64250 0.22674
 20 H20   0.56254 0.55424 0.88939
 21 H21   0.26106 0.51830 0.13059
 22 H22   0.10657 0.57134 0.98156
 23 H23   0.61471 0.65082 0.59219
 24 H24   0.86976 0.35761 0.38860
 25 H25   0.60190 0.49584 0.65742
 26 H26   0.24336 0.11043 0.38245
 27 H27   0.38482 0.00869 0.94230
 28 H28   0.72951 0.51611 0.06365
 29 H29   0.17486 0.70464 0.74003
 30 H30   0.38220 0.30519 0.46832
 31 H31   0.12187 0.70065 0.82363
 32 H32   0.05891 0.06230 0.09245
 33 H33   0.93196 0.05399 0.00695
 34 H34   0.40726 0.25972 0.56769
 35 H35   0.45044 0.53685 0.37014
 36 H36   0.95192 0.13669 0.68652
 37 H37   0.06835 0.01447 0.26380
 38 H38   0.20169 0.61518 0.81089
 39 H39   0.89402 0.98777 0.10546
 40 H40   0.79410 0.07369 0.70058
 41 H41   0.21122 0.11082 0.25113
 42 H42   0.41822 0.11561 0.92846
 43 H43   0.58484 0.42701 0.04928
 44 H44   0.84827 0.94984 0.02083
 45 Si1   0.12927 0.85427 0.41180
 46 Si2   0.64693 0.78489 0.52000
 47 Mo1   0.79854 0.02895 0.58162
 48 Mo2   0.02317 0.58069 0.47523
 49 Mo3   0.06510 0.58041 0.56238
 50 Mo4   0.41631 0.42769 0.41245
 51 Mo5   0.35348 0.19910 0.51882
 52 Mo6   0.74241 0.03438 0.45928
```

| Site | Atoms in the cell | Neighbours (within 1.2 times either atom's nearest, as they are or scaled by covalent radii, with no atom but hydrogen between; a cation among anions lists only those) |
| --- | --- | --- |
| H1 | 1 | 1 H at 0.74 Å |
| H2 | 1 | 1 H at 0.74 Å |
| H3 | 1 | 1 H at 0.74 Å |
| H4 | 1 | 1 H at 0.74 Å |
| H5 | 1 | 1 H at 0.74 Å |
| H6 | 1 | 1 H at 0.74 Å |
| H7 | 1 | 2 Mo at 1.83–1.87 Å; 6 H at 2.10–2.25 Å |
| H8 | 1 | 1 H at 0.74 Å |
| H9 | 1 | 1 H at 0.74 Å |
| H10 | 1 | 1 H at 0.74 Å |
| H11 | 1 | 1 H at 0.74 Å |
| H12 | 1 | 2 Mo at 1.90 Å; 3 H at 1.95–2.25 Å |
| H13 | 1 | 1 H at 0.74 Å |
| H14 | 1 | 1 H at 0.74 Å |
| H15 | 1 | 1 H at 0.74 Å |
| H16 | 1 | 1 H at 0.74 Å |
| H17 | 1 | 1 H at 0.74 Å |
| H18 | 1 | 1 H at 0.74 Å |
| H19 | 1 | 1 H at 0.74 Å |
| H20 | 1 | 1 H at 0.74 Å |
| H21 | 1 | 1 H at 0.74 Å |
| H22 | 1 | 1 H at 0.74 Å |
| H23 | 1 | 3 Mo at 1.87–1.95 Å; 3 H at 2.08–2.10 Å; 1 Si at 2.82 Å |
| H24 | 1 | 2 Mo at 1.83 Å; 4 H at 1.92–1.97 Å |
| H25 | 1 | 1 H at 0.74 Å |
| H26 | 1 | 1 Si at 1.68 Å; 1 Mo at 1.88 Å; 2 H at 1.97 Å |
| H27 | 1 | 1 H at 0.74 Å |
| H28 | 1 | 1 H at 0.74 Å |
| H29 | 1 | 1 H at 0.74 Å |
| H30 | 1 | 6 Mo at 1.99–2.21 Å |
| H31 | 1 | 1 H at 0.74 Å |
| H32 | 1 | 1 H at 0.74 Å |
| H33 | 1 | 1 H at 0.74 Å |
| H34 | 1 | 5 Mo at 1.87–2.20 Å; 4 H at 1.95–2.13 Å |
| H35 | 1 | 1 Mo at 1.70 Å; 2 H at 1.92 Å |
| H36 | 1 | 1 H at 0.74 Å |
| H37 | 1 | 1 H at 0.74 Å |
| H38 | 1 | 1 H at 0.74 Å |
| H39 | 1 | 1 H at 0.74 Å |
| H40 | 1 | 1 H at 0.74 Å |
| H41 | 1 | 1 H at 0.74 Å |
| H42 | 1 | 1 H at 0.74 Å |
| H43 | 1 | 1 H at 0.74 Å |
| H44 | 1 | 1 H at 0.74 Å |
| Si1 | 1 | 1 H at 1.68 Å |
| Si2 | 1 | 1 H at 2.82 Å |
| Mo1 | 1 | 6 H at 1.83–1.99 Å |
| Mo2 | 1 | 2 H at 2.06 Å |
| Mo3 | 1 | 5 H at 1.87–2.20 Å |
| Mo4 | 1 | 5 H at 1.70–2.21 Å |
| Mo5 | 1 | 2 H at 1.87–1.99 Å |
| Mo6 | 1 | 2 H at 2.05 Å |

The main run is in r²SCAN, on a 14×9×1 mesh of k-points. Its settings, its last cycles and its gradients are:

```
ENCUT = 600
LASPH = True
EDIFF = 1.0399999999999999e-05
ISMEAR = 0
SIGMA = 0.1
METAGGA = R2SCAN
LEFG = True

       N       E                     dE             d eps       ncg     rms          rms(c)
DAV:  21    -0.330054844296E+03    0.44793E-04   -0.56774E-04 14656   0.781E-02    0.108E-02
DAV:  22    -0.330054880333E+03   -0.36037E-04   -0.48445E-04 14120   0.414E-02    0.157E-02
DAV:  23    -0.330054880890E+03   -0.55711E-06   -0.13941E-05 14792   0.120E-02
   1 F= -.33005488E+03 E0= -.33004287E+03  d E =-.240176E-01

Electric field gradients (V/A^2)
---------------------------------------------------------------------
 ion       V_xx      V_yy      V_zz      V_xy      V_xz      V_yz
---------------------------------------------------------------------
   1     -10.980    16.044    -5.063   -12.661    -7.406    18.607
   2     -10.450    26.249   -15.798    15.259    -0.717    -1.934
   3     -15.883     5.790    10.093    -2.248    -2.490    23.893
   4      -1.248   -12.201    13.449    -7.521   -20.900    10.612
   5      -2.360    -4.034     6.394    12.903    17.600    16.378
   6     -13.137     6.774     6.363    -8.252    -8.199    22.688
   7      -6.407     6.317     0.090     0.003    -0.024    -0.679
   8     -10.512    26.390   -15.878    15.232    -0.806    -2.049
   9     -15.358     9.182     6.176     4.519    -4.207   -23.739
  10      -5.626    -1.834     7.460   -12.261    15.695   -18.278
  11      -2.476    -4.092     6.568   -12.804   -17.590    16.392
  12       6.826    -5.891    -0.935     0.005     0.001    -0.147
  13      -1.237   -12.236    13.472    -7.448   -20.880    10.483
  14     -11.418     0.919    10.499    -8.989    11.183   -21.195
  15      -0.958    -0.147     1.105   -15.561   -16.175    16.481
  16     -15.345     9.184     6.161     4.459    -4.185   -23.723
  17      -5.622    -1.825     7.447   -12.273    15.717   -18.239
  18     -11.428     0.942    10.486    -9.001    11.196   -21.247
  19      -0.957    -0.209     1.165   -15.523   -16.200    16.484
  20      -2.354    -4.025     6.379    12.913    17.608    16.383
  21     -13.141     6.744     6.397    -8.306    -8.215    22.682
  22      -2.488    -4.105     6.593   -12.791   -17.601    16.405
  23       0.709     2.296    -3.005     0.000     0.003     0.408
  24       8.806    -5.999    -2.806     0.001    -0.001     2.205
  25     -11.023    16.090    -5.067   -12.618    -7.393    18.657
  26      -6.089     5.578     0.511     0.001     0.010     0.120
  27     -15.986     7.972     8.014    -1.877     1.890   -24.090
  28      -8.795    -0.973     9.768    10.582    13.773    19.735
  29     -15.911     5.754    10.157    -2.201    -2.427    23.943
  30       0.022    -0.074     0.052     0.008     0.001     0.520
  31      -2.117    -2.103     4.220   -14.001   -16.882    16.783
  32      -0.951    -4.182     5.133    13.471   -17.995   -15.822
  33     -14.875     6.789     8.086     5.380    -5.517   -23.517
  34      -0.412    -2.389     2.801     0.001     0.000    -0.556
  35      -4.727    -3.807     8.534     0.002    -0.010    -4.717
  36      -1.170    -7.474     8.644    11.305   -19.171   -14.488
  37      -7.490     3.514     3.976    12.951   -13.188   -19.802
  38      -2.120    -2.071     4.191   -14.029   -16.897    16.767
  39      -0.945    -4.228     5.173    13.439   -17.979   -15.828
  40      -1.155    -7.446     8.601    11.315   -19.153   -14.432
  41      -7.506     3.443     4.063    12.964   -13.223   -19.847
  42     -15.977     7.982     7.994    -1.939     1.921   -24.077
  43      -8.790    -0.968     9.758    10.589    13.776    19.693
  44     -14.893     6.782     8.111     5.335    -5.489   -23.554
  45      -0.020   -17.598    17.618     0.019     0.068   -10.138
  46       0.009    10.836   -10.845     0.003     0.009     4.254
  47      -7.838  -116.636   124.473    -0.052    -0.131   -53.624
  48      17.537   -78.307    60.770    -0.091     0.026     5.295
  49     -14.938   -53.162    68.100    -0.030     0.032    -3.776
  50     -14.943    91.762   -76.819     0.008     0.139    38.064
  51      -0.079    63.671   -63.592    -0.031    -0.014    -7.293
  52      38.732   -56.310    17.578    -0.023     0.099    -9.602
```

For an error bar it is repeated in LAK, on a 14×9×1 mesh of k-points. Its settings, its last cycles and its gradients are:

```
ENCUT = 600
LASPH = True
EDIFF = 1.0399999999999999e-05
ISMEAR = 0
SIGMA = 0.1
METAGGA = LAK
LEFG = True

       N       E                     dE             d eps       ncg     rms          rms(c)
DAV:  22    -0.720545668553E+02   -0.27549E-04   -0.85095E-04 14080   0.747E-02    0.141E-02
DAV:  23    -0.720545886116E+02   -0.21756E-04   -0.23719E-04 14568   0.316E-02    0.172E-02
DAV:  24    -0.720545956582E+02   -0.70466E-05   -0.45411E-06 11904   0.887E-03
   1 F= -.72054596E+02 E0= -.72043402E+02  d E =-.223879E-01

Electric field gradients (V/A^2)
---------------------------------------------------------------------
 ion       V_xx      V_yy      V_zz      V_xy      V_xz      V_yz
---------------------------------------------------------------------
   1     -11.096    16.193    -5.097   -12.801    -7.494    18.788
   2     -10.564    26.520   -15.956    15.443    -0.735    -1.925
   3     -16.081     5.838    10.243    -2.275    -2.518    24.174
   4      -1.271   -12.367    13.638    -7.605   -21.148    10.730
   5      -2.392    -4.078     6.470    13.056    17.821    16.576
   6     -13.289     6.847     6.443    -8.343    -8.285    22.937
   7      -6.695     6.625     0.070     0.003    -0.020    -0.701
   8     -10.621    26.647   -16.027    15.406    -0.826    -2.070
   9     -15.547     9.291     6.256     4.572    -4.254   -24.023
  10      -5.686    -1.860     7.546   -12.398    15.869   -18.475
  11      -2.504    -4.132     6.636   -12.956   -17.797    16.577
  12       7.159    -6.136    -1.023     0.012     0.003    -0.145
  13      -1.255   -12.384    13.639    -7.534   -21.143    10.606
  14     -11.555     0.943    10.612    -9.096    11.308   -21.449
  15      -0.975    -0.156     1.131   -15.743   -16.369    16.668
  16     -15.537     9.286     6.251     4.511    -4.234   -24.007
  17      -5.686    -1.839     7.525   -12.415    15.893   -18.455
  18     -11.567     0.960    10.606    -9.106    11.330   -21.495
  19      -0.968    -0.207     1.174   -15.694   -16.391    16.668
  20      -2.383    -4.067     6.450    13.069    17.826    16.577
  21     -13.291     6.811     6.480    -8.397    -8.311    22.939
  22      -2.517    -4.142     6.659   -12.941   -17.811    16.593
  23       0.792     2.262    -3.055    -0.004     0.003     0.419
  24       9.157    -6.312    -2.845    -0.004    -0.000     2.364
  25     -11.140    16.266    -5.126   -12.750    -7.467    18.850
  26      -6.280     5.712     0.568    -0.004     0.009     0.491
  27     -16.186     8.057     8.129    -1.899     1.914   -24.376
  28      -8.896    -0.983     9.879    10.696    13.923    19.952
  29     -16.106     5.821    10.285    -2.230    -2.456    24.229
  30      -0.024    -0.035     0.059     0.007     0.001     0.581
  31      -2.140    -2.126     4.266   -14.167   -17.090    16.983
  32      -0.971    -4.230     5.201    13.624   -18.196   -15.995
  33     -15.050     6.857     8.193     5.439    -5.581   -23.786
  34      -0.431    -2.504     2.935    -0.002    -0.000    -0.545
  35      -4.800    -3.870     8.669     0.006    -0.015    -4.819
  36      -1.194    -7.566     8.760    11.432   -19.388   -14.648
  37      -7.580     3.558     4.022    13.100   -13.342   -20.035
  38      -2.150    -2.094     4.244   -14.198   -17.101    16.963
  39      -0.955    -4.271     5.227    13.585   -18.182   -16.004
  40      -1.168    -7.530     8.698    11.452   -19.376   -14.599
  41      -7.594     3.474     4.119    13.114   -13.402   -20.087
  42     -16.173     8.071     8.103    -1.962     1.945   -24.362
  43      -8.890    -0.968     9.858    10.711    13.924    19.923
  44     -15.067     6.852     8.215     5.394    -5.551   -23.823
  45       0.069   -18.241    18.172     0.018     0.070    -9.099
  46       0.469    10.967   -11.435     0.006     0.009     4.252
  47     -10.898  -114.647   125.545    -0.091    -0.131   -51.557
  48      17.088   -74.705    57.616    -0.082     0.037     5.136
  49     -18.795   -49.083    67.878    -0.009     0.056     0.042
  50     -19.925    86.161   -66.237    -0.006     0.128    35.989
  51      -0.978    61.677   -60.698    -0.063    -0.012    -5.736
  52      39.430   -57.690    18.260    -0.074     0.106    -7.557
```

At Mo1, atom 47 of the table, the tensor's principal values are -7.84, -128.02 and 135.86 V/Å². As 1 V/Å² is 10²⁰ V/m², Vzz = 13.586×10²¹ V/m², and η = |-0.784 − (-12.802)|/13.586 = 0.88. Its coupling is C_Q = eQVzz/h = 0.02418 × (-22) × (13.586) = -7.227 MHz.

| Site | Atoms | Vzz (10²¹ V/m²) | η |
| --- | --- | --- | --- |
| H1 | 1 | +3.190 ± 0.032 | 0.00 ± <0.01 |
| H2 | 1 | +3.185 ± 0.034 | 0.00 ± <0.01 |
| H3 | 1 | +3.217 ± 0.039 | 0.00 ± <0.01 |
| H4 | 1 | +3.208 ± 0.039 | 0.00 ± <0.01 |
| H5 | 1 | +3.216 ± 0.039 | 0.00 ± <0.01 |
| H6 | 1 | +3.224 ± 0.036 | 0.00 ± <0.01 |
| H7 | 1 | -0.641 ± 0.029 | 0.99 ± <0.01 |
| H8 | 1 | +3.197 ± 0.033 | 0.00 ± <0.01 |
| H9 | 1 | +3.227 ± 0.039 | 0.00 ± <0.01 |
| H10 | 1 | +3.217 ± 0.035 | 0.00 ± <0.01 |
| H11 | 1 | +3.215 ± 0.037 | 0.00 ± <0.01 |
| H12 | 1 | +0.683 ± 0.033 | 0.73 ± 0.01 |
| H13 | 1 | +3.199 ± 0.039 | 0.00 ± <0.01 |
| H14 | 1 | +3.216 ± 0.038 | 0.00 ± <0.01 |
| H15 | 1 | +3.218 ± 0.038 | 0.00 ± <0.01 |
| H16 | 1 | +3.223 ± 0.039 | 0.00 ± <0.01 |
| H17 | 1 | +3.216 ± 0.037 | 0.00 ± <0.01 |
| H18 | 1 | +3.222 ± 0.038 | 0.00 ± <0.01 |
| H19 | 1 | +3.217 ± 0.036 | 0.00 ± <0.01 |
| H20 | 1 | +3.217 ± 0.039 | 0.00 ± <0.01 |
| H21 | 1 | +3.226 ± 0.037 | 0.00 ± <0.01 |
| H22 | 1 | +3.216 ± 0.037 | 0.00 ± <0.01 |
| H23 | 1 | -0.304 ± 0.005 | 0.53 ± 0.05 |
| H24 | 1 | +0.881 ± 0.035 | 0.62 ± 0.02 |
| H25 | 1 | +3.194 ± 0.033 | 0.00 ± <0.01 |
| H26 | 1 | -0.609 ± 0.019 | 0.83 ± <0.01 |
| H27 | 1 | +3.223 ± 0.039 | 0.00 ± <0.01 |
| H28 | 1 | +3.221 ± 0.035 | 0.00 ± <0.01 |
| H29 | 1 | +3.222 ± 0.039 | 0.00 ± <0.01 |
| H30 | 1 | -0.053 ± 0.006 | 0.92 ± <0.01 |
| H31 | 1 | +3.217 ± 0.039 | 0.00 ± <0.01 |
| H32 | 1 | +3.221 ± 0.036 | 0.01 ± <0.01 |
| H33 | 1 | +3.222 ± 0.037 | 0.00 ± <0.01 |
| H34 | 1 | +0.286 ± 0.013 | 0.71 ± <0.01 |
| H35 | 1 | +1.013 ± 0.018 | 0.07 ± <0.01 |
| H36 | 1 | +3.207 ± 0.036 | 0.00 ± <0.01 |
| H37 | 1 | +3.216 ± 0.038 | 0.00 ± <0.01 |
| H38 | 1 | +3.218 ± 0.038 | 0.01 ± <0.01 |
| H39 | 1 | +3.219 ± 0.036 | 0.00 ± <0.01 |
| H40 | 1 | +3.201 ± 0.037 | 0.00 ± <0.01 |
| H41 | 1 | +3.223 ± 0.040 | 0.00 ± <0.01 |
| H42 | 1 | +3.222 ± 0.039 | 0.00 ± <0.01 |
| H43 | 1 | +3.217 ± 0.036 | 0.01 ± <0.01 |
| H44 | 1 | +3.225 ± 0.037 | 0.00 ± <0.01 |
| Si1 | 1 | +2.033 ± 0.006 | 1.00 ± <0.01 |
| Si2 | 1 | -1.165 ± 0.057 | 1.00 ± 0.08 |
| Mo1 | 1 | +13.586 ± 0.028 | 0.88 ± 0.04 |
| Mo2 | 1 | -7.851 ± 0.360 | 0.55 ± 0.01 |
| Mo3 | 1 | +6.822 ± 0.034 | 0.56 ± 0.12 |
| Mo4 | 1 | +9.996 ± 0.573 | 0.70 ± 0.12 |
| Mo5 | 1 | +6.409 ± 0.214 | 1.00 ± 0.03 |
| Mo6 | 1 | -5.754 ± 0.090 | 0.35 ± <0.01 |

| Site | Nucleus | C_Q (MHz) | Lines with no applied or hyperfine field (MHz) |
| --- | --- | --- | --- |
| H1 | ²H | +0.220 ± 0.002 | 0.165, 0.166 |
| H2 | ²H | +0.220 ± 0.002 | 0.165, 0.165 |
| H3 | ²H | +0.222 ± 0.003 | 0.167, 0.167 |
| H4 | ²H | +0.222 ± 0.003 | 0.166, 0.166 |
| H5 | ²H | +0.222 ± 0.003 | 0.166, 0.167 |
| H6 | ²H | +0.223 ± 0.002 | 0.167, 0.167 |
| H7 | ²H | -0.044 ± 0.002 | 0.022, 0.044 |
| H8 | ²H | +0.221 ± 0.002 | 0.165, 0.166 |
| H9 | ²H | +0.223 ± 0.003 | 0.167, 0.167 |
| H10 | ²H | +0.222 ± 0.002 | 0.167, 0.167 |
| H11 | ²H | +0.222 ± 0.003 | 0.166, 0.167 |
| H12 | ²H | +0.047 ± 0.002 | 0.027, 0.044 |
| H13 | ²H | +0.221 ± 0.003 | 0.166, 0.166 |
| H14 | ²H | +0.222 ± 0.003 | 0.166, 0.167 |
| H15 | ²H | +0.222 ± 0.003 | 0.167, 0.167 |
| H16 | ²H | +0.223 ± 0.003 | 0.167, 0.167 |
| H17 | ²H | +0.222 ± 0.003 | 0.166, 0.167 |
| H18 | ²H | +0.223 ± 0.003 | 0.167, 0.167 |
| H19 | ²H | +0.222 ± 0.003 | 0.167, 0.167 |
| H20 | ²H | +0.222 ± 0.003 | 0.166, 0.167 |
| H21 | ²H | +0.223 ± 0.003 | 0.167, 0.167 |
| H22 | ²H | +0.222 ± 0.003 | 0.166, 0.167 |
| H23 | ²H | -0.021 ± <0.001 | 0.013, 0.019 |
| H24 | ²H | +0.061 ± 0.002 | 0.036, 0.055 |
| H25 | ²H | +0.221 ± 0.002 | 0.165, 0.166 |
| H26 | ²H | -0.042 ± 0.001 | 0.023, 0.040 |
| H27 | ²H | +0.223 ± 0.003 | 0.167, 0.167 |
| H28 | ²H | +0.223 ± 0.002 | 0.167, 0.167 |
| H29 | ²H | +0.223 ± 0.003 | 0.167, 0.167 |
| H30 | ²H | -0.004 ± <0.001 | 0.002, 0.004 |
| H31 | ²H | +0.222 ± 0.003 | 0.167, 0.167 |
| H32 | ²H | +0.223 ± 0.002 | 0.167, 0.167 |
| H33 | ²H | +0.223 ± 0.003 | 0.167, 0.167 |
| H34 | ²H | +0.020 ± 0.001 | 0.011, 0.018 |
| H35 | ²H | +0.070 ± 0.001 | 0.051, 0.054 |
| H36 | ²H | +0.222 ± 0.003 | 0.166, 0.166 |
| H37 | ²H | +0.222 ± 0.003 | 0.167, 0.167 |
| H38 | ²H | +0.222 ± 0.003 | 0.166, 0.167 |
| H39 | ²H | +0.222 ± 0.002 | 0.167, 0.167 |
| H40 | ²H | +0.221 ± 0.003 | 0.166, 0.166 |
| H41 | ²H | +0.223 ± 0.003 | 0.167, 0.167 |
| H42 | ²H | +0.223 ± 0.003 | 0.167, 0.167 |
| H43 | ²H | +0.222 ± 0.003 | 0.166, 0.167 |
| H44 | ²H | +0.223 ± 0.003 | 0.167, 0.167 |
| Mo1 | ⁹⁵Mo | -7.23 ± 0.02 | 1.77, 1.95 |
| Mo2 | ⁹⁵Mo | +4.18 ± 0.19 | 0.81, 1.19 |
| Mo3 | ⁹⁵Mo | -3.63 ± 0.02 | 0.71, 1.03 |
| Mo4 | ⁹⁵Mo | -5.32 ± 0.30 | 1.14, 1.48 |
| Mo5 | ⁹⁵Mo | -3.41 ± 0.11 | 0.90, 0.90 |
| Mo6 | ⁹⁵Mo | +3.06 ± 0.05 | 0.52, 0.90 |

### H2, a competing phase

Within 0.02 Å its space group is Cmce, and its cell of 4 atoms has these vectors in Å, which fix x, y and z: a₁ = (2.3225, -2.2579, 0.0000); a₂ = (2.3225, 2.2579, 0.0000); a₃ = (0.0000, 0.0000, 4.5739). Each atom's number in VASP's tables for this cell (a supercell has its own), its site and its fractional coordinates are:

```
  1 H1    0.44098 0.55902 0.05667
  2 H1    0.94098 0.05902 0.44333
  3 H1    0.05902 0.94098 0.55667
  4 H1    0.55902 0.44098 0.94333
```

| Site | Atoms in the cell | Neighbours (within 1.2 times either atom's nearest, as they are or scaled by covalent radii, with no atom but hydrogen between; a cation among anions lists only those) |
| --- | --- | --- |
| H1 | 4 | 1 H at 0.74 Å |

The main run is in r²SCAN, on a 7×7×5 mesh of k-points. Its settings, its last cycles and its gradients are:

```
ENCUT = 600
LASPH = True
EDIFF = 8e-07
ISMEAR = 0
SIGMA = 0.03
METAGGA = R2SCAN
LEFG = True

       N       E                     dE             d eps       ncg     rms          rms(c)
DAV:   4    -0.138054340073E+02    0.53833E-05   -0.43571E-06  1944   0.977E-03    0.374E-03
DAV:   5    -0.138054354492E+02   -0.14419E-05   -0.15493E-06  1672   0.704E-03    0.857E-04
DAV:   6    -0.138054358296E+02   -0.38043E-06   -0.93156E-08  2000   0.164E-03
   1 F= -.13805436E+02 E0= -.13805436E+02  d E =-.396841E-12

Electric field gradients (V/A^2)
---------------------------------------------------------------------
 ion       V_xx      V_yy      V_zz      V_xy      V_xz      V_yz
---------------------------------------------------------------------
   1     -16.149     8.740     7.408     0.000    -0.000    24.114
   2     -16.149     8.740     7.408     0.000     0.000   -24.114
   3     -16.149     8.740     7.408     0.000     0.000   -24.114
   4     -16.149     8.740     7.408    -0.000     0.000    24.114
```

For an error bar it is repeated in LAK, on a 7×7×5 mesh of k-points. Its settings, its last cycles and its gradients are:

```
ENCUT = 600
LASPH = True
EDIFF = 8e-07
ISMEAR = 0
SIGMA = 0.03
METAGGA = LAK
LEFG = True

       N       E                     dE             d eps       ncg     rms          rms(c)
DAV:   4    -0.139435819743E+02   -0.16205E-05   -0.24201E-05  1728   0.265E-02    0.624E-03
DAV:   5    -0.139435708421E+02    0.11132E-04   -0.88155E-06  1840   0.128E-02    0.144E-03
DAV:   6    -0.139435714384E+02   -0.59622E-06   -0.34225E-07  1816   0.260E-03
   1 F= -.13943571E+02 E0= -.13943571E+02  d E =-.927402E-24

Electric field gradients (V/A^2)
---------------------------------------------------------------------
 ion       V_xx      V_yy      V_zz      V_xy      V_xz      V_yz
---------------------------------------------------------------------
   1     -16.327     8.839     7.488     0.000     0.000    24.396
   2     -16.327     8.839     7.488     0.000    -0.000   -24.396
   3     -16.327     8.839     7.488     0.000    -0.000   -24.396
   4     -16.327     8.839     7.488     0.000     0.000    24.396
```

At H1, atom 1 of the table, the tensor's principal values are -16.05, -16.15 and 32.20 V/Å². As 1 V/Å² is 10²⁰ V/m², Vzz = 3.220×10²¹ V/m², and η = |-1.605 − (-1.615)|/3.220 = 0.00. Its coupling is C_Q = eQVzz/h = 0.02418 × (2.858) × (3.220) = 0.223 MHz.

| Site | Atoms | Vzz (10²¹ V/m²) | η |
| --- | --- | --- | --- |
| H1 | 4 | +3.220 ± 0.037 | 0.00 ± <0.01 |

| Site | Nucleus | C_Q (MHz) | Lines with no applied or hyperfine field (MHz) |
| --- | --- | --- | --- |
| H1 | ²H | +0.223 ± 0.003 | 0.167, 0.167 |

### SiMo3, a competing phase

Within 0.02 Å its space group is Pm-3n, and its cell of 8 atoms has these vectors in Å, which fix x, y and z: a₁ = (4.8720, 0.0000, 0.0000); a₂ = (0.0000, 4.8720, 0.0000); a₃ = (0.0000, 0.0000, 4.8720). Each atom's number in VASP's tables for this cell (a supercell has its own), its site and its fractional coordinates are:

```
  1 Si1   0.00000 0.00000 0.00000
  2 Si1   0.50000 0.50000 0.50000
  3 Mo1   0.50000 0.00000 0.75000
  4 Mo1   0.50000 0.00000 0.25000
  5 Mo1   0.00000 0.25000 0.50000
  6 Mo1   0.00000 0.75000 0.50000
  7 Mo1   0.25000 0.50000 0.00000
  8 Mo1   0.75000 0.50000 0.00000
```

| Site | Atoms in the cell | Neighbours (within 1.2 times either atom's nearest, as they are or scaled by covalent radii, with no atom but hydrogen between; a cation among anions lists only those) |
| --- | --- | --- |
| Si1 | 2 | 12 Mo at 2.72 Å |
| Mo1 | 6 | 2 Mo at 2.44 Å; 4 Si at 2.72 Å |

The main run is in r²SCAN, on a 9×9×9 mesh of k-points. Its settings, its last cycles and its gradients are:

```
ENCUT = 600
LASPH = True
EDIFF = 1.6e-06
ISMEAR = 0
SIGMA = 0.1
METAGGA = R2SCAN
LEFG = True

       N       E                     dE             d eps       ncg     rms          rms(c)
DAV:   5    -0.181392583247E+03   -0.24541E-04   -0.25481E-04  5240   0.645E-02    0.302E-02
DAV:   6    -0.181392599218E+03   -0.15971E-04   -0.58771E-05  5560   0.413E-02    0.137E-02
DAV:   7    -0.181392599471E+03   -0.25276E-06   -0.12233E-05  3712   0.134E-02
   1 F= -.18139260E+03 E0= -.18138524E+03  d E =-.147093E-01

Electric field gradients (V/A^2)
---------------------------------------------------------------------
 ion       V_xx      V_yy      V_zz      V_xy      V_xz      V_yz
---------------------------------------------------------------------
   1      -0.000     0.000    -0.000     0.000     0.000     0.000
   2      -0.000    -0.000    -0.000     0.000     0.000     0.000
   3     -26.375   -26.375    52.750    -0.000     0.000    -0.000
   4     -26.375   -26.375    52.750    -0.000     0.000    -0.000
   5     -26.375    52.750   -26.375    -0.000    -0.000     0.000
   6     -26.375    52.750   -26.375    -0.000    -0.000     0.000
   7      52.750   -26.375   -26.375     0.000    -0.000     0.000
   8      52.750   -26.375   -26.375     0.000     0.000     0.000
```

For an error bar it is repeated in LAK, on a 9×9×9 mesh of k-points. Its settings, its last cycles and its gradients are:

```
ENCUT = 600
LASPH = True
EDIFF = 1.6e-06
ISMEAR = 0
SIGMA = 0.1
METAGGA = LAK
LEFG = True

       N       E                     dE             d eps       ncg     rms          rms(c)
DAV:   7     0.783928477909E+02   -0.11743E-04   -0.58579E-05  5584   0.415E-02    0.792E-03
DAV:   8     0.783928441230E+02   -0.36679E-05   -0.10380E-05  3960   0.156E-02    0.207E-03
DAV:   9     0.783928443658E+02    0.24278E-06   -0.25453E-06  3616   0.973E-03
   1 F= 0.78392844E+02 E0= 0.78401194E+02  d E =-.166990E-01

Electric field gradients (V/A^2)
---------------------------------------------------------------------
 ion       V_xx      V_yy      V_zz      V_xy      V_xz      V_yz
---------------------------------------------------------------------
   1       0.000     0.000     0.000     0.000     0.000     0.000
   2       0.000    -0.000    -0.000     0.000     0.000     0.000
   3     -27.939   -27.939    55.878    -0.000     0.000     0.000
   4     -27.939   -27.939    55.878    -0.000     0.000     0.000
   5     -27.939    55.878   -27.939    -0.000    -0.000     0.000
   6     -27.939    55.878   -27.939    -0.000    -0.000     0.000
   7      55.878   -27.939   -27.939     0.000     0.000     0.000
   8      55.878   -27.939   -27.939     0.000    -0.000     0.000
```

At Mo1, atom 3 of the table, the tensor's principal values are -26.37, -26.37 and 52.75 V/Å². As 1 V/Å² is 10²⁰ V/m², Vzz = 5.275×10²¹ V/m², and η = |-2.637 − (-2.637)|/5.275 = 0.00. Its coupling is C_Q = eQVzz/h = 0.02418 × (-22) × (5.275) = -2.806 MHz.

| Site | Atoms | Vzz (10²¹ V/m²) | η |
| --- | --- | --- | --- |
| Si1 | 2 | +0.000 ± <0.001 | none |
| Mo1 | 6 | +5.275 ± 0.313 | 0.00 ± <0.01 |

| Site | Nucleus | C_Q (MHz) | Lines with no applied or hyperfine field (MHz) |
| --- | --- | --- | --- |
| Mo1 | ⁹⁵Mo | -2.81 ± 0.17 | 0.42, 0.84 |

### Pictures

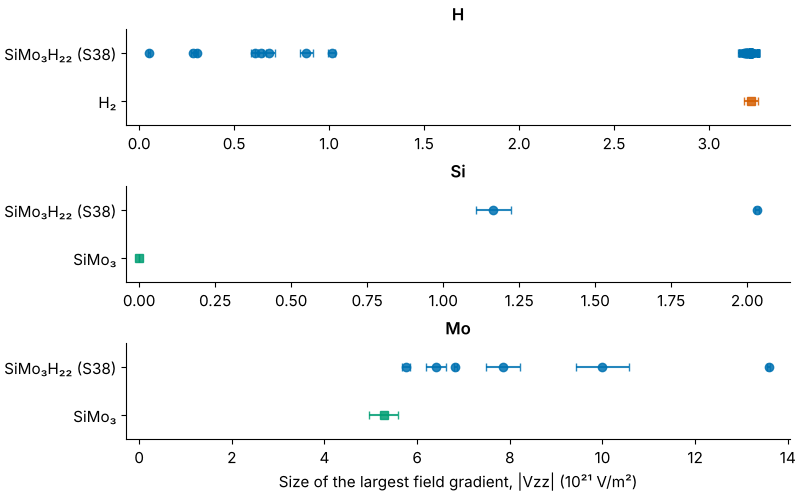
The size of the largest principal field gradient, |Vzz|, at each site of SiMo3H22 (S38), as circles, and of its competing phases, as squares, in VASP's r²SCAN. A bar is the change to LAK. Each element has its own scale.

### Wall times

Each is the whole time from the start to the converged result. Like runs can differ several times over from one machine to another.

```
VASP, r²SCAN, field gradients, SiMo3H22 (S38), 52 atoms, 600 eV, 14×9×1 k-points: 62.5 min on 16 virtual CPU cores (AMD EPYC)
VASP, LAK, field gradients, SiMo3H22 (S38), 52 atoms, 600 eV, 14×9×1 k-points: 58.6 min on 16 virtual CPU cores (AMD EPYC)
VASP, r²SCAN, field gradients, H2, 4 atoms, 600 eV, 7×7×5 k-points: 0.13 min on 16 virtual CPU cores (Intel(R) Xeon(R) Processor)
VASP, LAK, field gradients, H2, 4 atoms, 600 eV, 7×7×5 k-points: 0.68 min on 16 virtual CPU cores (AMD EPYC)
VASP, r²SCAN, field gradients, SiMo3, 8 atoms, 600 eV, 9×9×9 k-points: 0.62 min on 16 virtual CPU cores (AMD EPYC)
VASP, LAK, field gradients, SiMo3, 8 atoms, 600 eV, 9×9×9 k-points: 0.60 min on 16 virtual CPU cores (AMD EPYC)
```

Further known sources of error: the PAW files or their frozen cores.

## Core levels of SiMo3H22, polymorph S38

A core electron's binding energy has two parts: the depth of its level in the ground state, and the energy that the other electrons gain as they screen the hole. Only the first is calculated here. The second differs between sites and between crystals, by as much or more, so these aren't the shifts that a spectrum would show. The levels are from r²SCAN, at a cutoff of 500 eV, on the structure that r²SCAN+rVV10 relaxed, and are repeated in LAK, a meta-GGA of another design, for an error bar.

No hole is made. This crystal would need a supercell of 260 atoms, which wasn't run.

Polymorph S38 has the space group P1 and 52 atoms in its cell. Taken as metals: SiMo3H22, SiMo3.

For reference, H2 and SiMo3 are relaxed in the same way and put through the same calculation. They made up the lowest mixture of competing phases at 0 K in the learned potential of the structure search. DFT may favour another mixture, so a sample that split could hold other phases, with other spectra.

### SiMo3H22, polymorph S38

Within 0.02 Å its space group is P1, and its cell of 52 atoms has these vectors in Å, which fix x, y and z: a₁ = (3.1139, -0.0001, 0.0005); a₂ = (-1.5569, 4.8034, -0.0051); a₃ = (-1.5072, -0.8178, 37.8481). Each atom's number in VASP's tables for this cell (a supercell has its own), its site and its fractional coordinates are:

(This output is printed above, under “Field gradients at the nuclei of SiMo3H22, polymorph S38”.)

(This table is printed above, under “Field gradients at the nuclei of SiMo3H22, polymorph S38”.)

The ground state in r²SCAN, on a 11×7×1 mesh, where the Fermi level is at -0.1252 eV. Its core levels, by atom, are:

```
       N       E                     dE             d eps       ncg     rms          rms(c)
DAV:  24    -0.329810504498E+03   -0.18976E-05   -0.22947E-06  7049   0.685E-03
   1 F= -.32981050E+03 E0= -.32979825E+03  d E =-.245152E-01

the core state eigenenergies are
   1-
   2-
   3-
   4-
   5-
   6-
   7-
   8-
   9-
  10-
  11-
  12-
  13-
  14-
  15-
  16-
  17-
  18-
  19-
  20-
  21-
  22-
  23-
  24-
  25-
  26-
  27-
  28-
  29-
  30-
  31-
  32-
  33-
  34-
  35-
  36-
  37-
  38-
  39-
  40-
  41-
  42-
  43-
  44-
  45-  1s  -1807.8070  2s   -142.6342  2p    -98.2757
  46-  1s  -1806.9382  2s   -142.0253  2p    -97.6534
  47-  1s -19913.0978  2s  -2831.1144  2p  -2536.1421  3s   -489.3581  3p   -391.4063
       3d   -231.8077
  48-  1s -19912.9572  2s  -2830.9662  2p  -2535.9939  3s   -489.2216  3p   -391.2698
       3d   -231.6698
  49-  1s -19913.0698  2s  -2831.0823  2p  -2536.1096  3s   -489.3414  3p   -391.3896
       3d   -231.7896
  50-  1s -19913.1054  2s  -2831.1174  2p  -2536.1467  3s   -489.3337  3p   -391.3818
       3d   -231.7849
  51-  1s -19913.2097  2s  -2831.2142  2p  -2536.2430  3s   -489.4511  3p   -391.4992
       3d   -231.9004
  52-  1s -19912.7963  2s  -2830.8056  2p  -2535.8330  3s   -489.0675  3p   -391.1156
       3d   -231.5152
```

The ground state in LAK, on a 11×7×1 mesh, where the Fermi level is at 0.0156 eV. Its core levels, by atom, are:

```
       N       E                     dE             d eps       ncg     rms          rms(c)
DAV:  19    -0.718648431483E+02    0.75619E-05   -0.77982E-05  9492   0.255E-02
   1 F= -.71864843E+02 E0= -.71853183E+02  d E =-.233197E-01

the core state eigenenergies are
   1-
   2-
   3-
   4-
   5-
   6-
   7-
   8-
   9-
  10-
  11-
  12-
  13-
  14-
  15-
  16-
  17-
  18-
  19-
  20-
  21-
  22-
  23-
  24-
  25-
  26-
  27-
  28-
  29-
  30-
  31-
  32-
  33-
  34-
  35-
  36-
  37-
  38-
  39-
  40-
  41-
  42-
  43-
  44-
  45-  1s  -1810.6932  2s   -144.6981  2p    -99.9812
  46-  1s  -1809.8381  2s   -144.0879  2p    -99.3618
  47-  1s -19931.9937  2s  -2841.3426  2p  -2547.3562  3s   -493.8685  3p   -395.7883
       3d   -236.0010
  48-  1s -19931.8420  2s  -2841.1866  2p  -2547.1996  3s   -493.7249  3p   -395.6447
       3d   -235.8564
  49-  1s -19931.9665  2s  -2841.3115  2p  -2547.3243  3s   -493.8511  3p   -395.7709
       3d   -235.9825
  50-  1s -19932.0054  2s  -2841.3503  2p  -2547.3658  3s   -493.8483  3p   -395.7679
       3d   -235.9822
  51-  1s -19932.0893  2s  -2841.4277  2p  -2547.4418  3s   -493.9498  3p   -395.8695
       3d   -236.0821
  52-  1s -19931.6818  2s  -2841.0271  2p  -2547.0396  3s   -493.5720  3p   -395.4918
       3d   -235.7030
```

A level's depth is the Fermi level less its own energy:

| Site | Shell | Depth in r²SCAN (eV) | Depth in LAK (eV) |
| --- | --- | --- | --- |
| Si1 | 2p | 98.151 | 99.997 |
| Si2 | 2p | 97.528 | 99.377 |
| Mo1 | 3d | 231.683 | 236.017 |
| Mo2 | 3d | 231.545 | 235.872 |
| Mo3 | 3d | 231.664 | 235.998 |
| Mo4 | 3d | 231.660 | 235.998 |
| Mo5 | 3d | 231.775 | 236.098 |
| Mo6 | 3d | 231.390 | 235.719 |

### SiMo3, a competing phase

Within 0.02 Å its space group is Pm-3n, and its cell of 8 atoms has these vectors in Å, which fix x, y and z: a₁ = (4.8720, 0.0000, 0.0000); a₂ = (0.0000, 4.8720, 0.0000); a₃ = (0.0000, 0.0000, 4.8720). Each atom's number in VASP's tables for this cell (a supercell has its own), its site and its fractional coordinates are:

```
  1 Si1   0.00000 0.00000 0.00000
  2 Si1   0.50000 0.50000 0.50000
  3 Mo1   0.50000 0.00000 0.75000
  4 Mo1   0.50000 0.00000 0.25000
  5 Mo1   0.00000 0.25000 0.50000
  6 Mo1   0.00000 0.75000 0.50000
  7 Mo1   0.25000 0.50000 0.00000
  8 Mo1   0.75000 0.50000 0.00000
```

| Site | Atoms in the cell | Neighbours (within 1.2 times either atom's nearest, as they are or scaled by covalent radii, with no atom but hydrogen between; a cation among anions lists only those) |
| --- | --- | --- |
| Si1 | 2 | 12 Mo at 2.72 Å |
| Mo1 | 6 | 2 Mo at 2.44 Å; 4 Si at 2.72 Å |

The ground state in r²SCAN, on a 7×7×7 mesh, where the Fermi level is at 12.6740 eV. Its core levels, by atom, are:

```
       N       E                     dE             d eps       ncg     rms          rms(c)
DAV:  10    -0.181358229470E+03   -0.59346E-06   -0.57297E-06  1920   0.629E-03
   1 F= -.18135823E+03 E0= -.18134808E+03  d E =-.202905E-01

the core state eigenenergies are
   1-  1s  -1795.0495  2s   -129.7983  2p    -85.4432
   2-  1s  -1795.0495  2s   -129.7983  2p    -85.4432
   3-  1s -19900.2067  2s  -2818.2072  2p  -2523.2353  3s   -476.4687  3p   -378.5168
       3d   -218.9158
   4-  1s -19900.2067  2s  -2818.2072  2p  -2523.2353  3s   -476.4687  3p   -378.5168
       3d   -218.9158
   5-  1s -19900.2067  2s  -2818.2072  2p  -2523.2353  3s   -476.4687  3p   -378.5168
       3d   -218.9158
   6-  1s -19900.2067  2s  -2818.2072  2p  -2523.2353  3s   -476.4687  3p   -378.5168
       3d   -218.9158
   7-  1s -19900.2067  2s  -2818.2072  2p  -2523.2353  3s   -476.4687  3p   -378.5168
       3d   -218.9158
   8-  1s -19900.2067  2s  -2818.2072  2p  -2523.2353  3s   -476.4687  3p   -378.5168
       3d   -218.9158
```

The ground state in LAK, on a 7×7×7 mesh, where the Fermi level is at 12.8910 eV. Its core levels, by atom, are:

```
       N       E                     dE             d eps       ncg     rms          rms(c)
DAV:  10     0.783891233878E+02   -0.65137E-06   -0.85000E-06  1920   0.845E-03
   1 F= 0.78389123E+02 E0= 0.78400655E+02  d E =-.230634E-01

the core state eigenenergies are
   1-  1s  -1797.7900  2s   -131.7309  2p    -87.0167
   2-  1s  -1797.7900  2s   -131.7309  2p    -87.0167
   3-  1s -19918.9824  2s  -2828.3207  2p  -2534.3336  3s   -480.8644  3p   -382.7841
       3d   -222.9950
   4-  1s -19918.9824  2s  -2828.3207  2p  -2534.3336  3s   -480.8644  3p   -382.7841
       3d   -222.9950
   5-  1s -19918.9824  2s  -2828.3207  2p  -2534.3336  3s   -480.8644  3p   -382.7841
       3d   -222.9950
   6-  1s -19918.9824  2s  -2828.3207  2p  -2534.3336  3s   -480.8644  3p   -382.7841
       3d   -222.9950
   7-  1s -19918.9824  2s  -2828.3207  2p  -2534.3336  3s   -480.8644  3p   -382.7841
       3d   -222.9950
   8-  1s -19918.9824  2s  -2828.3207  2p  -2534.3336  3s   -480.8644  3p   -382.7841
       3d   -222.9950
```

A level's depth is the Fermi level less its own energy:

| Site | Shell | Depth in r²SCAN (eV) | Depth in LAK (eV) |
| --- | --- | --- | --- |
| Si1 | 2p | 98.117 | 99.908 |
| Mo1 | 3d | 231.590 | 235.886 |

### Shifts

A shift is a site's depth less the mean of that element's depths in the reference, weighted by atoms.

| Line | Phase | Site | Atoms | Reference | That shell's level, without the hole (eV) |
| --- | --- | --- | --- | --- | --- |
| Si 2p | S38 | Si1 | 1 | SiMo3 | +0.03 ± 0.06 |
| Si 2p | S38 | Si2 | 1 | SiMo3 | -0.59 ± 0.06 |
| Si 2p | SiMo3 | Si1 | 2 | SiMo3 | the reference |
| Mo 3d | S38 | Mo1 | 1 | SiMo3 | +0.09 ± 0.04 |
| Mo 3d | S38 | Mo2 | 1 | SiMo3 | -0.05 ± 0.03 |
| Mo 3d | S38 | Mo3 | 1 | SiMo3 | +0.07 ± 0.04 |
| Mo 3d | S38 | Mo4 | 1 | SiMo3 | +0.07 ± 0.04 |
| Mo 3d | S38 | Mo5 | 1 | SiMo3 | +0.19 ± 0.03 |
| Mo 3d | S38 | Mo6 | 1 | SiMo3 | -0.20 ± 0.03 |
| Mo 3d | SiMo3 | Mo1 | 6 | SiMo3 | the reference |

### Wall times

Each is the whole time from the start to the converged result. Like runs can differ several times over from one machine to another.

```
VASP, r²SCAN, core levels, SiMo3H22 (S38), 52 atoms, 500 eV, 11×7×1 k-points: 25.9 min on 16 virtual CPU cores (AMD EPYC)
VASP, LAK, core levels, SiMo3H22 (S38), 52 atoms, 500 eV, 11×7×1 k-points: 24.3 min on 16 virtual CPU cores (AMD EPYC)
VASP, r²SCAN, core levels, SiMo3, 8 atoms, 500 eV, 7×7×7 k-points: 0.63 min on 16 virtual CPU cores (Intel(R) Xeon(R) Processor)
VASP, LAK, core levels, SiMo3, 8 atoms, 500 eV, 7×7×7 k-points: 0.85 min on 16 virtual CPU cores (AMD EPYC)
```

## Valence photoemission of SiMo3H22, polymorph S38

An X-ray ejects a valence electron from close to a nucleus, where its orbital is much as in the free atom. So the spectrum is the density of filled states, with each element's s, p, d and f parts weighted by that atomic shell's cross-section: I(E) = Σ (σ/s) × D(E), with s the share that is explained below. The weights fall at different rates as the photons harden, so two photon energies tell the orbitals apart.

The states are from r²SCAN, at a cutoff of 500 eV, on the structure that r²SCAN+rVV10 relaxed, and are repeated in LAK, a meta-GGA of another design, for an error bar. Their energies are Kohn–Sham levels, which put localised bands at too small a binding energy. Spin–orbit splitting, satellites, lifetimes and the angle of emission are left out. Spectra are broadened to 0.6 eV at half height.

A cross-section is for a whole electron, while D(E) counts only the part of each state that lies inside the atoms' spheres. So each cross-section is divided by the share of the free atom's orbital that lies inside the same sphere. That is rough where the share is small, as for a cation's empty outer shells.

Nothing bound by more than 34 eV is shown.

Polymorph S38 has the space group P1 and 52 atoms in its cell. Taken as metals: SiMo3H22, SiMo3.

For reference, H2 and SiMo3 are relaxed in the same way and put through the same calculation. They made up the lowest mixture of competing phases at 0 K in the learned potential of the structure search. DFT may favour another mixture, so a sample that split could hold other phases, with other spectra.

The cross-sections are calculated for free atoms in their ground configurations, in the Hartree–Fock–Slater model, without relativity. For each electron of a shell l they are σ = (4π²αω/3)[l R(l − 1)² + (l + 1) R(l + 1)²]/(2l + 1), with R the radial dipole integral to the continuum. Each orbital is given the cross-section of the element's outermost shell of that kind. Where the filled s or p shell beneath is in the valence too, states within 6 eV of that deep band's peak are given the deep shell's cross-section instead. A d or f part with no such shell in the valence is mostly the neighbours' tails, and gets no weight.

| Shell | Level in the free atom (eV) | Barns per electron at 1.5 keV | Barns per electron at 6 keV | Radius set for the sphere (Å) | Share inside it |
| --- | --- | --- | --- | --- | --- |
| H 1s | -13.6 | 2.94 | 0.0263 | 0.6 | 0.396 |
| H 2p | -3.4 | 0.000827 | 0.00000186 | 0.6 | 0.00616 |
| Si 3s | -13.6 | 538 | 16.4 | 1.11 | 0.571 |
| Si 3p | -6.5 | 92.5 | 0.771 | 1.11 | 0.358 |
| Mo 5s | -5.7 | 219 | 14.3 | 1.45 | 0.252 |
| Mo 5p | -3.1 | 79.4 | 2.8 | 1.45 | 0.0633 |
| Mo 4d | -7.2 | 862 | 7.92 | 1.45 | 0.874 |

### SiMo3H22, polymorph S38

In r²SCAN, on a 13×8×1 mesh, the Fermi level is at -0.1078 eV. The settings and the last cycles are below, and then, as a sample of VASP's projections, those of the highest filled band at the first k-point. The atoms are 44 H, 2 Si, 6 Mo, in that order.

```
ENCUT = 500
ISMEAR = 0
SIGMA = 0.1
METAGGA = R2SCAN
LORBIT = 1
RWIGS = 0.6 1.11 1.45

       N       E                     dE             d eps       ncg     rms          rms(c)
DAV:  22    -0.329800199233E+03    0.62971E-04   -0.87502E-05 12216   0.600E-02    0.864E-03
DAV:  23    -0.329800219549E+03   -0.20315E-04   -0.33354E-04 11424   0.368E-02
   1 F= -.32980022E+03 E0= -.32978837E+03  d E =-.236977E-01

band    70 # energy   -0.20318077 # occ.  1.82247463
ion      s     py     pz     px    dxy    dyz    dz2    dxz  x2-y2  fy3x2   fxyz   fyz2    fz3   fxz2   fzx2    fx3    tot
    1  0.000  0.000  0.000  0.000  0.000  0.000  0.000  0.000  0.000  0.000  0.000  0.000  0.000  0.000  0.000  0.000  0.000
    2  0.000  0.000  0.000  0.000  0.000  0.000  0.000  0.000  0.000  0.000  0.000  0.000  0.000  0.000  0.000  0.000  0.000
    3  0.000  0.000  0.000  0.000  0.000  0.000  0.000  0.000  0.000  0.000  0.000  0.000  0.000  0.000  0.000  0.000  0.000
    4  0.000  0.000  0.000  0.000  0.000  0.000  0.000  0.000  0.000  0.000  0.000  0.000  0.000  0.000  0.000  0.000  0.000
    5  0.000  0.000  0.000  0.000  0.000  0.000  0.000  0.000  0.000  0.000  0.000  0.000  0.000  0.000  0.000  0.000  0.000
    6  0.000  0.000  0.000  0.000  0.000  0.000  0.000  0.000  0.000  0.000  0.000  0.000  0.000  0.000  0.000  0.000  0.000
    7  0.000  0.000  0.000  0.000  0.000  0.000  0.000  0.000  0.000  0.000  0.000  0.000  0.000  0.000  0.000  0.000  0.000
    8  0.000  0.000  0.000  0.000  0.000  0.000  0.000  0.000  0.000  0.000  0.000  0.000  0.000  0.000  0.000  0.000  0.000
    9  0.000  0.000  0.000  0.000  0.000  0.000  0.000  0.000  0.000  0.000  0.000  0.000  0.000  0.000  0.000  0.000  0.000
   10  0.000  0.000  0.000  0.000  0.000  0.000  0.000  0.000  0.000  0.000  0.000  0.000  0.000  0.000  0.000  0.000  0.000
   11  0.000  0.000  0.000  0.000  0.000  0.000  0.000  0.000  0.000  0.000  0.000  0.000  0.000  0.000  0.000  0.000  0.000
   12  0.000  0.000  0.000  0.000  0.000  0.000  0.000  0.000  0.000  0.000  0.000  0.000  0.000  0.000  0.000  0.000  0.000
   13  0.000  0.000  0.000  0.000  0.000  0.000  0.000  0.000  0.000  0.000  0.000  0.000  0.000  0.000  0.000  0.000  0.000
   14  0.000  0.000  0.000  0.000  0.000  0.000  0.000  0.000  0.000  0.000  0.000  0.000  0.000  0.000  0.000  0.000  0.000
   15  0.000  0.000  0.000  0.000  0.000  0.000  0.000  0.000  0.000  0.000  0.000  0.000  0.000  0.000  0.000  0.000  0.000
   16  0.000  0.000  0.000  0.000  0.000  0.000  0.000  0.000  0.000  0.000  0.000  0.000  0.000  0.000  0.000  0.000  0.000
   17  0.000  0.000  0.000  0.000  0.000  0.000  0.000  0.000  0.000  0.000  0.000  0.000  0.000  0.000  0.000  0.000  0.000
   18  0.000  0.000  0.000  0.000  0.000  0.000  0.000  0.000  0.000  0.000  0.000  0.000  0.000  0.000  0.000  0.000  0.000
   19  0.000  0.000  0.000  0.000  0.000  0.000  0.000  0.000  0.000  0.000  0.000  0.000  0.000  0.000  0.000  0.000  0.000
   20  0.000  0.000  0.000  0.000  0.000  0.000  0.000  0.000  0.000  0.000  0.000  0.000  0.000  0.000  0.000  0.000  0.000
   21  0.000  0.000  0.000  0.000  0.000  0.000  0.000  0.000  0.000  0.000  0.000  0.000  0.000  0.000  0.000  0.000  0.000
   22  0.000  0.000  0.000  0.000  0.000  0.000  0.000  0.000  0.000  0.000  0.000  0.000  0.000  0.000  0.000  0.000  0.000
   23  0.000  0.000  0.000  0.001  0.000  0.000  0.000  0.000  0.000  0.000  0.000  0.000  0.000  0.000  0.000  0.000  0.001
   24  0.000  0.000  0.000  0.000  0.000  0.000  0.000  0.000  0.000  0.000  0.000  0.000  0.000  0.000  0.000  0.000  0.001
   25  0.000  0.000  0.000  0.000  0.000  0.000  0.000  0.000  0.000  0.000  0.000  0.000  0.000  0.000  0.000  0.000  0.000
   26  0.000  0.000  0.000  0.000  0.000  0.000  0.000  0.000  0.000  0.000  0.000  0.000  0.000  0.000  0.000  0.000  0.000
   27  0.000  0.000  0.000  0.000  0.000  0.000  0.000  0.000  0.000  0.000  0.000  0.000  0.000  0.000  0.000  0.000  0.000
   28  0.000  0.000  0.000  0.000  0.000  0.000  0.000  0.000  0.000  0.000  0.000  0.000  0.000  0.000  0.000  0.000  0.000
   29  0.000  0.000  0.000  0.000  0.000  0.000  0.000  0.000  0.000  0.000  0.000  0.000  0.000  0.000  0.000  0.000  0.000
   30  0.000  0.000  0.000  0.001  0.000  0.000  0.000  0.000  0.000  0.000  0.000  0.000  0.000  0.000  0.000  0.000  0.001
   31  0.000  0.000  0.000  0.000  0.000  0.000  0.000  0.000  0.000  0.000  0.000  0.000  0.000  0.000  0.000  0.000  0.000
   32  0.000  0.000  0.000  0.000  0.000  0.000  0.000  0.000  0.000  0.000  0.000  0.000  0.000  0.000  0.000  0.000  0.000
   33  0.000  0.000  0.000  0.000  0.000  0.000  0.000  0.000  0.000  0.000  0.000  0.000  0.000  0.000  0.000  0.000  0.000
   34  0.000  0.000  0.000  0.000  0.000  0.000  0.000  0.000  0.000  0.000  0.000  0.000  0.000  0.000  0.000  0.000  0.000
   35  0.000  0.000  0.000  0.000  0.000  0.000  0.000  0.000  0.000  0.000  0.000  0.000  0.000  0.000  0.000  0.000  0.000
   36  0.000  0.000  0.000  0.000  0.000  0.000  0.000  0.000  0.000  0.000  0.000  0.000  0.000  0.000  0.000  0.000  0.000
   37  0.000  0.000  0.000  0.000  0.000  0.000  0.000  0.000  0.000  0.000  0.000  0.000  0.000  0.000  0.000  0.000  0.000
   38  0.000  0.000  0.000  0.000  0.000  0.000  0.000  0.000  0.000  0.000  0.000  0.000  0.000  0.000  0.000  0.000  0.000
   39  0.000  0.000  0.000  0.000  0.000  0.000  0.000  0.000  0.000  0.000  0.000  0.000  0.000  0.000  0.000  0.000  0.000
   40  0.000  0.000  0.000  0.000  0.000  0.000  0.000  0.000  0.000  0.000  0.000  0.000  0.000  0.000  0.000  0.000  0.000
   41  0.000  0.000  0.000  0.000  0.000  0.000  0.000  0.000  0.000  0.000  0.000  0.000  0.000  0.000  0.000  0.000  0.000
   42  0.000  0.000  0.000  0.000  0.000  0.000  0.000  0.000  0.000  0.000  0.000  0.000  0.000  0.000  0.000  0.000  0.000
   43  0.000  0.000  0.000  0.000  0.000  0.000  0.000  0.000  0.000  0.000  0.000  0.000  0.000  0.000  0.000  0.000  0.000
   44  0.000  0.000  0.000  0.000  0.000  0.000  0.000  0.000  0.000  0.000  0.000  0.000  0.000  0.000  0.000  0.000  0.000
   45  0.000  0.000  0.000  0.001  0.001  0.000  0.000  0.001  0.000  0.000  0.000  0.000  0.000  0.000  0.000  0.000  0.003
   46  0.000  0.000  0.000  0.000  0.001  0.000  0.000  0.013  0.000  0.000  0.001  0.000  0.000  0.000  0.000  0.000  0.015
   47  0.000  0.000  0.000  0.000  0.001  0.000  0.000  0.016  0.000  0.000  0.001  0.000  0.000  0.000  0.000  0.001  0.018
   48  0.000  0.000  0.000  0.007  0.040  0.000  0.000  0.092  0.000  0.000  0.000  0.000  0.000  0.000  0.000  0.006  0.147
   49  0.000  0.000  0.000  0.000  0.096  0.000  0.000  0.158  0.000  0.000  0.000  0.000  0.000  0.000  0.000  0.000  0.254
   50  0.000  0.000  0.000  0.000  0.041  0.000  0.000  0.023  0.000  0.000  0.000  0.000  0.000  0.000  0.000  0.000  0.063
   51  0.000  0.000  0.000  0.001  0.029  0.000  0.000  0.077  0.000  0.000  0.000  0.000  0.000  0.002  0.000  0.000  0.109
   52  0.000  0.000  0.000  0.000  0.259  0.000  0.000  0.021  0.000  0.000  0.001  0.000  0.000  0.000  0.000  0.000  0.281
tot    0.000  0.000  0.000  0.013  0.468  0.000  0.000  0.401  0.000  0.000  0.003  0.000  0.000  0.002  0.000  0.007  0.896
```

In LAK, on a 13×8×1 mesh, the Fermi level is at 0.0194 eV. The settings and the last cycles are below, and then, as a sample of VASP's projections, those of the highest filled band at the first k-point. The atoms are 44 H, 2 Si, 6 Mo, in that order.

```
ENCUT = 500
ISMEAR = 0
SIGMA = 0.1
METAGGA = LAK
LORBIT = 1
RWIGS = 0.6 1.11 1.45

       N       E                     dE             d eps       ncg     rms          rms(c)
DAV:  22    -0.718484833019E+02    0.72592E-04   -0.29036E-04 11976   0.744E-02    0.878E-03
DAV:  23    -0.718484811957E+02    0.21061E-05   -0.31597E-04 12312   0.521E-02
   1 F= -.71848481E+02 E0= -.71837348E+02  d E =-.222659E-01

band    70 # energy   -0.14190277 # occ.  1.97745600
ion      s     py     pz     px    dxy    dyz    dz2    dxz  x2-y2  fy3x2   fxyz   fyz2    fz3   fxz2   fzx2    fx3    tot
    1  0.000  0.000  0.000  0.000  0.000  0.000  0.000  0.000  0.000  0.000  0.000  0.000  0.000  0.000  0.000  0.000  0.000
    2  0.000  0.000  0.000  0.000  0.000  0.000  0.000  0.000  0.000  0.000  0.000  0.000  0.000  0.000  0.000  0.000  0.000
    3  0.000  0.000  0.000  0.000  0.000  0.000  0.000  0.000  0.000  0.000  0.000  0.000  0.000  0.000  0.000  0.000  0.000
    4  0.000  0.000  0.000  0.000  0.000  0.000  0.000  0.000  0.000  0.000  0.000  0.000  0.000  0.000  0.000  0.000  0.000
    5  0.000  0.000  0.000  0.000  0.000  0.000  0.000  0.000  0.000  0.000  0.000  0.000  0.000  0.000  0.000  0.000  0.000
    6  0.000  0.000  0.000  0.000  0.000  0.000  0.000  0.000  0.000  0.000  0.000  0.000  0.000  0.000  0.000  0.000  0.000
    7  0.000  0.000  0.000  0.000  0.000  0.000  0.000  0.000  0.000  0.000  0.000  0.000  0.000  0.000  0.000  0.000  0.000
    8  0.000  0.000  0.000  0.000  0.000  0.000  0.000  0.000  0.000  0.000  0.000  0.000  0.000  0.000  0.000  0.000  0.000
    9  0.000  0.000  0.000  0.000  0.000  0.000  0.000  0.000  0.000  0.000  0.000  0.000  0.000  0.000  0.000  0.000  0.000
   10  0.000  0.000  0.000  0.000  0.000  0.000  0.000  0.000  0.000  0.000  0.000  0.000  0.000  0.000  0.000  0.000  0.000
   11  0.000  0.000  0.000  0.000  0.000  0.000  0.000  0.000  0.000  0.000  0.000  0.000  0.000  0.000  0.000  0.000  0.000
   12  0.000  0.000  0.000  0.000  0.000  0.000  0.000  0.000  0.000  0.000  0.000  0.000  0.000  0.000  0.000  0.000  0.000
   13  0.000  0.000  0.000  0.000  0.000  0.000  0.000  0.000  0.000  0.000  0.000  0.000  0.000  0.000  0.000  0.000  0.000
   14  0.000  0.000  0.000  0.000  0.000  0.000  0.000  0.000  0.000  0.000  0.000  0.000  0.000  0.000  0.000  0.000  0.000
   15  0.000  0.000  0.000  0.000  0.000  0.000  0.000  0.000  0.000  0.000  0.000  0.000  0.000  0.000  0.000  0.000  0.000
   16  0.000  0.000  0.000  0.000  0.000  0.000  0.000  0.000  0.000  0.000  0.000  0.000  0.000  0.000  0.000  0.000  0.000
   17  0.000  0.000  0.000  0.000  0.000  0.000  0.000  0.000  0.000  0.000  0.000  0.000  0.000  0.000  0.000  0.000  0.000
   18  0.000  0.000  0.000  0.000  0.000  0.000  0.000  0.000  0.000  0.000  0.000  0.000  0.000  0.000  0.000  0.000  0.000
   19  0.000  0.000  0.000  0.000  0.000  0.000  0.000  0.000  0.000  0.000  0.000  0.000  0.000  0.000  0.000  0.000  0.000
   20  0.000  0.000  0.000  0.000  0.000  0.000  0.000  0.000  0.000  0.000  0.000  0.000  0.000  0.000  0.000  0.000  0.000
   21  0.000  0.000  0.000  0.000  0.000  0.000  0.000  0.000  0.000  0.000  0.000  0.000  0.000  0.000  0.000  0.000  0.000
   22  0.000  0.000  0.000  0.000  0.000  0.000  0.000  0.000  0.000  0.000  0.000  0.000  0.000  0.000  0.000  0.000  0.000
   23  0.000  0.000  0.000  0.001  0.000  0.000  0.000  0.000  0.000  0.000  0.000  0.000  0.000  0.000  0.000  0.000  0.001
   24  0.000  0.000  0.000  0.000  0.000  0.000  0.000  0.000  0.000  0.000  0.000  0.000  0.000  0.000  0.000  0.000  0.000
   25  0.000  0.000  0.000  0.000  0.000  0.000  0.000  0.000  0.000  0.000  0.000  0.000  0.000  0.000  0.000  0.000  0.000
   26  0.000  0.000  0.000  0.000  0.000  0.000  0.000  0.000  0.000  0.000  0.000  0.000  0.000  0.000  0.000  0.000  0.000
   27  0.000  0.000  0.000  0.000  0.000  0.000  0.000  0.000  0.000  0.000  0.000  0.000  0.000  0.000  0.000  0.000  0.000
   28  0.000  0.000  0.000  0.000  0.000  0.000  0.000  0.000  0.000  0.000  0.000  0.000  0.000  0.000  0.000  0.000  0.000
   29  0.000  0.000  0.000  0.000  0.000  0.000  0.000  0.000  0.000  0.000  0.000  0.000  0.000  0.000  0.000  0.000  0.000
   30  0.000  0.000  0.000  0.001  0.000  0.000  0.000  0.000  0.000  0.000  0.000  0.000  0.000  0.000  0.000  0.000  0.001
   31  0.000  0.000  0.000  0.000  0.000  0.000  0.000  0.000  0.000  0.000  0.000  0.000  0.000  0.000  0.000  0.000  0.000
   32  0.000  0.000  0.000  0.000  0.000  0.000  0.000  0.000  0.000  0.000  0.000  0.000  0.000  0.000  0.000  0.000  0.000
   33  0.000  0.000  0.000  0.000  0.000  0.000  0.000  0.000  0.000  0.000  0.000  0.000  0.000  0.000  0.000  0.000  0.000
   34  0.000  0.000  0.000  0.000  0.000  0.000  0.000  0.000  0.000  0.000  0.000  0.000  0.000  0.000  0.000  0.000  0.000
   35  0.000  0.000  0.000  0.000  0.000  0.000  0.000  0.000  0.000  0.000  0.000  0.000  0.000  0.000  0.000  0.000  0.000
   36  0.000  0.000  0.000  0.000  0.000  0.000  0.000  0.000  0.000  0.000  0.000  0.000  0.000  0.000  0.000  0.000  0.000
   37  0.000  0.000  0.000  0.000  0.000  0.000  0.000  0.000  0.000  0.000  0.000  0.000  0.000  0.000  0.000  0.000  0.000
   38  0.000  0.000  0.000  0.000  0.000  0.000  0.000  0.000  0.000  0.000  0.000  0.000  0.000  0.000  0.000  0.000  0.000
   39  0.000  0.000  0.000  0.000  0.000  0.000  0.000  0.000  0.000  0.000  0.000  0.000  0.000  0.000  0.000  0.000  0.000
   40  0.000  0.000  0.000  0.000  0.000  0.000  0.000  0.000  0.000  0.000  0.000  0.000  0.000  0.000  0.000  0.000  0.000
   41  0.000  0.000  0.000  0.000  0.000  0.000  0.000  0.000  0.000  0.000  0.000  0.000  0.000  0.000  0.000  0.000  0.000
   42  0.000  0.000  0.000  0.000  0.000  0.000  0.000  0.000  0.000  0.000  0.000  0.000  0.000  0.000  0.000  0.000  0.000
   43  0.000  0.000  0.000  0.000  0.000  0.000  0.000  0.000  0.000  0.000  0.000  0.000  0.000  0.000  0.000  0.000  0.000
   44  0.000  0.000  0.000  0.000  0.000  0.000  0.000  0.000  0.000  0.000  0.000  0.000  0.000  0.000  0.000  0.000  0.000
   45  0.000  0.000  0.000  0.001  0.000  0.000  0.000  0.001  0.000  0.000  0.000  0.000  0.000  0.000  0.000  0.000  0.003
   46  0.000  0.000  0.000  0.000  0.001  0.000  0.000  0.013  0.000  0.000  0.001  0.000  0.000  0.000  0.000  0.000  0.016
   47  0.000  0.000  0.000  0.000  0.003  0.000  0.000  0.012  0.000  0.000  0.001  0.000  0.000  0.000  0.000  0.001  0.016
   48  0.000  0.000  0.000  0.008  0.031  0.000  0.000  0.090  0.000  0.000  0.000  0.000  0.000  0.000  0.000  0.006  0.135
   49  0.000  0.000  0.000  0.000  0.103  0.000  0.000  0.185  0.000  0.000  0.000  0.000  0.000  0.000  0.000  0.000  0.288
   50  0.000  0.000  0.000  0.000  0.033  0.000  0.000  0.017  0.000  0.000  0.000  0.000  0.000  0.000  0.000  0.000  0.049
   51  0.000  0.000  0.000  0.001  0.044  0.000  0.000  0.076  0.000  0.000  0.000  0.000  0.000  0.002  0.000  0.000  0.123
   52  0.000  0.000  0.000  0.000  0.240  0.000  0.000  0.019  0.000  0.000  0.001  0.000  0.000  0.000  0.000  0.000  0.260
tot    0.000  0.000  0.000  0.013  0.455  0.000  0.000  0.412  0.000  0.000  0.004  0.000  0.000  0.002  0.000  0.007  0.894
```

The filled states of r²SCAN, per eV and atom, summed from VASP's projections with a Gaussian of standard deviation 0.15 eV, and the two spectra in barns per eV and atom, are below. Rows with next to no filled states are left out.

| Binding energy (eV) | H s | H p | Si s | Si p | Mo s | Mo p | Mo d | At 1.5 keV | At 6 keV |
| --- | --- | --- | --- | --- | --- | --- | --- | --- | --- |
| -0.4 | 0.000 | 0.000 | 0.000 | 0.000 | 0.000 | 0.000 | 0.001 | 4.05 | 0.0415 |
| -0.2 | 0.000 | 0.000 | 0.000 | 0.000 | 0.000 | 0.000 | 0.007 | 13.1 | 0.135 |
| 0.0 | 0.000 | 0.000 | 0.000 | 0.000 | 0.000 | 0.001 | 0.028 | 27.7 | 0.286 |
| 0.2 | 0.001 | 0.000 | 0.000 | 0.001 | 0.000 | 0.001 | 0.043 | 43.7 | 0.455 |
| 0.4 | 0.001 | 0.000 | 0.000 | 0.001 | 0.000 | 0.002 | 0.053 | 60.8 | 0.648 |
| 0.6 | 0.001 | 0.001 | 0.000 | 0.001 | 0.001 | 0.003 | 0.080 | 79.5 | 0.872 |
| 0.8 | 0.002 | 0.001 | 0.000 | 0.001 | 0.001 | 0.005 | 0.096 | 91 | 1.02 |
| 1.0 | 0.001 | 0.001 | 0.000 | 0.002 | 0.001 | 0.005 | 0.086 | 89.4 | 1.02 |
| 1.2 | 0.001 | 0.000 | 0.000 | 0.002 | 0.001 | 0.004 | 0.069 | 83.7 | 0.964 |
| 1.4 | 0.002 | 0.000 | 0.000 | 0.002 | 0.001 | 0.004 | 0.073 | 87.3 | 1.02 |
| 1.6 | 0.003 | 0.001 | 0.000 | 0.002 | 0.002 | 0.007 | 0.097 | 97.9 | 1.18 |
| 1.8 | 0.003 | 0.001 | 0.000 | 0.003 | 0.002 | 0.008 | 0.098 | 104 | 1.28 |
| 2.0 | 0.002 | 0.001 | 0.000 | 0.003 | 0.002 | 0.008 | 0.087 | 103 | 1.31 |
| 2.2 | 0.003 | 0.001 | 0.000 | 0.004 | 0.002 | 0.009 | 0.090 | 102 | 1.33 |
| 2.4 | 0.003 | 0.001 | 0.000 | 0.004 | 0.002 | 0.009 | 0.088 | 102 | 1.34 |
| 2.6 | 0.003 | 0.000 | 0.000 | 0.005 | 0.002 | 0.009 | 0.088 | 105 | 1.37 |
| 2.8 | 0.005 | 0.000 | 0.000 | 0.006 | 0.002 | 0.010 | 0.094 | 110 | 1.46 |
| 3.0 | 0.008 | 0.000 | 0.000 | 0.008 | 0.003 | 0.011 | 0.105 | 114 | 1.53 |
| 3.2 | 0.010 | 0.000 | 0.000 | 0.007 | 0.003 | 0.012 | 0.099 | 107 | 1.46 |
| 3.4 | 0.008 | 0.000 | 0.000 | 0.005 | 0.003 | 0.008 | 0.071 | 89 | 1.23 |
| 3.6 | 0.009 | 0.000 | 0.000 | 0.005 | 0.003 | 0.006 | 0.056 | 73.4 | 1.03 |
| 3.8 | 0.010 | 0.000 | 0.000 | 0.005 | 0.002 | 0.006 | 0.053 | 67.4 | 0.952 |
| 4.0 | 0.012 | 0.000 | 0.000 | 0.007 | 0.003 | 0.007 | 0.058 | 66.8 | 0.963 |
| 4.2 | 0.011 | 0.000 | 0.000 | 0.007 | 0.003 | 0.008 | 0.053 | 65.2 | 0.968 |
| 4.4 | 0.011 | 0.000 | 0.000 | 0.008 | 0.003 | 0.007 | 0.046 | 64.2 | 0.979 |
| 4.6 | 0.015 | 0.000 | 0.000 | 0.009 | 0.003 | 0.008 | 0.051 | 68.3 | 1.06 |
| 4.8 | 0.032 | 0.001 | 0.000 | 0.011 | 0.004 | 0.009 | 0.061 | 74.8 | 1.19 |
| 5.0 | 0.112 | 0.004 | 0.000 | 0.011 | 0.006 | 0.009 | 0.063 | 76.7 | 1.27 |
| 5.2 | 0.265 | 0.010 | 0.001 | 0.011 | 0.007 | 0.007 | 0.053 | 70.2 | 1.21 |
| 5.4 | 0.344 | 0.013 | 0.001 | 0.009 | 0.007 | 0.005 | 0.041 | 57.4 | 1.03 |
| 5.6 | 0.322 | 0.012 | 0.001 | 0.006 | 0.005 | 0.004 | 0.027 | 43.9 | 0.816 |
| 5.8 | 0.263 | 0.010 | 0.001 | 0.005 | 0.004 | 0.003 | 0.019 | 34.6 | 0.677 |
| 6.0 | 0.203 | 0.007 | 0.001 | 0.005 | 0.005 | 0.003 | 0.018 | 31.2 | 0.642 |
| 6.2 | 0.156 | 0.005 | 0.001 | 0.004 | 0.005 | 0.004 | 0.020 | 31.8 | 0.676 |
| 6.4 | 0.119 | 0.004 | 0.001 | 0.003 | 0.006 | 0.004 | 0.022 | 32.9 | 0.719 |
| 6.6 | 0.098 | 0.003 | 0.001 | 0.003 | 0.007 | 0.004 | 0.023 | 30.9 | 0.699 |
| 6.8 | 0.075 | 0.002 | 0.001 | 0.002 | 0.006 | 0.003 | 0.015 | 24 | 0.57 |
| 7.0 | 0.054 | 0.002 | 0.001 | 0.001 | 0.003 | 0.001 | 0.006 | 15.9 | 0.403 |
| 7.2 | 0.036 | 0.001 | 0.001 | 0.001 | 0.002 | 0.001 | 0.004 | 12.2 | 0.316 |
| 7.4 | 0.024 | 0.001 | 0.001 | 0.001 | 0.002 | 0.003 | 0.008 | 13.2 | 0.334 |
| 7.6 | 0.015 | 0.000 | 0.000 | 0.001 | 0.003 | 0.004 | 0.010 | 15 | 0.387 |
| 7.8 | 0.009 | 0.000 | 0.000 | 0.001 | 0.003 | 0.003 | 0.007 | 16.1 | 0.443 |
| 8.0 | 0.009 | 0.000 | 0.001 | 0.001 | 0.004 | 0.003 | 0.007 | 19.9 | 0.559 |
| 8.2 | 0.015 | 0.000 | 0.002 | 0.001 | 0.007 | 0.005 | 0.016 | 26.1 | 0.728 |
| 8.4 | 0.017 | 0.000 | 0.003 | 0.001 | 0.008 | 0.005 | 0.018 | 28.8 | 0.81 |
| 8.6 | 0.010 | 0.000 | 0.005 | 0.000 | 0.006 | 0.003 | 0.009 | 26.6 | 0.777 |
| 8.8 | 0.008 | 0.000 | 0.009 | 0.000 | 0.005 | 0.003 | 0.007 | 24.7 | 0.738 |
| 9.0 | 0.005 | 0.000 | 0.012 | 0.000 | 0.004 | 0.003 | 0.008 | 23.8 | 0.701 |
| 9.2 | 0.002 | 0.000 | 0.012 | 0.000 | 0.002 | 0.002 | 0.006 | 21.6 | 0.627 |
| 9.4 | 0.001 | 0.000 | 0.010 | 0.000 | 0.002 | 0.002 | 0.004 | 18.4 | 0.544 |
| 9.6 | 0.001 | 0.000 | 0.009 | 0.000 | 0.002 | 0.002 | 0.003 | 16.2 | 0.505 |
| 9.8 | 0.001 | 0.000 | 0.009 | 0.000 | 0.003 | 0.002 | 0.002 | 15.8 | 0.52 |
| 10.0 | 0.002 | 0.000 | 0.010 | 0.000 | 0.003 | 0.002 | 0.002 | 16 | 0.549 |
| 10.2 | 0.002 | 0.000 | 0.009 | 0.000 | 0.003 | 0.002 | 0.002 | 15.7 | 0.559 |
| 10.4 | 0.002 | 0.000 | 0.009 | 0.000 | 0.004 | 0.002 | 0.001 | 14.8 | 0.545 |
| 10.6 | 0.002 | 0.000 | 0.008 | 0.000 | 0.004 | 0.001 | 0.001 | 12.8 | 0.489 |
| 10.8 | 0.001 | 0.000 | 0.005 | 0.000 | 0.003 | 0.001 | 0.001 | 9.85 | 0.392 |
| 11.0 | 0.001 | 0.000 | 0.003 | 0.000 | 0.003 | 0.000 | 0.000 | 7.11 | 0.296 |
| 11.2 | 0.001 | 0.000 | 0.003 | 0.000 | 0.002 | 0.000 | 0.000 | 5.03 | 0.218 |
| 11.4 | 0.000 | 0.000 | 0.002 | 0.000 | 0.002 | 0.000 | 0.000 | 3.16 | 0.14 |
| 11.6 | 0.000 | 0.000 | 0.000 | 0.000 | 0.000 | 0.000 | 0.000 | 1.49 | 0.0669 |

The peaks at 1.5 keV are below. A peak's place in LAK is the energy that has the same share of the electrons above it.

| Phase | Binding energy (eV) | In LAK (eV) | Height (b/eV per atom) | Made of |
| --- | --- | --- | --- | --- |
| S38 | 0.9 ± 0.1 | 1.0 | 91.6 | Mo d 92% |
| S38 | 3.0 ± 0.1 | 3.1 | 114 | Mo d 84%, Mo p 12% |
| S38 | 4.9 ± 0.1 | 5.0 | 76.8 | Mo d 75%, Mo p 13% |
| S38 | 8.4 ± 0.2 | 8.6 | 28.8 | Mo d 49%, Mo s 21%, Mo p 19%, Si s 10% |

### H2, a competing phase

In r²SCAN, on a 8×8×6 mesh, the highest filled level is at -8.9465 eV. The settings and the last cycles are below, and then, as a sample of VASP's projections, those of the highest filled band at the first k-point. The atoms are 4 H, in that order.

```
ENCUT = 500
ISMEAR = 0
SIGMA = 0.03
METAGGA = R2SCAN
LORBIT = 1
RWIGS = 0.6

       N       E                     dE             d eps       ncg     rms          rms(c)
DAV:   4    -0.137838302920E+02    0.43484E-05   -0.28104E-06  2004   0.127E-02    0.233E-03
DAV:   5    -0.137838277452E+02    0.25468E-05   -0.73996E-07  1740   0.608E-03
   1 F= -.13783828E+02 E0= -.13783828E+02  d E =-.560720E-12

band     2 # energy   -8.99469374 # occ.  2.00000000
ion      s     py     pz     px    dxy    dyz    dz2    dxz  x2-y2    tot
    1  0.152  0.003  0.003  0.000  0.000  0.001  0.000  0.000  0.000  0.159
    2  0.152  0.003  0.003  0.000  0.000  0.001  0.000  0.000  0.000  0.159
    3  0.152  0.003  0.003  0.000  0.000  0.001  0.000  0.000  0.000  0.159
    4  0.152  0.003  0.003  0.000  0.000  0.001  0.000  0.000  0.000  0.159
tot    0.607  0.012  0.013  0.000  0.000  0.003  0.000  0.000  0.001  0.635
```

In LAK, on a 8×8×6 mesh, the highest filled level is at -9.0469 eV. The settings and the last cycles are below, and then, as a sample of VASP's projections, those of the highest filled band at the first k-point. The atoms are 4 H, in that order.

```
ENCUT = 500
ISMEAR = 0
SIGMA = 0.03
METAGGA = LAK
LORBIT = 1
RWIGS = 0.6

       N       E                     dE             d eps       ncg     rms          rms(c)
DAV:   5    -0.139252329006E+02   -0.74685E-05   -0.72440E-06  1712   0.189E-02    0.117E-03
DAV:   6    -0.139252353489E+02   -0.24484E-05   -0.29932E-07  1276   0.330E-03
   1 F= -.13925235E+02 E0= -.13925235E+02  d E =-.409821E-18

band     2 # energy   -9.09625375 # occ.  2.00000000
ion      s     py     pz     px    dxy    dyz    dz2    dxz  x2-y2    tot
    1  0.152  0.003  0.003  0.000  0.000  0.001  0.000  0.000  0.000  0.159
    2  0.152  0.003  0.003  0.000  0.000  0.001  0.000  0.000  0.000  0.159
    3  0.152  0.003  0.003  0.000  0.000  0.001  0.000  0.000  0.000  0.159
    4  0.152  0.003  0.003  0.000  0.000  0.001  0.000  0.000  0.000  0.159
tot    0.607  0.012  0.013  0.000  0.000  0.002  0.000  0.000  0.001  0.635
```

The filled states of r²SCAN, per eV and atom, summed from VASP's projections with a Gaussian of standard deviation 0.15 eV, and the two spectra in barns per eV and atom, are below. Rows with next to no filled states are left out.

| Binding energy (eV) | H s | H p | At 1.5 keV | At 6 keV |
| --- | --- | --- | --- | --- |
| -0.4 | 0.002 | 0.000 | 0.233 | 0.00209 |
| -0.2 | 0.044 | 0.002 | 0.925 | 0.00828 |
| 0.0 | 0.286 | 0.011 | 2.24 | 0.0201 |
| 0.2 | 0.590 | 0.023 | 3.51 | 0.0314 |
| 0.4 | 0.598 | 0.023 | 3.83 | 0.0343 |
| 0.6 | 0.442 | 0.017 | 3.19 | 0.0286 |
| 0.8 | 0.270 | 0.010 | 2.28 | 0.0204 |
| 1.0 | 0.201 | 0.007 | 1.58 | 0.0141 |
| 1.2 | 0.136 | 0.005 | 1.12 | 0.00998 |
| 1.4 | 0.106 | 0.004 | 0.81 | 0.00725 |
| 1.6 | 0.078 | 0.003 | 0.578 | 0.00517 |
| 1.8 | 0.048 | 0.002 | 0.369 | 0.0033 |
| 2.0 | 0.021 | 0.001 | 0.192 | 0.00172 |
| 2.2 | 0.003 | 0.000 | 0.0726 | 0.00065 |

The peaks at 1.5 keV are below. A peak's place in LAK is the energy that has the same share of the electrons above it.

| Phase | Binding energy (eV) | In LAK (eV) | Height (b/eV per atom) | Made of |
| --- | --- | --- | --- | --- |
| H2 | 0.4 ± <0.1 | 0.4 | 3.83 | H s 100% |

### SiMo3, a competing phase

In r²SCAN, on a 8×8×8 mesh, the Fermi level is at 12.8037 eV. The settings and the last cycles are below, and then, as a sample of VASP's projections, those of the highest filled band at the first k-point. The atoms are 2 Si, 6 Mo, in that order.

```
ENCUT = 500
ISMEAR = 0
SIGMA = 0.1
METAGGA = R2SCAN
LORBIT = 1
RWIGS = 1.11 1.45

       N       E                     dE             d eps       ncg     rms          rms(c)
DAV:   6    -0.181331520445E+03   -0.14952E-04   -0.45613E-05  3792   0.436E-02    0.158E-02
DAV:   7    -0.181331520068E+03    0.37766E-06   -0.12531E-05  3544   0.264E-02
   1 F= -.18133152E+03 E0= -.18132099E+03  d E =-.210668E-01

band    44 # energy   11.10624729 # occ.  2.00000000
ion      s     py     pz     px    dxy    dyz    dz2    dxz  x2-y2  fy3x2   fxyz   fyz2    fz3   fxz2   fzx2    fx3    tot
    1  0.000  0.000  0.000  0.000  0.000  0.000  0.001  0.000  0.002  0.000  0.000  0.000  0.000  0.000  0.000  0.000  0.003
    2  0.000  0.000  0.000  0.000  0.000  0.000  0.001  0.000  0.002  0.000  0.000  0.000  0.000  0.000  0.000  0.000  0.003
    3  0.007  0.000  0.000  0.000  0.000  0.000  0.087  0.000  0.003  0.000  0.000  0.000  0.000  0.000  0.000  0.000  0.098
    4  0.007  0.000  0.000  0.000  0.000  0.000  0.087  0.000  0.003  0.000  0.000  0.000  0.000  0.000  0.000  0.000  0.098
    5  0.002  0.013  0.000  0.000  0.000  0.000  0.139  0.000  0.006  0.001  0.000  0.001  0.000  0.000  0.000  0.000  0.161
    6  0.002  0.013  0.000  0.000  0.000  0.000  0.139  0.000  0.006  0.001  0.000  0.001  0.000  0.000  0.000  0.000  0.161
    7  0.002  0.000  0.000  0.011  0.000  0.000  0.136  0.000  0.003  0.000  0.000  0.000  0.000  0.001  0.000  0.000  0.153
    8  0.002  0.000  0.000  0.011  0.000  0.000  0.136  0.000  0.003  0.000  0.000  0.000  0.000  0.001  0.000  0.000  0.153
tot    0.021  0.026  0.001  0.023  0.000  0.000  0.726  0.000  0.027  0.001  0.000  0.002  0.000  0.002  0.001  0.001  0.829
```

In LAK, on a 8×8×8 mesh, the Fermi level is at 13.0199 eV. The settings and the last cycles are below, and then, as a sample of VASP's projections, those of the highest filled band at the first k-point. The atoms are 2 Si, 6 Mo, in that order.

```
ENCUT = 500
ISMEAR = 0
SIGMA = 0.1
METAGGA = LAK
LORBIT = 1
RWIGS = 1.11 1.45

       N       E                     dE             d eps       ncg     rms          rms(c)
DAV:   6     0.784213948588E+02   -0.10765E-03   -0.24460E-04  5664   0.112E-01    0.535E-02
DAV:   7     0.784213869949E+02   -0.78639E-05   -0.46903E-05  4112   0.405E-02
   1 F= 0.78421387E+02 E0= 0.78431594E+02  d E =-.204144E-01

band    44 # energy   11.29727599 # occ.  2.00000000
ion      s     py     pz     px    dxy    dyz    dz2    dxz  x2-y2  fy3x2   fxyz   fyz2    fz3   fxz2   fzx2    fx3    tot
    1  0.000  0.000  0.000  0.000  0.000  0.000  0.002  0.000  0.001  0.000  0.000  0.000  0.000  0.000  0.000  0.000  0.003
    2  0.000  0.000  0.000  0.000  0.000  0.000  0.002  0.000  0.001  0.000  0.000  0.000  0.000  0.000  0.000  0.000  0.003
    3  0.000  0.000  0.017  0.000  0.000  0.000  0.000  0.000  0.161  0.000  0.000  0.000  0.002  0.000  0.000  0.000  0.180
    4  0.000  0.000  0.017  0.000  0.000  0.000  0.000  0.000  0.161  0.000  0.000  0.000  0.002  0.000  0.000  0.000  0.180
    5  0.005  0.004  0.000  0.000  0.000  0.000  0.002  0.000  0.101  0.001  0.000  0.000  0.000  0.000  0.000  0.000  0.114
    6  0.005  0.004  0.000  0.000  0.000  0.000  0.002  0.000  0.101  0.001  0.000  0.000  0.000  0.000  0.000  0.000  0.114
    7  0.005  0.000  0.000  0.004  0.000  0.000  0.002  0.000  0.101  0.000  0.000  0.000  0.000  0.000  0.000  0.001  0.114
    8  0.005  0.000  0.000  0.004  0.000  0.000  0.002  0.000  0.101  0.000  0.000  0.000  0.000  0.000  0.000  0.001  0.114
tot    0.022  0.009  0.035  0.009  0.000  0.000  0.013  0.000  0.730  0.001  0.000  0.000  0.003  0.000  0.000  0.001  0.823
```

The filled states of r²SCAN, per eV and atom, summed from VASP's projections with a Gaussian of standard deviation 0.15 eV, and the two spectra in barns per eV and atom, are below. Rows with next to no filled states are left out.

| Binding energy (eV) | Si s | Si p | Si d | Mo s | Mo p | Mo d | Mo f | At 1.5 keV | At 6 keV |
| --- | --- | --- | --- | --- | --- | --- | --- | --- | --- |
| -0.4 | 0.000 | 0.000 | 0.000 | 0.000 | 0.000 | 0.003 | 0.000 | 24.2 | 0.283 |
| -0.2 | 0.000 | 0.001 | 0.001 | 0.000 | 0.003 | 0.042 | 0.002 | 79.3 | 0.939 |
| 0.0 | 0.000 | 0.004 | 0.002 | 0.002 | 0.011 | 0.155 | 0.006 | 172 | 2.05 |
| 0.2 | 0.000 | 0.008 | 0.005 | 0.004 | 0.021 | 0.271 | 0.011 | 264 | 3.17 |
| 0.4 | 0.000 | 0.010 | 0.005 | 0.003 | 0.024 | 0.316 | 0.012 | 313 | 3.74 |
| 0.6 | 0.000 | 0.009 | 0.005 | 0.003 | 0.024 | 0.292 | 0.011 | 310 | 3.71 |
| 0.8 | 0.001 | 0.007 | 0.004 | 0.002 | 0.020 | 0.246 | 0.010 | 287 | 3.45 |
| 1.0 | 0.001 | 0.006 | 0.004 | 0.001 | 0.019 | 0.226 | 0.009 | 299 | 3.71 |
| 1.2 | 0.001 | 0.006 | 0.004 | 0.003 | 0.027 | 0.260 | 0.009 | 415 | 5.45 |
| 1.4 | 0.002 | 0.015 | 0.008 | 0.011 | 0.075 | 0.556 | 0.016 | 640 | 8.65 |
| 1.6 | 0.004 | 0.023 | 0.013 | 0.020 | 0.107 | 0.846 | 0.025 | 828 | 11.2 |
| 1.8 | 0.003 | 0.018 | 0.013 | 0.016 | 0.080 | 0.771 | 0.023 | 869 | 11.4 |
| 2.0 | 0.002 | 0.017 | 0.012 | 0.009 | 0.066 | 0.699 | 0.018 | 835 | 10.8 |
| 2.2 | 0.002 | 0.021 | 0.013 | 0.009 | 0.083 | 0.766 | 0.018 | 784 | 10.1 |
| 2.4 | 0.002 | 0.016 | 0.010 | 0.010 | 0.063 | 0.597 | 0.014 | 677 | 8.87 |
| 2.6 | 0.002 | 0.010 | 0.005 | 0.016 | 0.046 | 0.419 | 0.009 | 561 | 7.55 |
| 2.8 | 0.001 | 0.012 | 0.004 | 0.017 | 0.046 | 0.424 | 0.008 | 505 | 6.88 |
| 3.0 | 0.001 | 0.017 | 0.003 | 0.009 | 0.044 | 0.407 | 0.008 | 514 | 6.97 |
| 3.2 | 0.001 | 0.019 | 0.003 | 0.013 | 0.051 | 0.461 | 0.009 | 598 | 8.19 |
| 3.4 | 0.001 | 0.024 | 0.005 | 0.027 | 0.072 | 0.648 | 0.012 | 744 | 10.3 |
| 3.6 | 0.003 | 0.034 | 0.007 | 0.036 | 0.089 | 0.796 | 0.013 | 865 | 12 |
| 3.8 | 0.004 | 0.040 | 0.007 | 0.034 | 0.076 | 0.843 | 0.013 | 872 | 11.9 |
| 4.0 | 0.002 | 0.038 | 0.004 | 0.029 | 0.047 | 0.668 | 0.010 | 762 | 10.2 |
| 4.2 | 0.001 | 0.046 | 0.002 | 0.027 | 0.037 | 0.527 | 0.008 | 623 | 8.4 |
| 4.4 | 0.001 | 0.056 | 0.002 | 0.023 | 0.034 | 0.392 | 0.008 | 533 | 7.44 |
| 4.6 | 0.001 | 0.062 | 0.003 | 0.031 | 0.036 | 0.409 | 0.008 | 522 | 7.67 |
| 4.8 | 0.001 | 0.075 | 0.003 | 0.044 | 0.042 | 0.478 | 0.008 | 555 | 8.61 |
| 5.0 | 0.001 | 0.087 | 0.003 | 0.059 | 0.047 | 0.473 | 0.007 | 564 | 9.32 |
| 5.2 | 0.001 | 0.087 | 0.003 | 0.066 | 0.045 | 0.403 | 0.005 | 522 | 9.21 |
| 5.4 | 0.001 | 0.077 | 0.002 | 0.067 | 0.037 | 0.347 | 0.004 | 439 | 8.31 |
| 5.6 | 0.001 | 0.053 | 0.001 | 0.057 | 0.023 | 0.223 | 0.002 | 341 | 7.27 |
| 5.8 | 0.001 | 0.041 | 0.001 | 0.068 | 0.021 | 0.124 | 0.002 | 280 | 7.24 |
| 6.0 | 0.003 | 0.050 | 0.001 | 0.108 | 0.027 | 0.137 | 0.002 | 279 | 8.27 |
| 6.2 | 0.005 | 0.059 | 0.001 | 0.132 | 0.027 | 0.170 | 0.002 | 279 | 8.57 |
| 6.4 | 0.004 | 0.043 | 0.000 | 0.095 | 0.016 | 0.133 | 0.001 | 220 | 6.74 |
| 6.6 | 0.001 | 0.018 | 0.000 | 0.038 | 0.005 | 0.050 | 0.000 | 124 | 3.8 |
| 6.8 | 0.000 | 0.005 | 0.000 | 0.010 | 0.001 | 0.011 | 0.000 | 49.1 | 1.52 |
| 7.0 | 0.000 | 0.001 | 0.000 | 0.001 | 0.000 | 0.001 | 0.000 | 13.7 | 0.437 |
| 8.8 | 0.001 | 0.000 | 0.000 | 0.000 | 0.000 | 0.000 | 0.000 | 10.5 | 0.292 |
| 9.0 | 0.009 | 0.000 | 0.000 | 0.000 | 0.002 | 0.003 | 0.000 | 44.7 | 1.24 |
| 9.2 | 0.051 | 0.000 | 0.000 | 0.003 | 0.013 | 0.019 | 0.001 | 126 | 3.49 |
| 9.4 | 0.158 | 0.000 | 0.000 | 0.014 | 0.033 | 0.068 | 0.003 | 234 | 6.53 |
| 9.6 | 0.224 | 0.000 | 0.000 | 0.028 | 0.042 | 0.099 | 0.004 | 285 | 8.11 |
| 9.8 | 0.137 | 0.000 | 0.000 | 0.029 | 0.025 | 0.052 | 0.002 | 236 | 7.04 |
| 10.0 | 0.070 | 0.000 | 0.000 | 0.026 | 0.013 | 0.019 | 0.001 | 152 | 4.9 |
| 10.2 | 0.045 | 0.000 | 0.000 | 0.023 | 0.007 | 0.008 | 0.001 | 92.7 | 3.31 |
| 10.4 | 0.031 | 0.000 | 0.000 | 0.020 | 0.004 | 0.004 | 0.001 | 61.5 | 2.39 |
| 10.6 | 0.023 | 0.000 | 0.000 | 0.017 | 0.002 | 0.002 | 0.000 | 43.2 | 1.78 |
| 10.8 | 0.016 | 0.000 | 0.000 | 0.014 | 0.001 | 0.001 | 0.000 | 29.8 | 1.28 |
| 11.0 | 0.009 | 0.000 | 0.000 | 0.009 | 0.000 | 0.000 | 0.000 | 18.1 | 0.802 |
| 11.2 | 0.003 | 0.000 | 0.000 | 0.003 | 0.000 | 0.000 | 0.000 | 8.72 | 0.394 |
| 11.4 | 0.000 | 0.000 | 0.000 | 0.000 | 0.000 | 0.000 | 0.000 | 2.97 | 0.136 |

The peaks at 1.5 keV are below. A peak's place in LAK is the energy that has the same share of the electrons above it.

| Phase | Binding energy (eV) | In LAK (eV) | Height (b/eV per atom) | Made of |
| --- | --- | --- | --- | --- |
| SiMo3 | 1.8 ± <0.1 | 1.8 | 869 | Mo d 86%, Mo p 12% |
| SiMo3 | 3.7 ± 0.1 | 3.8 | 886 | Mo d 85%, Mo p 11% |
| SiMo3 | 9.6 ± 0.1 | 9.7 | 285 | Si s 55%, Mo d 24%, Mo p 14% |

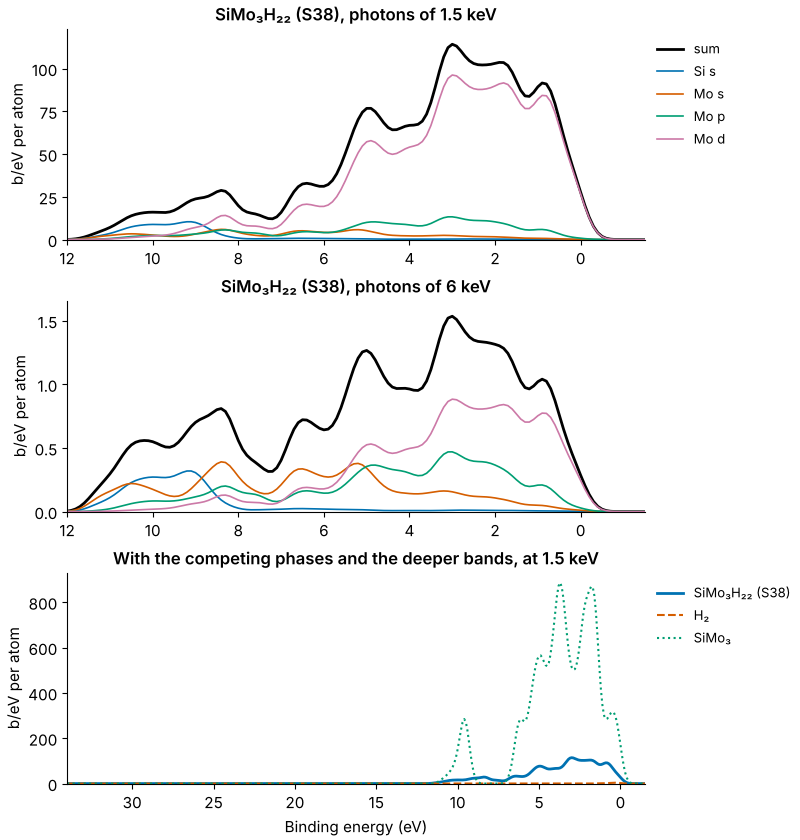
The valence photoemission of SiMo3H22 (S38) in r²SCAN without spin–orbit coupling, by orbital at two photon energies, and beside its competing phases. Each crystal's energies are counted from its own valence top, or Fermi level if it has no gap, and lines are drawn 0.6 eV wide. The first two panels are scaled to the upper band, so a deeper peak may run off them.

### Wall times

Each is the whole time from the start to the converged result. Like runs can differ several times over from one machine to another.

```
VASP, r²SCAN, valence states, SiMo3H22 (S38), 52 atoms, 500 eV, 13×8×1 k-points: 31.4 min on 16 virtual CPU cores (Intel(R) Xeon(R) Processor)
VASP, LAK, valence states, SiMo3H22 (S38), 52 atoms, 500 eV, 13×8×1 k-points: 33.7 min on 16 virtual CPU cores (AMD EPYC)
VASP, r²SCAN, valence states, H2, 4 atoms, 500 eV, 8×8×6 k-points: 0.13 min on 16 virtual CPU cores (AMD EPYC)
VASP, LAK, valence states, H2, 4 atoms, 500 eV, 8×8×6 k-points: 0.18 min on 16 virtual CPU cores (AMD EPYC)
VASP, r²SCAN, valence states, SiMo3, 8 atoms, 500 eV, 8×8×8 k-points: 0.70 min on 16 virtual CPU cores (AMD EPYC)
VASP, LAK, valence states, SiMo3, 8 atoms, 500 eV, 8×8×8 k-points: 0.80 min on 16 virtual CPU cores (AMD EPYC)
```

## Surface energies, cleavage and equilibrium shape of SiMo₃H₂₂, polymorph S38

### Set-up

The slabs are cut from polymorph S38, as DFT relaxed it. Miller indices refer to the conventional P1 cell with a = 3.114, b = 5.049 and c = 37.887 Å, α = 88.1°, β = 87.7° and γ = 72.0°.

A face's energy γ is what it costs to make a unit of its area, found from a slab with two faces: γ = (E_slab − N e_crystal)/2A, where the slab has N atoms and A is the area of one side. It sets which faces a crystal shows, where it cleaves, and how much small particles or thin films pay for their surface.

The many faces and cuts are ranked first in PET-MAD, an open machine-learned potential trained on r²SCAN, with the D3 dispersion correction added. D3 alone treats Mo as Ag. The faces tried are the lattice's densest planes and those whose planes of atoms lie furthest apart. Each is cut between every two planes of atoms, through a plane whose atoms can be shared between the two sides, and along the path that breaks the weakest bonds, which needn't be flat. Every slab has the crystal's own composition. The lowest cuts are relaxed with their middle held, first in their own symmetry and then after a random shake of 0.1 Å.

### The ranking in PET-MAD

| Face | Spacing of lattice planes (Å) | Widest empty space between planes of atoms (Å) | Faces of its kind, with their opposites |
| --- | --- | --- | --- |
| (001) | 37.85 | 1.78 | 2 |
| (010) | 4.80 | 0.39 | 2 |
| (011) | 4.78 | 0.36 | 2 |
| (0 1 −1) | 4.75 | 0.42 | 2 |
| (012) | 4.68 | 0.32 | 2 |
| (0 1 −2) | 4.63 | 0.28 | 2 |
| (013) | 4.52 | 0.51 | 2 |
| (0 1 −3) | 4.46 | 0.36 | 2 |
| (014) | 4.32 | 0.39 | 2 |
| (0 1 −4) | 4.24 | 0.44 | 2 |
| (211) | 1.56 | 0.83 | 2 |
| (0 1 12) | 2.66 | 0.79 | 2 |
| (1 1 −7) | 2.55 | 0.53 | 2 |

(211), (0 1 12) and (1 1 −7) gave no usable slab, being too large or rejected as below.

For the cuts that were relaxed the program returned the following, with energies in J/m². Each relaxation has at most 90 steps, and a shake is kept only if it gains over 0.02 J/m² and 4%. A result is rejected if an atom moves over 3 Å, atoms come too close, the slab swells by 2.4 Å or its surface energy falls below −0.03 J/m², which may also drop a real reconstruction. Broken bonds are counted for one surface cell, whose area is given. A bond's cutoff is put in the widest gap among that pair's distances in the crystal, between 1.15 and 1.4 times the shortest, which gives 2.29 Å for Mo–H, 3.59 Å for Mo–Mo, 2.14 Å for Si–H and 3.13 Å for Mo–Si.

| Face | Atoms | Area (Å²) | Like sides | Broken bonds | Largest move (Å) | As cut | Relaxed | Shaken |
| --- | --- | --- | --- | --- | --- | --- | --- | --- |
| (001) | 52 | 15.0 | no | none | 0.09 | 0.045 | 0.043 | 0.043 |
| (001) | 52 | 15.0 | no | none | 0.15 | 0.045 | 0.044 | 0.044 |
| (001) | 52 | 15.0 | no | none | 0.09 | 0.046 | 0.044 | 0.044 |
| (001) | 52 | 15.0 | no | none | 0.00 | 0.044 | 0.044 | 0.043 |
| (014) | 156 | 131.0 | no | 1 Si–H, 4 Mo–H, 9 Mo–Mo, 4 Mo–Si | 1.94 | 0.701 | 0.457 | 0.450 |
| (014) | 156 | 131.0 | no | 6 Mo–H, 8 Mo–Mo, 2 Mo–Si, 1 Si–H | 1.31 | 0.638 | 0.467 | 0.464 |
| (0 1 −3) | 156 | 127.1 | no | 3 Mo–H, 1 Si–H, 8 Mo–Mo, 6 Mo–Si | 2.76 | 0.766 | 0.509 | 0.504 |
| (0 1 −4) | 156 | 133.4 | no | 8 Mo–Si, 7 Mo–Mo, 3 Mo–H | 2.42 | 0.813 | 0.509 | 0.502 |
| (010) | 104 | 117.9 | no | 7 Mo–H, 8 Mo–Mo, 2 Mo–Si | 1.88 | 0.688 | 0.509 | 0.506 |
| (011) | 104 | 118.5 | no | 1 Si–H, 6 Mo–H, 8 Mo–Mo, 2 Mo–Si | 1.32 | 0.682 | 0.512 | 0.508 |
| (0 1 −4) | 156 | 133.4 | no | 4 Mo–H, 8 Mo–Mo, 6 Mo–Si | 1.25 | 0.711 | 0.521 | 0.518 |
| (013) | 104 | 125.2 | no | 9 Mo–Mo, 5 Mo–H, 4 Mo–Si | 1.69 | 0.736 | 0.523 | 0.520 |
| (013) | 104 | 125.2 | no | 6 Mo–H, 8 Mo–Mo, 2 Mo–Si, 1 Si–H | 1.22 | 0.662 | 0.525 | 0.524 |
| (010) | 104 | 117.9 | no | 7 Mo–H, 8 Mo–Mo, 2 Mo–Si | 1.24 | 0.691 | 0.525 | 0.523 |
| (0 1 −3) | 156 | 127.1 | no | 7 Mo–Mo, 7 Mo–Si, 3 Mo–H | 1.92 | 0.756 | 0.539 | 0.534 |
| (0 1 −1) | 104 | 119.2 | no | 9 Mo–Mo, 4 Mo–H, 4 Mo–Si | 2.30 | 0.770 | 0.560 | 0.558 |
| (011) | 104 | 118.5 | no | 1 Mo–H, 7 Mo–Si, 7 Mo–Mo | 2.14 | 0.727 | 0.577 | 0.575 |
| (012) | 104 | 121.0 | no | 8 Mo–Mo, 6 Mo–Si, 3 Mo–H, 1 Si–H | 2.86 | 0.833 | 0.626 | 0.596 |
| (0 1 −2) | 104 | 122.3 | no | 9 Mo–Mo, 5 Mo–H, 3 Mo–Si | 1.54 | 0.784 | 0.600 | 0.598 |
| (012) | 104 | 121.0 | no | 6 Mo–Si, 8 Mo–Mo, 3 Mo–H | 1.97 | 0.791 | 0.603 | 0.601 |
| (0 1 −2) | 104 | 122.3 | no | 6 Mo–H, 9 Mo–Mo, 3 Mo–Si | 1.51 | 0.842 | 0.612 | 0.611 |
| (0 1 −1) | 104 | 119.2 | no | 8 Mo–Mo, 3 Mo–H, 6 Mo–Si | 1.85 | 0.771 | 0.619 | 0.617 |

A face's best cut is its lowest, though a tie within 5% goes to one with like sides, and then to the one with fewest atoms. The whole ranking took 11 minutes on a machine with 16 CPU cores.

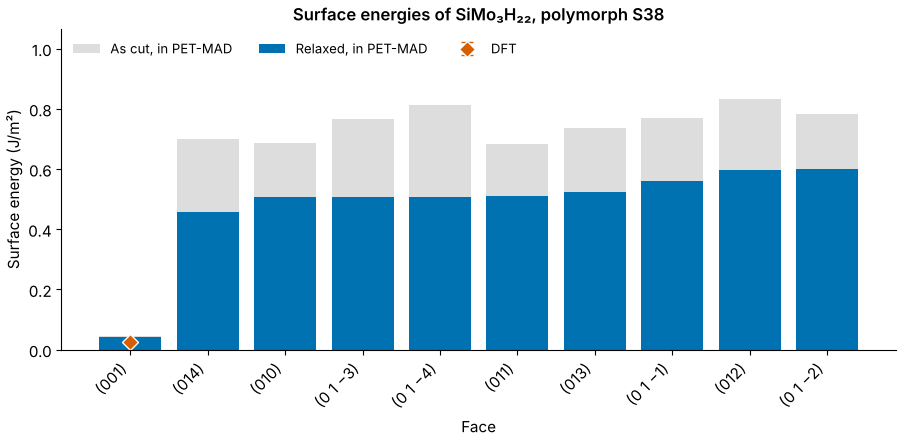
The energy of each face's best cut, before and after relaxing in PET-MAD, and in DFT for the faces that were run there, with their numerical errors where those are larger than the markers.

### Slabs in DFT

The face (001) is calculated in r²SCAN+rVV10, in VASP with a 600 eV cutoff. As it is calculated here, without spin or U, the crystal is a metal, so its levels are smeared by a Gaussian of 0.1 eV, and the energies used are energy(sigma->0). Each run starts from PET-MAD's slab. After each DFT point, the next geometry is the least of PET-MAD's energy with its slope corrected to DFT's forces, within 0.2 Å.

#### The (001) face

The slab has 52 atoms in 1 repeat of the crystal, and as cut is 36.8 Å thick between its outermost atoms, with 14.6 Å of vacuum. Its surface cell is 3.114 by 5.049 Å at 72.0°, with an area of 14.96 Å², and its k-mesh is 11×7×1. The cut breaks no bond of the crystal's first shells. For speed the projectors are applied in real space, here and in the crystal's run. Its two sides differ, so a dipole correction is applied, and the energy is the mean of the two. The 36 atoms nearest the middle are held.

The crystal itself is calculated first, in a cell with the same surface vectors and a 11×7×1 mesh, so that errors of the mesh cancel. VASP printed:

```
  FREE ENERGIE OF THE ION-ELECTRON SYSTEM (eV)
  ---------------------------------------------------
  free  energy   TOTEN  =      -326.85371149 eV

  energy  without entropy=     -326.82925055  energy(sigma->0) =     -326.84148102

 POSITION                                       TOTAL-FORCE (eV/Angst)
 -----------------------------------------------------------------------------------
      2.98876      2.42753      1.24492         0.000068     -0.002801     -0.002839
      1.73634      3.96520     26.19238        -0.001266     -0.002788     -0.000100
      1.50146      2.25156      3.46785        -0.000596      0.000820      0.000858
     -0.13960      1.49742     25.42700         0.000542     -0.000097     -0.001297
      3.06512      2.27173     10.17639         0.000075      0.000611     -0.000261
      1.23804      2.03250     19.30528         0.000554     -0.000197     -0.000275
      0.06800      0.41783     36.69385        -0.000534      0.000079      0.002142
      1.48412      3.26543     26.22486         0.001348      0.002990      0.000679
      1.37030      0.13706      8.17312         0.000148      0.001001      0.000178
      1.60427      4.19391     20.90941         0.000641      0.000150     -0.000458
      1.47834      1.53416     12.64798        -0.000939      0.001611      0.001398
      0.06723      3.61747     36.95806        -0.000043     -0.000592     -0.000620
      0.27339      1.28911     24.84384        -0.000989      0.000317      0.000282
      2.83941      0.49891      5.04666         0.000207      0.000848      0.000648
      1.76344      1.60981     21.99260        -0.000626      0.001341      0.000309
      2.83223      4.40212      8.67680         0.000083      0.000605      0.000018
     -0.29959     -0.20464     20.39101         0.000218     -0.000178     -0.000846
     -0.04193      0.05670      5.59741         0.000283      0.000294      0.001502
      1.34648      2.03594     22.43682         0.001227     -0.001271     -0.001748
      2.66760      1.90080      9.66908         0.000216     -0.000179     -0.000184
      1.42271      1.52170     18.79801         0.000183      0.000627     -0.000306
      1.08275      1.90401     13.15760         0.001113     -0.000650     -0.001446
      1.62469      1.76307     36.26822        -0.001181      0.001173     -0.002493
      0.06714      0.52896     28.56296        -0.000640     -0.001598     -0.000571
      3.22932      1.81886      0.88942        -0.000529      0.002719      0.002158
      3.18145      4.15027     28.33005         0.000645     -0.002067      0.000441
      1.32713      4.03841     11.67178         0.000585      0.001480     -0.000992
      2.98531      1.56847     16.26454         0.000300      0.001063     -0.000555
      1.45039      2.75112      4.01607         0.000539     -0.000717      0.000350
      1.62480      0.20892     31.58020        -0.000744      0.000347     -0.001031
      1.16611      2.66035      7.18020         0.000094      0.000200      0.000356
      3.11737      4.16735     17.35436         0.000889      0.001449     -0.000673
      2.86331      4.20062     14.11847        -0.000003     -0.000681      0.001639
      1.62449     -0.09455     35.34088        -0.000208      0.000384      0.002293
      1.62395      1.40571     27.86445         0.000142      0.002990     -0.002538
      1.72086      0.06882      1.99104        -0.000906      0.000001      0.002398
      2.96399      3.79094     23.83963         0.000819      0.000718     -0.000990
      1.56688      2.26071      6.69798         0.000250      0.000359      0.000518
      2.70043      3.79823     17.84683        -0.000378     -0.001247      0.000458
      2.86322      4.55756      2.52325         0.001006      0.000599      0.000296
      3.27787      4.26458     23.36011        -0.001188     -0.001653      0.000766
     -0.27137     -0.23956     11.14760        -0.000291     -0.000528      0.000892
      2.69513      1.15278     15.72056         0.000343     -0.000050      0.000554
      2.74404      3.68848     14.64372         0.000060      0.001054     -0.001263
      0.06706      2.89470     29.44095         0.004478     -0.000794     -0.002386
      1.62463      2.46884     33.53623        -0.002629     -0.000890     -0.002909
      1.62422      3.58840     35.86824         0.001517      0.006334      0.002297
      0.06744      1.52630     31.84180         0.005071      0.002313     -0.005308
      0.06762      1.45035     35.14021        -0.001346     -0.015614     -0.003359
      1.62413      0.84514     29.46562        -0.000578     -0.001454      0.000182
      1.62477     -0.34393     33.49146        -0.000864      0.002507     -0.003526
      1.62462      3.71919     31.23798        -0.007165     -0.000935      0.015360
 -----------------------------------------------------------------------------------
    total drift:                                0.001289     -0.003577     -0.003997
```

Its 52 atoms have −326.8415 eV, or −6.28541 eV each, and its largest force is 0.017 eV/Å. Those leftover forces are taken off the slab's, and the work that they do is added back to its energy, so that only the face moves the atoms.

The slab's point 1:

```
       N       E                     dE             d eps       ncg     rms          rms(c)
DAV:   1    -0.329321616523E+03   -0.32932E+03   -0.21047E+01 13860   0.147E+01    0.745E+00
DAV:   2    -0.331178729652E+03   -0.18571E+01   -0.10208E+02 16050   0.179E+01    0.114E+01
DAV:   3    -0.326389384503E+03    0.47893E+01   -0.36173E+01 17070   0.907E+00    0.245E+00
DAV:   4    -0.326834684172E+03   -0.44530E+00   -0.45446E-01 15105   0.212E+00    0.239E+00
DAV:   5    -0.326829290277E+03    0.53939E-02   -0.34538E-02 16785   0.709E-01    0.224E+00
DAV:   6    -0.326822492848E+03    0.67974E-02   -0.69426E-03 16995   0.342E-01    0.185E+00
DAV:   7    -0.326810191985E+03    0.12301E-01   -0.41853E-02 15105   0.101E+00    0.505E-01
DAV:   8    -0.326810387993E+03   -0.19601E-03   -0.10583E-02 15180   0.390E-01    0.423E-01
DAV:   9    -0.326810033357E+03    0.35464E-03   -0.10098E-03 16755   0.119E-01    0.304E-01
DAV:  10    -0.326809353009E+03    0.68035E-03   -0.82700E-04 14280   0.153E-01    0.936E-02
DAV:  11    -0.326809039443E+03    0.31357E-03   -0.31939E-04 14220   0.792E-02    0.449E-02
DAV:  12    -0.326808933638E+03    0.10580E-03   -0.14761E-04 12270   0.430E-02    0.365E-02
DAV:  13    -0.326808737094E+03    0.19654E-03   -0.59299E-05 13200   0.485E-02    0.272E-02
DAV:  14    -0.326808650380E+03    0.86715E-04   -0.44042E-05 11760   0.345E-02    0.190E-02
DAV:  15    -0.326808572369E+03    0.78011E-04   -0.20442E-05 11055   0.315E-02    0.872E-03
DAV:  16    -0.326808509021E+03    0.63348E-04   -0.27106E-05 11430   0.350E-02    0.153E-02
DAV:  17    -0.326808498703E+03    0.10318E-04   -0.52562E-05 11025   0.228E-02
   1 F= -.32680850E+03 E0= -.32679626E+03  d E =-.244785E-01

  FREE ENERGIE OF THE ION-ELECTRON SYSTEM (eV)
  ---------------------------------------------------
  free  energy   TOTEN  =      -326.80849870 eV

  energy  without entropy=     -326.78402021  energy(sigma->0) =     -326.79625946

 dipolmoment           0.000000      0.000000      0.006360 electrons x Angstroem

 POSITION                                       TOTAL-FORCE (eV/Angst)
 -----------------------------------------------------------------------------------
      4.33879      4.60563      7.32405         0.003637      0.000056     -0.011250
      1.65802      4.18944      7.76058        -0.000941      0.002392     -0.002113
      1.74942      1.60274      8.87057        -0.002731      0.007044      0.012958
      1.34960      2.05013      9.30902         0.002340     -0.006949     -0.003800
      3.27886      4.26950     10.27956        -0.000005     -0.003133     -0.000700
      2.96034      3.78638     10.74624         0.001074      0.002612     -0.002155
      3.39647      1.29635     11.75552        -0.000573     -0.001012     -0.002017
      2.97881      1.49309     12.33927        -0.000665      0.000130     -0.000694
      1.73634      3.96520     13.09137        -0.001089     -0.003353      0.001143
      1.48412      3.26543     13.12385         0.001301      0.003517      0.002336
      1.62395      1.40571     14.76344         0.000158      0.001949      0.000300
      3.18145      4.15027     15.22904         0.000591     -0.000607      0.001562
      3.18109      0.52896     15.46195        -0.000675     -0.001025      0.001294
      1.62480      0.20892     18.47919        -0.000815     -0.000213     -0.000681
      3.18133      4.70881     22.23987        -0.000104      0.001000      0.000791
      1.62469      1.76307     23.16721        -0.001139      0.000289     -0.002029
      3.18194      0.41784     23.59284        -0.000575      0.001430      0.002323
      3.18117      3.61747     23.85705        -0.000055     -0.000612     -0.000201
      1.72823      0.96276     25.63588        -0.000314      0.002060      0.002701
      1.48768      1.57143     25.99138         0.000049     -0.003024     -0.001971
      1.77660      4.01608     26.73751        -0.000397      0.000279      0.002306
      1.36213      3.70145     27.26972         0.001046      0.000601      0.001100
      3.11432      1.39546     28.21432        -0.000678      0.000864      0.001344
      3.06325      1.89502     28.76254         0.000511     -0.001138      0.000661
      2.89515      4.44617     29.79313         0.000502      0.000322      0.001525
      3.12777      4.00395     30.34388        -0.000121      0.000920      0.000158
      3.17974      1.40461     31.44445        -0.000550      0.001239      0.000657
      2.77897      1.80425     31.92666         0.000876     -0.000666     -0.000943
      1.42605      4.08432     32.91959        -0.000144     -0.000118      0.000152
      1.33115      3.54601     33.42327         0.000089      0.001185     -0.001607
      1.16652      1.04469     34.41555         0.000763      0.000416      0.000026
      1.56404      1.41562     34.92286        -0.000071      0.000357     -0.001197
      2.89832      3.70770     35.89406        -0.000280     -0.000688      0.000885
      2.93999      3.18231     36.41825         0.000547      0.001048     -0.002017
      3.09120      0.67806     37.39445        -0.001534      0.002514      0.001004
      2.69561      1.04791     37.90407         0.001758     -0.001389     -0.003420
      1.35886      3.33452     38.84520        -0.000223     -0.000652      0.004374
      1.24291      2.84229     39.38990         0.000524      0.002740     -0.005400
      1.20668      0.31467     40.45163        -0.001559     -0.004255      0.001058
      1.47255      0.72751     41.00978         0.001887     -0.003927     -0.002562
      1.62195      3.27722     42.09179        -0.001570      0.005014      0.000087
      1.20766      2.88842     42.57045        -0.000353      0.009488     -0.012381
      3.09183      0.69060     43.61436         0.008437     -0.015151      0.003565
      2.76246      1.19405     44.04858        -0.006526      0.004893      0.013739
      3.18100      2.89470     16.33994         0.002495     -0.003893      0.000522
      1.62463      2.46884     20.43522        -0.002327      0.002152      0.001302
      1.62413      0.84514     16.36461         0.000543      0.003622     -0.006982
      1.62462      3.71919     18.13697        -0.006569     -0.002723      0.014474
      3.18139      1.52630     18.74079         0.005287      0.002980     -0.006069
      3.18160      4.45943     20.39045        -0.000653      0.002755     -0.004107
      3.18157      1.45035     22.03920        -0.001940     -0.017437     -0.003271
      1.62422      3.58840     22.76723         0.000761      0.006098      0.003219
 -----------------------------------------------------------------------------------
    total drift:                                0.001625     -0.003812      0.010475
```

The whole job in r²SCAN+rVV10, with the crystal's run, took 25 minutes on a machine with 60 CPU cores. For each point the relaxation's driver returned the following. Its force is the largest on a free atom, after the crystal's are taken off.

| Point | Energy (eV) | Work added back (eV) | Largest force (eV/Å) | Surface energy (J/m²) | Expected further fall (J/m²) | Electronic cycles |
| --- | --- | --- | --- | --- | --- | --- |
| 1 | −326.7963 | 0.0000 | 0.018 | 0.0242 | 0.0008 | 17 |

At the lowest point, γ = (E_slab + W − N e_crystal)/2A = (−326.7963 + (0.0000) − 52 × (−6.28541))/(2 × 14.96) = 0.00151 eV/Å², or 0.024 J/m². PET-MAD gave 0.043. The largest force on a held atom is 0.02 eV/Å. The relaxation ends here, since the forces on free atoms are under 0.04 eV/Å.

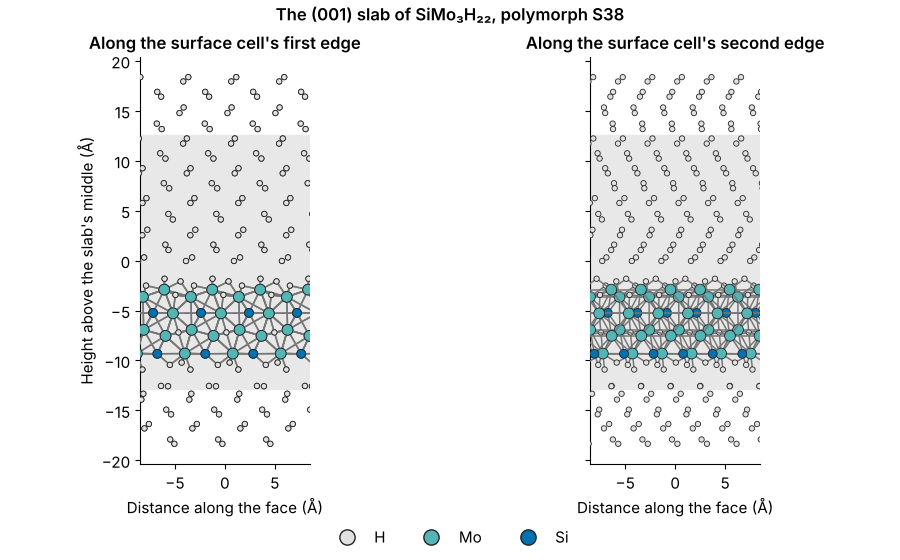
The (001) slab as PET-MAD relaxed it, seen edge on from two directions, with vacuum above and below. The grey band spans the atoms that were held where the crystal has them.

To test the thickness, the same cut is relaxed in PET-MAD with more repeats and a deeper skin of free atoms, in the cut's own symmetry. It returned:

| Atoms | Thickness (Å) | Energy (eV) | Crystal's energy per atom (eV) | γ (J/m²) |
| --- | --- | --- | --- | --- |
| 52 | 36.76 | −241.4193 | −4.644213 | 0.0427 |
| 104 | 74.61 | −482.9194 | −4.644213 | 0.0422 |
| 156 | 112.46 | −724.4173 | −4.644213 | 0.0428 |

To test the mesh, the first point is run again on 15×9×1, with the crystal on 15×9×2. The crystal's energy and then the slab's:

```
  FREE ENERGIE OF THE ION-ELECTRON SYSTEM (eV)
  ---------------------------------------------------
  free  energy   TOTEN  =      -326.85053991 eV

  energy  without entropy=     -326.82608663  energy(sigma->0) =     -326.83831327

  FREE ENERGIE OF THE ION-ELECTRON SYSTEM (eV)
  ---------------------------------------------------
  free  energy   TOTEN  =      -326.80544441 eV

  energy  without entropy=     -326.78098349  energy(sigma->0) =     -326.79321395
```

With 0.0000 eV of work added back, they give 0.0242 J/m² against 0.0242, a change of 0.0000.

Once relaxed it has H outermost. The atom that moved most is H 43, by 0.09 Å. The atoms are numbered in the order of VASP's output. In the table x and y lie in the face and z is the height above the slab's middle, all in Å. The move is from the atom's place in the crystal, and a positive outward move is away from the middle. Neighbours are counted out to the bonds' cutoffs.

| Atom | x | y | z | Move | Outward | Neighbours in the crystal, as cut and relaxed |
| --- | --- | --- | --- | --- | --- | --- |
| H 1 | 4.339 | 4.606 | −18.347 | 0.048 | −0.034 | 0, 0, 0 |
| H 2 | 1.658 | 4.189 | −17.910 | 0.072 | +0.048 | 0, 0, 0 |
| H 3 | 1.749 | 1.603 | −16.800 | 0.026 | +0.021 | 0, 0, 0 |
| H 4 | 1.350 | 2.050 | −16.362 | 0.030 | +0.027 | 0, 0, 0 |
| H 5 | 3.279 | 4.269 | −15.391 | 0.021 | −0.020 | 0, 0, 0 |
| H 6 | 2.960 | 3.786 | −14.925 | 0.010 | −0.008 | 0, 0, 0 |
| H 7 | 3.396 | 1.296 | −13.915 | 0.017 | −0.013 | 0, 0, 0 |
| H 8 | 2.979 | 1.493 | −13.332 | 0.015 | −0.013 | 0, 0, 0 |
| H 9 | 1.736 | 3.965 | −12.580 | held |  | 0, 0, 0 |
| H 10 | 1.484 | 3.265 | −12.547 | held |  | 0, 0, 0 |
| H 11 | 1.624 | 1.406 | −10.907 | held |  | 1, 1, 1 |
| H 12 | 3.181 | 4.150 | −10.442 | held |  | 2, 2, 2 |
| H 13 | 3.181 | 0.529 | −10.209 | held |  | 2, 2, 2 |
| H 14 | 1.625 | 0.209 | −7.192 | held |  | 6, 6, 6 |
| H 15 | 3.181 | 4.709 | −3.431 | held |  | 5, 5, 5 |
| H 16 | 1.625 | 1.763 | −2.504 | held |  | 3, 3, 3 |
| H 17 | 3.182 | 0.418 | −2.078 | held |  | 2, 2, 2 |
| H 18 | 3.181 | 3.617 | −1.814 | held |  | 2, 2, 2 |
| H 19 | 1.728 | 0.963 | −0.035 | held |  | 0, 0, 0 |
| H 20 | 1.488 | 1.571 | 0.321 | held |  | 0, 0, 0 |
| H 21 | 1.777 | 4.016 | 1.067 | held |  | 0, 0, 0 |
| H 22 | 1.362 | 3.701 | 1.599 | held |  | 0, 0, 0 |
| H 23 | 3.114 | 1.395 | 2.543 | held |  | 0, 0, 0 |
| H 24 | 3.063 | 1.895 | 3.092 | held |  | 0, 0, 0 |
| H 25 | 2.895 | 4.446 | 4.122 | held |  | 0, 0, 0 |
| H 26 | 3.128 | 4.004 | 4.673 | held |  | 0, 0, 0 |
| H 27 | 3.180 | 1.405 | 5.774 | held |  | 0, 0, 0 |
| H 28 | 2.779 | 1.804 | 6.256 | held |  | 0, 0, 0 |
| H 29 | 1.426 | 4.084 | 7.249 | held |  | 0, 0, 0 |
| H 30 | 1.331 | 3.546 | 7.752 | held |  | 0, 0, 0 |
| H 31 | 1.167 | 1.045 | 8.745 | held |  | 0, 0, 0 |
| H 32 | 1.564 | 1.416 | 9.252 | held |  | 0, 0, 0 |
| H 33 | 2.898 | 3.708 | 10.223 | held |  | 0, 0, 0 |
| H 34 | 2.940 | 3.182 | 10.747 | held |  | 0, 0, 0 |
| H 35 | 3.091 | 0.678 | 11.724 | held |  | 0, 0, 0 |
| H 36 | 2.696 | 1.048 | 12.233 | held |  | 0, 0, 0 |
| H 37 | 1.359 | 3.335 | 13.174 | 0.022 | −0.020 | 0, 0, 0 |
| H 38 | 1.243 | 2.842 | 13.719 | 0.010 | 0.000 | 0, 0, 0 |
| H 39 | 1.207 | 0.315 | 14.781 | 0.027 | −0.015 | 0, 0, 0 |
| H 40 | 1.473 | 0.728 | 15.339 | 0.019 | −0.001 | 0, 0, 0 |
| H 41 | 1.622 | 3.277 | 16.421 | 0.036 | −0.009 | 0, 0, 0 |
| H 42 | 1.208 | 2.888 | 16.900 | 0.059 | −0.023 | 0, 0, 0 |
| H 43 | 3.092 | 0.691 | 17.943 | 0.093 | +0.070 | 0, 0, 0 |
| H 44 | 2.762 | 1.194 | 18.378 | 0.090 | −0.003 | 0, 0, 0 |
| Si 45 | 3.181 | 2.895 | −9.331 | held |  | 7, 7, 7 |
| Si 46 | 1.625 | 2.469 | −5.236 | held |  | 9, 9, 9 |
| Mo 47 | 1.624 | 0.845 | −9.306 | held |  | 15, 15, 15 |
| Mo 48 | 1.625 | 3.719 | −7.534 | held |  | 15, 15, 15 |
| Mo 49 | 3.181 | 1.526 | −6.930 | held |  | 16, 16, 16 |
| Mo 50 | 3.182 | 4.459 | −5.280 | held |  | 17, 17, 17 |
| Mo 51 | 3.182 | 1.450 | −3.632 | held |  | 16, 16, 16 |
| Mo 52 | 1.624 | 3.588 | −2.904 | held |  | 14, 14, 14 |

The surface stress f is the face's pull on the crystal along it. VASP printed these stresses for the slab's lowest point and then for the crystal, where a negative one is tension. x and y are those of the coordinates above, in which the surface cell's edges are (3.114, 0.000) and (1.557, 4.803) Å.

```
  Direction    XX          YY          ZZ          XY          YZ          ZX
  in kB      -3.34226    -3.47451    -3.45811    -0.04101    -0.00736    -0.01735

  Direction    XX          YY          ZZ          XY          YZ          ZX
  in kB      -4.83586    -4.78965    -4.93228    -0.01162    -0.06330    -0.02942
```

With the slab's cell of 767.9 Å³, and the 566.1 Å³ that its atoms fill in the crystal, f = −0.01 (σ_slab V_slab − σ_crystal V_crystal)/2A in N/m. So f_xx = −0.01 × (−3.342 × 767.9 − (−4.836) × 566.1)/(2 × 14.96) = −0.06 N/m, and likewise f_yy = −0.01 and f_xy = 0.01. Its principal values are −0.06 and −0.01 N/m. A positive value means that the face would shrink, and each is the mean of the slab's two sides.

At the starting geometry the slab's stress and the crystal's on the finer mesh were:

```
  Direction    XX          YY          ZZ          XY          YZ          ZX
  in kB      -3.39309    -3.39233    -3.50409    -0.02638    -0.05116     0.00102

  Direction    XX          YY          ZZ          XY          YZ          ZX
  in kB      -4.91316    -4.67570    -4.98585     0.00913    -0.10432    -0.00390
```

There f_xx, f_yy and f_xy are −0.06, −0.01 and 0.01 N/m on the usual mesh, and −0.06, −0.01 and 0.01 on the finer. The largest change of a principal value is 0.00 N/m.

The error bar of this face's principal stresses, in N/m, is 0.002 for the mesh (rounded up to 0.01). It leaves out the thickness and the held atoms.

### What the slabs give

| Face | DFT (J/m²) | PET-MAD (J/m²) | Ratio | 2γ in DFT (meV/Å²) |
| --- | --- | --- | --- | --- |
| (001) | 0.024 | 0.043 | 0.57 | 3.0 |

The errors of (001) in J/m² are 0.001 for further relaxation, 0.001 for the thickness and 0.000 for the mesh, which combine as √(0.001² + 0.001² + 0.000²) = 0.001 (rounded up to 0.01). The error bars cover further relaxation, the thickness and the mesh. They don't cover the functional's own error.

The least work that parts the crystal along (001) is that of making two faces, 2γ = 0.048 J/m². A real crack takes more. Since that cut breaks no bond of the first shells, it is also the energy of peeling thick flakes apart there.

### Result

The one face calculated in r²SCAN+rVV10, (001), has 0.02 ± 0.01 J/m², with H outermost. Its cut breaks no bond of the crystal's first shells. Making two such faces takes 2γ = 0.05 J/m², or 3 meV/Å². PET-MAD gives 0.04 for it. The error bars cover further relaxation, the thickness and the mesh. They don't cover the functional's own error. In PET-MAD the 10 faces run from 0.04 to 0.60 J/m².

### Limits

The faces are clean, in vacuum and at 0 K, and have the crystal's own composition. A rearrangement that one shake missed, a reconstruction in a larger cell, another termination or adsorbed molecules could lower them. The two sides of (001) differ, so its energy is their mean. In PET-MAD an atom moves over 2 Å on (0 1 −3), (0 1 −4), (0 1 −1) and (012), which may be a reaction. DFT didn't check that, and the ranking depends on it. PET-MAD's γ is far from DFT's, so its ranking, its choice of cuts and the shape are unreliable, and no error bar covers that. No equilibrium shape is given, since too few faces were ranked to enclose one.

